# Simulated properties of K2Tl2Ag2Sn9Au3Cl27, polymorph F1

The nominal charges in K2Tl2Ag2Sn9Au3Cl27 are K +1, Tl +1, Ag +1, Sn +2, Au +1 and Cl -1. A structure search gave the polymorphs and their orderings their names. “The learned potential” is the interatomic potential of that search. Our DFT code, like VASP, is a plane-wave DFT code. These logs supplement a report on the compound, whose other calculations supply the inputs that aren't derived here.

F1-1, one ordering of polymorph F1, as partly relaxed in r²SCAN+rVV10 with no U, in fractional coordinates:
P1; a 10.240, b 10.582, c 12.797, α 72.3, β 88.3, γ 80.8
K 0.959 0.023 0.644
K 0.591 0.040 0.299
Tl 0.582 0.196 0.864
Tl 0.517 0.780 0.780
Ag 0.833 0.537 0.638
Ag 0.437 0.759 0.076
Sn 0.200 0.121 0.960
Sn 0.107 0.399 0.483
Sn 0.009 0.891 0.296
Sn 0.422 0.703 0.432
Sn 0.238 0.404 0.111
Sn 0.155 0.569 0.786
Sn 0.837 0.394 0.996
Sn 0.880 0.810 0.967
Sn 0.561 0.286 0.503
Au 0.090 0.374 0.952
Au 0.349 0.462 0.471
Au 0.176 0.675 0.368
Cl 0.400 0.106 0.073
Cl 0.190 0.882 0.055
Cl 0.327 0.071 0.808
Cl 0.373 0.517 0.712
Cl 0.051 0.319 0.676
Cl 0.071 0.208 0.435
Cl 0.893 0.534 0.427
Cl 0.864 0.948 0.433
Cl 0.829 0.884 0.183
Cl 0.612 0.706 0.544
Cl 0.330 0.926 0.430
Cl 0.542 0.756 0.262
Cl 0.699 0.293 0.351
Cl 0.366 0.289 0.278
Cl 0.405 0.549 0.022
Cl 0.183 0.787 0.800
Cl 0.110 0.563 0.195
Cl 0.048 0.667 0.606
Cl 0.050 0.112 0.202
Cl 0.696 0.231 0.078
Cl 0.701 0.479 0.823
Cl 0.742 0.553 0.086
Cl 0.623 0.886 0.968
Cl 0.827 0.781 0.779
Cl 0.900 0.060 0.878
Cl 0.565 0.047 0.568
Cl 0.730 0.287 0.631
K has 7 or 9 Cl at 3.11–3.55 Å; Tl has 8 or 9 Cl at 3.10–3.72 Å; Ag has 4 or 6 Cl at 2.59–3.03 Å; Sn has 3 Cl at 2.36–2.63 Å; Au has 2 to 8 Cl at 2.95–4.32 Å (uncounted ones from 3.59); Sn–Au contacts of 2.56–2.58 Å.
By those neighbours, the K polyhedra share corners with one another and form isolated groups; the Tl polyhedra share edges with one another and form chains; no two Ag share an anion; no two Sn share an anion; the Au polyhedra share corners with one another and form isolated groups. All the bonds between cations and anions together form a three-dimensional network.

F1-6, an ordering of polymorph F1, as relaxed in r²SCAN+rVV10 with no U, in fractional coordinates:
P1; a 10.189, b 10.528, c 12.798, α 72.4, β 87.5, γ 80.8
K 0.590 0.193 0.872
K 0.511 0.777 0.776
Tl 0.950 0.023 0.641
Tl 0.589 0.041 0.306
Ag 0.834 0.545 0.647
Ag 0.437 0.755 0.085
Sn 0.205 0.126 0.956
Sn 0.101 0.402 0.482
Sn 0.014 0.887 0.288
Sn 0.419 0.700 0.436
Sn 0.237 0.405 0.109
Sn 0.157 0.573 0.784
Sn 0.836 0.396 0.000
Sn 0.877 0.806 0.965
Sn 0.558 0.280 0.512
Au 0.088 0.377 0.949
Au 0.347 0.458 0.470
Au 0.180 0.670 0.357
Cl 0.400 0.109 0.071
Cl 0.192 0.885 0.045
Cl 0.340 0.086 0.802
Cl 0.379 0.513 0.715
Cl 0.045 0.317 0.676
Cl 0.067 0.217 0.424
Cl 0.885 0.538 0.432
Cl 0.869 0.938 0.429
Cl 0.832 0.884 0.176
Cl 0.609 0.707 0.546
Cl 0.319 0.920 0.441
Cl 0.542 0.756 0.264
Cl 0.705 0.288 0.362
Cl 0.370 0.304 0.274
Cl 0.401 0.556 0.015
Cl 0.191 0.793 0.791
Cl 0.102 0.566 0.189
Cl 0.058 0.665 0.602
Cl 0.056 0.111 0.199
Cl 0.700 0.228 0.085
Cl 0.695 0.475 0.831
Cl 0.739 0.551 0.096
Cl 0.621 0.880 0.962
Cl 0.832 0.768 0.776
Cl 0.898 0.057 0.877
Cl 0.573 0.039 0.576
Cl 0.717 0.290 0.642
K has 7 or 9 Cl at 3.11–3.57 Å; Tl has 7 or 9 Cl at 3.11–3.55 Å; Ag has 4 or 6 Cl at 2.58–3.12 Å; Sn has 3 or 4 Cl at 2.36–3.04 Å; Au has 2 to 7 Cl at 2.88–4.22 Å (uncounted ones from 3.48); Sn–Au contacts of 2.56–2.58 Å.
By those neighbours, the K polyhedra share corners and edges with one another and form chains; the Tl polyhedra share corners with one another and form isolated groups; no two Ag share an anion; the Sn polyhedra share corners with one another and form isolated groups; the Au polyhedra share corners with one another and form chains. All the bonds between cations and anions together form a three-dimensional network.

A calculation below may use another cell or other axes, or relax the structure again.

## Charges and bonding of K2Tl2Ag2Sn9Au3Cl27 in polymorph F1

Values are weighted means over 2 orderings of this polymorph, ordering F1-1 (P1) (82%) and ordering F1-6 (P1) (16%), which together stand for 98% of its weight at 300 K. Each one's share includes the orderings that it stands for, which have no DFT of their own.

Bader's analysis divides space at the surfaces across which the electron density has no gradient, so that each nucleus has a basin. The basins were found in the density of all electrons, rebuilt from the projector-augmented waves, with the weights of Yu and Trinkle in critic2. The smooth valence density was then added up in them, since a grid can't resolve the cusps at the nuclei.

### Ordering F1-1 (P1)

The cell has 45 atoms, and these vectors in Å, which fix the axes x, y and z and all fractional coordinates: a₁ = (10.2400, 0.0475, 0.0751); a₂ = (1.6508, 10.4518, -0.0640); a₃ = (0.2828, 3.9614, 12.1652). The density is that of r²SCAN+rVV10 in VASP at 600 eV, on a 2×2×2 mesh of k-points, and is tabulated on a grid of 150×160×192 points.

```
       N       E                     dE             d eps       ncg     rms          rms(c)
DAV:   1    -0.732180590539E+03   -0.73218E+03   -0.96116E+00  7776   0.217E+01    0.728E+00
DAV:   2    -0.732222703250E+03   -0.42113E-01   -0.11590E+00  8704   0.101E+01    0.465E+00
DAV:   3    -0.732244075915E+03   -0.21373E-01   -0.31607E-01  7752   0.540E+00    0.119E+00
DAV:   4    -0.732256518919E+03   -0.12443E-01   -0.17425E-01  8528   0.298E+00    0.652E-01
DAV:   5    -0.732254556804E+03    0.19621E-02   -0.18197E-02  8424   0.130E+00    0.409E-01
DAV:   6    -0.732253602982E+03    0.95382E-03   -0.84210E-03  8704   0.719E-01    0.149E-01
DAV:   7    -0.732253819969E+03   -0.21699E-03   -0.44834E-03  8600   0.476E-01    0.830E-02
DAV:   8    -0.732253753532E+03    0.66437E-04   -0.58616E-04  6752   0.210E-01    0.573E-02
DAV:   9    -0.732253749224E+03    0.43079E-05   -0.24306E-04  4848   0.218E-01    0.264E-02
DAV:  10    -0.732253688542E+03    0.60682E-04   -0.16127E-04  5080   0.670E-02    0.234E-02
DAV:  11    -0.732253671215E+03    0.17327E-04   -0.30308E-05  3720   0.837E-02    0.123E-02
DAV:  12    -0.732253676296E+03   -0.50808E-05   -0.12676E-05  3280   0.545E-02
   1 F= -.73225368E+03 E0= -.73225368E+03  d E =-.154008E-55
```

This is critic2's table, with the atoms in order of atomic number. Volumes are in bohr³, each of 0.14818 Å³. The last column has the valence electrons in each basin, and the columns cp, ncp and mult, which label the sites, aren't used. Nor are Pop and Lap, the sums of the whole density and its Laplacian, which the cusps spoil.

```
* Integrated atomic properties
# Integrable properties 1 to 4
# Id   cp   ncp   Name  Z   mult     Volume            Pop             Lap          electrons
  1    1    1      Cl   17  --   2.12322244E+02  2.08199543E+01 -5.40851100E+00  7.66895435E+00
  2    2    2      Cl   17  --   1.94927045E+02  1.71737327E+01  8.93029197E-03  7.59191182E+00
  3    3    3      Cl   17  --   2.40008857E+02  1.78432877E+01  1.52913915E+00  7.63814073E+00
  4    4    4      Cl   17  --   2.26144999E+02  1.76196788E+01  1.47098439E+00  7.63415317E+00
  5    5    5      Cl   17  --   2.05512238E+02  1.76485740E+01 -2.28794451E+00  7.62322436E+00
  6    6    6      Cl   17  --   2.42452710E+02  1.71532429E+01  1.71686818E+00  7.58898134E+00
  7    7    7      Cl   17  --   2.16183983E+02  1.77469663E+01 -7.64883044E-01  7.56047345E+00
  8    8    8      Cl   17  --   2.23212240E+02  1.73328226E+01 -5.36309332E-01  7.62687737E+00
  9    9    9      Cl   17  --   2.13826147E+02  1.71829687E+01  1.11549075E+00  7.61653083E+00
  10   10   10     Cl   17  --   2.08687877E+02  1.74419282E+01 -2.80152855E-01  7.59730358E+00
  11   11   11     Cl   17  --   2.50560631E+02  1.71224069E+01  4.26399145E-02  7.59256845E+00
  12   12   12     Cl   17  --   2.22818720E+02  1.74572471E+01 -5.76078497E-02  7.59372197E+00
  13   13   13     Cl   17  --   2.42160284E+02  1.74298789E+01 -1.10111575E+00  7.58127384E+00
  14   14   14     Cl   17  --   2.19456743E+02  1.75134638E+01  1.02684383E+00  7.62044235E+00
  15   15   15     Cl   17  --   2.19416096E+02  1.76899583E+01  1.88955241E+00  7.61471920E+00
  16   16   16     Cl   17  --   2.31245543E+02  1.71740540E+01  9.62124004E-02  7.63477706E+00
  17   17   17     Cl   17  --   2.19638118E+02  1.71626391E+01  3.03395593E-01  7.61679959E+00
  18   18   18     Cl   17  --   1.90025617E+02  1.75837384E+01  3.07546090E-01  7.59591836E+00
  19   19   19     Cl   17  --   2.22544497E+02  1.73891228E+01 -2.86650166E-01  7.60636501E+00
  20   20   20     Cl   17  --   2.15521185E+02  1.75221880E+01  9.13844605E-01  7.60724283E+00
  21   21   21     Cl   17  --   1.92022758E+02  1.81034331E+01  6.15018199E-02  7.61056853E+00
  22   22   22     Cl   17  --   2.31970329E+02  1.71279645E+01 -1.93454402E-01  7.59703687E+00
  23   23   23     Cl   17  --   1.83635609E+02  1.73250682E+01  4.65637154E-01  7.63653747E+00
  24   24   24     Cl   17  --   2.11797356E+02  1.76893405E+01  5.90376751E-02  7.70901210E+00
  25   25   25     Cl   17  --   2.21361649E+02  1.74486280E+01  3.46343031E-01  7.69845674E+00
  26   26   26     Cl   17  --   2.39759370E+02  1.73505250E+01  3.08230716E-01  7.62281660E+00
  27   27   27     Cl   17  --   2.06491798E+02  1.75143625E+01  1.12278716E+00  7.62512221E+00
  28   28   28     K    19  --   1.55078989E+02  1.76550370E+01 -2.06838113E-01  8.11844078E+00
  29   29   29     K    19  --   1.41631523E+02  1.74384440E+01  2.25240979E-01  8.12301005E+00
  30   30   30     Ag   47  --   1.37317824E+02  4.49188835E+01 -8.26533714E-03  1.83587561E+01
  31   31   31     Ag   47  --   1.53749124E+02  4.45410832E+01  1.43493017E+00  1.83774980E+01
  32   32   32     Sn   50  --   1.41807659E+02  4.70277406E+01 -2.84876755E-01  1.25759769E+01
  33   33   33     Sn   50  --   1.28157059E+02  4.78434658E+01 -1.69267612E+00  1.24683291E+01
  34   34   34     Sn   50  --   1.31216724E+02  4.66287293E+01  1.12176061E-01  1.24348729E+01
  35   35   35     Sn   50  --   1.26804174E+02  4.67195416E+01  6.55399739E-02  1.24642181E+01
  36   36   36     Sn   50  --   1.47069801E+02  4.67205305E+01  7.88266771E-02  1.25763047E+01
  37   37   37     Sn   50  --   1.40151082E+02  4.82951986E+01 -1.51992848E-01  1.25409936E+01
  38   38   38     Sn   50  --   1.47876930E+02  4.70621129E+01  8.19222683E-02  1.25372209E+01
  39   39   39     Sn   50  --   1.70058112E+02  4.71384152E+01 -3.28423895E-01  1.26936911E+01
  40   40   40     Sn   50  --   1.43281410E+02  4.69578074E+01 -1.85702981E-01  1.24790343E+01
  41   41   41     Au   79  --   2.09444014E+02  7.51115994E+01  2.78614046E+00  1.95444261E+01
  42   42   42     Au   79  --   2.06011860E+02  7.49664407E+01 -2.43038473E+00  1.93566212E+01
  43   43   43     Au   79  --   1.82778820E+02  7.53214482E+01 -3.95159836E-02  1.92016723E+01
  44   44   44     Tl   81  --   2.15360348E+02  7.73978494E+01 -4.86023627E-01  1.42354825E+01
  45   45   45     Tl   81  --   2.17702141E+02  7.40897972E+01 -8.38432442E-01  1.42035236E+01
------------------------------------------------------------------------------------------------
  Sum                            8.79920224E+03  1.40040130E+03  1.29398714E-11  4.58000002E+02
```

critic2 took 19.0 s, reading the grids included, with 16 threads (AMD EPYC).

The basins hold 458.000 of the cell's 458 valence electrons, and fill 1303.91 of its 1303.91 Å³. An atom's charge is the valence count that the calculation gives it, less the electrons N in its basin. Its radius is that of a sphere of the basin's volume.

| Site | Atoms | Fractional position | Valence | N | Charge (e) | Volume (Å³) | Radius (Å) |
| --- | --- | --- | --- | --- | --- | --- | --- |
| K1 | 1 | 0.959 0.023 0.644 | 9 | 8.118 | +0.882 | 22.98 | 1.76 |
| K2 | 1 | 0.591 0.040 0.299 | 9 | 8.123 | +0.877 | 20.99 | 1.71 |
| Tl1 | 1 | 0.582 0.196 0.864 | 15 | 14.236 | +0.764 | 31.91 | 1.97 |
| Tl2 | 1 | 0.517 0.780 0.780 | 15 | 14.204 | +0.796 | 32.26 | 1.97 |
| Ag1 | 1 | 0.833 0.537 0.638 | 19 | 18.359 | +0.641 | 20.35 | 1.69 |
| Ag2 | 1 | 0.437 0.759 0.076 | 19 | 18.378 | +0.622 | 22.78 | 1.76 |
| Sn1 | 1 | 0.200 0.121 0.960 | 14 | 12.576 | +1.424 | 21.01 | 1.71 |
| Sn2 | 1 | 0.107 0.399 0.483 | 14 | 12.468 | +1.532 | 18.99 | 1.66 |
| Sn3 | 1 | 0.009 0.891 0.296 | 14 | 12.435 | +1.565 | 19.44 | 1.67 |
| Sn4 | 1 | 0.422 0.703 0.432 | 14 | 12.464 | +1.536 | 18.79 | 1.65 |
| Sn5 | 1 | 0.238 0.404 0.111 | 14 | 12.576 | +1.424 | 21.79 | 1.73 |
| Sn6 | 1 | 0.155 0.569 0.786 | 14 | 12.541 | +1.459 | 20.77 | 1.71 |
| Sn7 | 1 | 0.837 0.394 0.996 | 14 | 12.537 | +1.463 | 21.91 | 1.74 |
| Sn8 | 1 | 0.880 0.810 0.967 | 14 | 12.694 | +1.306 | 25.20 | 1.82 |
| Sn9 | 1 | 0.561 0.286 0.503 | 14 | 12.479 | +1.521 | 21.23 | 1.72 |
| Au1 | 1 | 0.090 0.374 0.952 | 19 | 19.544 | -0.544 | 31.04 | 1.95 |
| Au2 | 1 | 0.349 0.462 0.471 | 19 | 19.357 | -0.357 | 30.53 | 1.94 |
| Au3 | 1 | 0.176 0.675 0.368 | 19 | 19.202 | -0.202 | 27.09 | 1.86 |
| Cl1 | 1 | 0.400 0.106 0.073 | 7 | 7.669 | -0.669 | 31.46 | 1.96 |
| Cl2 | 1 | 0.190 0.882 0.055 | 7 | 7.592 | -0.592 | 28.89 | 1.90 |
| Cl3 | 1 | 0.327 0.071 0.808 | 7 | 7.638 | -0.638 | 35.57 | 2.04 |
| Cl4 | 1 | 0.373 0.517 0.712 | 7 | 7.634 | -0.634 | 33.51 | 2.00 |
| Cl5 | 1 | 0.051 0.319 0.676 | 7 | 7.623 | -0.623 | 30.45 | 1.94 |
| Cl6 | 1 | 0.071 0.208 0.435 | 7 | 7.589 | -0.589 | 35.93 | 2.05 |
| Cl7 | 1 | 0.893 0.534 0.427 | 7 | 7.561 | -0.561 | 32.04 | 1.97 |
| Cl8 | 1 | 0.864 0.948 0.433 | 7 | 7.627 | -0.627 | 33.08 | 1.99 |
| Cl9 | 1 | 0.829 0.884 0.183 | 7 | 7.617 | -0.617 | 31.69 | 1.96 |
| Cl10 | 1 | 0.612 0.706 0.544 | 7 | 7.597 | -0.597 | 30.92 | 1.95 |
| Cl11 | 1 | 0.330 0.926 0.430 | 7 | 7.593 | -0.593 | 37.13 | 2.07 |
| Cl12 | 1 | 0.542 0.756 0.262 | 7 | 7.594 | -0.594 | 33.02 | 1.99 |
| Cl13 | 1 | 0.699 0.293 0.351 | 7 | 7.581 | -0.581 | 35.88 | 2.05 |
| Cl14 | 1 | 0.366 0.289 0.278 | 7 | 7.620 | -0.620 | 32.52 | 1.98 |
| Cl15 | 1 | 0.405 0.549 0.022 | 7 | 7.615 | -0.615 | 32.51 | 1.98 |
| Cl16 | 1 | 0.183 0.787 0.800 | 7 | 7.635 | -0.635 | 34.27 | 2.01 |
| Cl17 | 1 | 0.110 0.562 0.195 | 7 | 7.617 | -0.617 | 32.55 | 1.98 |
| Cl18 | 1 | 0.048 0.667 0.606 | 7 | 7.596 | -0.596 | 28.16 | 1.89 |
| Cl19 | 1 | 0.050 0.112 0.202 | 7 | 7.606 | -0.606 | 32.98 | 1.99 |
| Cl20 | 1 | 0.696 0.231 0.078 | 7 | 7.607 | -0.607 | 31.94 | 1.97 |
| Cl21 | 1 | 0.701 0.479 0.823 | 7 | 7.611 | -0.611 | 28.45 | 1.89 |
| Cl22 | 1 | 0.742 0.553 0.086 | 7 | 7.597 | -0.597 | 34.37 | 2.02 |
| Cl23 | 1 | 0.623 0.886 0.968 | 7 | 7.636 | -0.636 | 27.21 | 1.87 |
| Cl24 | 1 | 0.827 0.781 0.779 | 7 | 7.709 | -0.709 | 31.39 | 1.96 |
| Cl25 | 1 | 0.900 0.060 0.878 | 7 | 7.699 | -0.699 | 32.80 | 1.99 |
| Cl26 | 1 | 0.565 0.047 0.568 | 7 | 7.623 | -0.623 | 35.53 | 2.04 |
| Cl27 | 1 | 0.730 0.287 0.631 | 7 | 7.625 | -0.625 | 30.60 | 1.94 |

For an error bar the charges were found again in r²SCAN with lighter settings: 500 eV, a 1×1×1 mesh, a grid of 128×128×160 points and no rVV10.

```
* Integrated atomic properties
# Integrable properties 1 to 4
# Id   cp   ncp   Name  Z   mult     Volume            Pop             Lap          electrons
  1    1    1      Cl   17  --   2.12486945E+02  1.71211597E+01  2.02209815E+00  7.67018210E+00
  2    2    2      Cl   17  --   1.94845262E+02  1.78861316E+01  1.07130959E+00  7.59055774E+00
  3    3    3      Cl   17  --   2.39903648E+02  1.88161450E+01 -1.47698636E+00  7.63551498E+00
  4    4    4      Cl   17  --   2.26428715E+02  1.92590230E+01  2.61891664E+00  7.63562956E+00
  5    5    5      Cl   17  --   2.05289349E+02  1.71562694E+01 -1.92964132E+00  7.62212978E+00
  6    6    6      Cl   17  --   2.42157101E+02  1.70873861E+01  3.29714987E+00  7.58903261E+00
  7    7    7      Cl   17  --   2.16342116E+02  1.69573850E+01 -1.97017723E+00  7.56374391E+00
  8    8    8      Cl   17  --   2.23170143E+02  1.71025841E+01 -3.28357102E-01  7.62701513E+00
  9    9    9      Cl   17  --   2.13921218E+02  1.76307528E+01  6.82677736E-01  7.61694831E+00
  10   10   10     Cl   17  --   2.08801624E+02  1.71450118E+01 -1.88858333E+00  7.59726390E+00
  11   11   11     Cl   17  --   2.50630172E+02  1.70294610E+01 -1.04473412E+00  7.59366685E+00
  12   12   12     Cl   17  --   2.22975621E+02  1.73894918E+01 -2.40724334E+00  7.59441394E+00
  13   13   13     Cl   17  --   2.42208946E+02  1.68426504E+01  1.00705882E+00  7.57908192E+00
  14   14   14     Cl   17  --   2.19438296E+02  1.73957010E+01  4.14264254E-01  7.61802741E+00
  15   15   15     Cl   17  --   2.19449353E+02  1.72522403E+01  5.22717801E+00  7.61485152E+00
  16   16   16     Cl   17  --   2.31181666E+02  1.72497316E+01  1.66141552E+00  7.63116974E+00
  17   17   17     Cl   17  --   2.19533017E+02  1.97812959E+01  4.16646109E-01  7.61853564E+00
  18   18   18     Cl   17  --   1.89959655E+02  1.77072383E+01  9.89641608E-03  7.59389911E+00
  19   19   19     Cl   17  --   2.22476232E+02  1.67915510E+01 -4.33138096E-01  7.60464199E+00
  20   20   20     Cl   17  --   2.15375215E+02  1.70457703E+01  5.18792308E-01  7.60823629E+00
  21   21   21     Cl   17  --   1.91792471E+02  1.71344037E+01 -1.22046186E-01  7.61035398E+00
  22   22   22     Cl   17  --   2.31693618E+02  1.84004697E+01 -4.33942887E-01  7.59639141E+00
  23   23   23     Cl   17  --   1.83711075E+02  1.74898984E+01 -1.82501722E+00  7.63789999E+00
  24   24   24     Cl   17  --   2.11836866E+02  1.75889465E+01  2.96423501E+00  7.70590490E+00
  25   25   25     Cl   17  --   2.21260819E+02  1.72122952E+01 -2.36168057E+00  7.69818296E+00
  26   26   26     Cl   17  --   2.39245224E+02  1.83643907E+01  4.16677711E-01  7.61949833E+00
  27   27   27     Cl   17  --   2.06490314E+02  1.71702670E+01 -9.65037149E-01  7.62340606E+00
  28   28   28     K    19  --   1.54987710E+02  1.90730742E+01  1.14696535E+00  8.11616352E+00
  29   29   29     K    19  --   1.41744187E+02  1.81119047E+01 -3.53052033E-01  8.12101163E+00
  30   30   30     Ag   47  --   1.37451438E+02  4.45639647E+01  3.33805958E+00  1.83574689E+01
  31   31   31     Ag   47  --   1.53714242E+02  4.76905194E+01 -6.64622837E+00  1.83753898E+01
  32   32   32     Sn   50  --   1.41820929E+02  4.56906408E+01  8.37398671E-02  1.25780142E+01
  33   33   33     Sn   50  --   1.28425941E+02  4.73387443E+01 -3.91907671E+00  1.24726207E+01
  34   34   34     Sn   50  --   1.31257059E+02  4.70222611E+01  4.63650359E-01  1.24371329E+01
  35   35   35     Sn   50  --   1.26861587E+02  6.93705834E+01  1.02499138E+00  1.24698285E+01
  36   36   36     Sn   50  --   1.46935349E+02  4.63091166E+01 -7.95420374E-02  1.25785651E+01
  37   37   37     Sn   50  --   1.39924249E+02  4.74263094E+01 -2.51099855E+00  1.25407850E+01
  38   38   38     Sn   50  --   1.48564842E+02  4.65029584E+01 -2.06411687E-01  1.25468633E+01
  39   39   39     Sn   50  --   1.70091661E+02  4.61120200E+01 -2.54566809E+00  1.26946802E+01
  40   40   40     Sn   50  --   1.43303002E+02  4.59872886E+01  4.03880196E-01  1.24823558E+01
  41   41   41     Au   79  --   2.09375750E+02  7.37026185E+01  9.88566047E-01  1.95429409E+01
  42   42   42     Au   79  --   2.05942909E+02  7.31924692E+01 -2.29916132E+00  1.93530019E+01
  43   43   43     Au   79  --   1.82934343E+02  7.24286555E+01 -5.63571474E-01  1.92011012E+01
  44   44   44     Tl   81  --   2.15249876E+02  7.40214281E+01 -1.03733935E+00  1.42309975E+01
  45   45   45     Tl   81  --   2.18012487E+02  8.22063207E+01  7.56946563E+00  1.42049008E+01
------------------------------------------------------------------------------------------------
  Sum                            8.79920224E+03  1.42075853E+03 -3.49311691E-11  4.58000002E+02
```

critic2 took 10.6 s, reading the grids included, with 16 threads (AMD EPYC).

Then they were found with those settings in the hybrid HSE06.

```
       N       E                     dE             d eps       ncg     rms          rms(c)
DAV:   1    -0.169966463528E+03   -0.16997E+03   -0.94487E+00   848   0.155E+01    0.695E+00
DAV:   2    -0.170161802123E+03   -0.19534E+00   -0.15284E+00  1024   0.681E+00    0.617E+00
DAV:   3    -0.170180977186E+03   -0.19175E-01   -0.11002E-01   896   0.224E+00    0.483E+00
DAV:   4    -0.170185925119E+03   -0.49479E-02   -0.23861E-02   800   0.111E+00    0.362E+00
DAV:   5    -0.170188473612E+03   -0.25485E-02   -0.54795E-03   496   0.681E-01    0.270E+00
DAV:   6    -0.170189887301E+03   -0.14137E-02   -0.22881E-03   352   0.540E-01    0.203E+00
DAV:   7    -0.170190736295E+03   -0.84899E-03   -0.18812E-03   352   0.549E-01    0.153E+00
DAV:   8    -0.170191378104E+03   -0.64181E-03   -0.25281E-03   384   0.526E-01    0.116E+00
DAV:   9    -0.170191827093E+03   -0.44899E-03   -0.16328E-03   352   0.554E-01    0.886E-01
DAV:  10    -0.170192163105E+03   -0.33601E-03   -0.16203E-03   352   0.479E-01    0.689E-01
DAV:  11    -0.170192417592E+03   -0.25449E-03   -0.13868E-03   352   0.513E-01    0.528E-01
DAV:  12    -0.170192621059E+03   -0.20347E-03   -0.12823E-03   304   0.434E-01    0.415E-01
DAV:  13    -0.170192778560E+03   -0.15750E-03   -0.10674E-03   304   0.450E-01    0.325E-01
DAV:  14    -0.170192906297E+03   -0.12774E-03   -0.94207E-04   304   0.380E-01
   1 F= -.17019291E+03 E0= -.17019291E+03  d E =-.163025E-37
```

```
* Integrated atomic properties
# Integrable properties 1 to 4
# Id   cp   ncp   Name  Z   mult     Volume            Pop             Lap          electrons
  1    1    1      Cl   17  --   2.12863852E+02  1.71302152E+01  1.61320779E+00  7.67916626E+00
  2    2    2      Cl   17  --   1.95177479E+02  1.78922016E+01  1.12484517E+00  7.59627144E+00
  3    3    3      Cl   17  --   2.40571736E+02  1.88258848E+01 -1.45494592E+00  7.64598745E+00
  4    4    4      Cl   17  --   2.26878834E+02  1.92686440E+01  2.55618085E+00  7.64542456E+00
  5    5    5      Cl   17  --   2.05411887E+02  1.71620311E+01 -2.19165891E+00  7.62734106E+00
  6    6    6      Cl   17  --   2.42155690E+02  1.70896187E+01  3.34401544E+00  7.59118772E+00
  7    7    7      Cl   17  --   2.16657240E+02  1.69629096E+01 -1.90370752E+00  7.56840540E+00
  8    8    8      Cl   17  --   2.23168621E+02  1.71066126E+01 -3.99773670E-01  7.63066163E+00
  9    9    9      Cl   17  --   2.14022289E+02  1.76369054E+01  6.68389870E-01  7.62275815E+00
  10   10   10     Cl   17  --   2.08994462E+02  1.71498134E+01 -1.69524530E+00  7.60155759E+00
  11   11   11     Cl   17  --   2.51018861E+02  1.70338683E+01 -7.01325544E-01  7.59810086E+00
  12   12   12     Cl   17  --   2.23180941E+02  1.73920306E+01 -2.23522084E+00  7.59633665E+00
  13   13   13     Cl   17  --   2.42464747E+02  1.68473192E+01  1.03954613E+00  7.58363709E+00
  14   14   14     Cl   17  --   2.19695845E+02  1.74015825E+01  3.47705927E-01  7.62380191E+00
  15   15   15     Cl   17  --   2.19804669E+02  1.72580754E+01  5.65068765E+00  7.62038016E+00
  16   16   16     Cl   17  --   2.31438392E+02  1.72564800E+01  1.55620054E+00  7.63825889E+00
  17   17   17     Cl   17  --   2.19989532E+02  1.97903374E+01  3.16138062E-01  7.62722073E+00
  18   18   18     Cl   17  --   1.90177149E+02  1.77134708E+01  6.35562211E-02  7.59956055E+00
  19   19   19     Cl   17  --   2.22762208E+02  1.67989261E+01 -4.32139621E-01  7.61154270E+00
  20   20   20     Cl   17  --   2.15529099E+02  1.70510662E+01  4.63982487E-01  7.61385895E+00
  21   21   21     Cl   17  --   1.92077298E+02  1.71425826E+01 -2.43112033E-01  7.61838613E+00
  22   22   22     Cl   17  --   2.32170922E+02  1.84088733E+01 -5.10053686E-01  7.60480926E+00
  23   23   23     Cl   17  --   1.84006878E+02  1.74991300E+01 -1.60196236E+00  7.64704691E+00
  24   24   24     Cl   17  --   2.12255395E+02  1.75982442E+01  2.91286009E+00  7.71542782E+00
  25   25   25     Cl   17  --   2.21670812E+02  1.72224376E+01 -2.35832902E+00  7.70878557E+00
  26   26   26     Cl   17  --   2.39472842E+02  1.83706614E+01  5.33044711E-01  7.62625115E+00
  27   27   27     Cl   17  --   2.06689582E+02  1.71762293E+01 -9.76096103E-01  7.62933346E+00
  28   28   28     K    19  --   1.55474454E+02  1.90732282E+01  1.35713523E+00  8.11673674E+00
  29   29   29     K    19  --   1.41976337E+02  1.81114401E+01 -4.90410882E-01  8.12049753E+00
  30   30   30     Ag   47  --   1.36699411E+02  4.45639249E+01  3.32802767E+00  1.83574162E+01
  31   31   31     Ag   47  --   1.52840921E+02  4.76928151E+01 -6.61733611E+00  1.83778346E+01
  32   32   32     Sn   50  --   1.41436741E+02  4.56789469E+01  4.36526465E-02  1.25661871E+01
  33   33   33     Sn   50  --   1.28079378E+02  4.73307293E+01 -3.94667222E+00  1.24643391E+01
  34   34   34     Sn   50  --   1.31109728E+02  4.70189550E+01  4.12875339E-01  1.24336227E+01
  35   35   35     Sn   50  --   1.26630012E+02  6.93626604E+01  5.19697932E-01  1.24617272E+01
  36   36   36     Sn   50  --   1.46473773E+02  4.62977694E+01 -8.26307903E-02  1.25670836E+01
  37   37   37     Sn   50  --   1.39725422E+02  4.74179546E+01 -2.25272073E+00  1.25324111E+01
  38   38   38     Sn   50  --   1.48038165E+02  4.64924659E+01 -1.76101324E-01  1.25364452E+01
  39   39   39     Sn   50  --   1.69344911E+02  4.60900480E+01 -2.53846103E+00  1.26730228E+01
  40   40   40     Sn   50  --   1.43110731E+02  4.59838930E+01  3.76597851E-01  1.24788621E+01
  41   41   41     Au   79  --   2.08784705E+02  7.36877919E+01  1.03646922E+00  1.95280952E+01
  42   42   42     Au   79  --   2.05144120E+02  7.31784385E+01 -2.38295663E+00  1.93389914E+01
  43   43   43     Au   79  --   1.81954156E+02  7.24063487E+01 -3.22332993E-01  1.91789561E+01
  44   44   44     Tl   81  --   2.14627615E+02  7.39998652E+01 -8.74305111E-01  1.42111795E+01
  45   45   45     Tl   81  --   2.17444394E+02  8.21851889E+01  7.12268154E+00  1.41850935E+01
------------------------------------------------------------------------------------------------
  Sum                            8.79920224E+03  1.42075862E+03 -2.60200750E-11  4.58000002E+02
```

The error bar is the root of the sum of the squares of the two changes in each element's mean. It covers the settings and the choice between these two functionals, and not the choice of how to divide space.

| Element | First run (e) | Lighter settings (e) | HSE06 (e) | ± |
| --- | --- | --- | --- | --- |
| K | +0.879 | +0.881 | +0.881 | 0.002 |
| Tl | +0.780 | +0.782 | +0.802 | 0.020 |
| Ag | +0.632 | +0.634 | +0.632 | 0.002 |
| Sn | +1.470 | +1.467 | +1.476 | 0.010 |
| Au | -0.368 | -0.366 | -0.349 | 0.017 |
| Cl | -0.619 | -0.618 | -0.625 | 0.007 |

Hirshfeld's rule divides space otherwise. It shares the density at each point among the atoms in proportion to their free, neutral densities, and usually gives smaller charges. Here it was applied to the smooth valence density of the first run.

```
* Integrated atomic properties
# Integrable properties 1 to 4
# Id   cp   ncp   Name  Z   mult     Volume            Pop             Lap          electrons
  1    1    1      Cl   17  --   1.67320775E+02  2.03428891E+01 -1.02349384E+00  7.19285808E+00
  2    2    2      Cl   17  --   1.59830258E+02  1.67285916E+01 -8.30776229E-01  7.14786522E+00
  3    3    3      Cl   17  --   1.86976467E+02  1.74027188E+01 -8.95378888E-01  7.19788741E+00
  4    4    4      Cl   17  --   1.77551597E+02  1.71738022E+01 -9.06490822E-01  7.18868905E+00
  5    5    5      Cl   17  --   1.64750384E+02  1.71839658E+01 -9.21372938E-01  7.15976312E+00
  6    6    6      Cl   17  --   1.90985315E+02  1.67226703E+01 -7.88311077E-01  7.15910649E+00
  7    7    7      Cl   17  --   1.84367170E+02  1.73343169E+01 -7.28193247E-01  7.14849014E+00
  8    8    8      Cl   17  --   1.76694718E+02  1.68677192E+01 -9.13754190E-01  7.16323487E+00
  9    9    9      Cl   17  --   1.72030126E+02  1.67139446E+01 -9.25968635E-01  7.14838618E+00
  10   10   10     Cl   17  --   1.67252105E+02  1.69951690E+01 -8.50167887E-01  7.15158750E+00
  11   11   11     Cl   17  --   1.96699390E+02  1.66844278E+01 -8.34836673E-01  7.15533531E+00
  12   12   12     Cl   17  --   1.77914970E+02  1.70021491E+01 -8.08353299E-01  7.14007415E+00
  13   13   13     Cl   17  --   1.99862164E+02  1.70049006E+01 -7.67853173E-01  7.15687408E+00
  14   14   14     Cl   17  --   1.75806310E+02  1.70680472E+01 -9.01020483E-01  7.17596479E+00
  15   15   15     Cl   17  --   1.74635058E+02  1.72496297E+01 -8.13396907E-01  7.17552745E+00
  16   16   16     Cl   17  --   1.78892558E+02  1.67098616E+01 -9.29726269E-01  7.17142490E+00
  17   17   17     Cl   17  --   1.76094387E+02  1.67342246E+01 -8.44063871E-01  7.18877980E+00
  18   18   18     Cl   17  --   1.54545124E+02  1.71274120E+01 -8.58728919E-01  7.14070682E+00
  19   19   19     Cl   17  --   1.77856330E+02  1.69416185E+01 -8.91844410E-01  7.15914384E+00
  20   20   20     Cl   17  --   1.74005272E+02  1.70693549E+01 -8.88311762E-01  7.15505524E+00
  21   21   21     Cl   17  --   1.55855476E+02  1.76449930E+01 -8.76978692E-01  7.15313778E+00
  22   22   22     Cl   17  --   1.90279038E+02  1.66938020E+01 -8.22916334E-01  7.16311194E+00
  23   23   23     Cl   17  --   1.48938233E+02  1.68724797E+01 -8.95612050E-01  7.18499826E+00
  24   24   24     Cl   17  --   1.65310783E+02  1.72191154E+01 -1.01160057E+00  7.24007698E+00
  25   25   25     Cl   17  --   1.72185760E+02  1.69793193E+01 -1.01528489E+00  7.23039911E+00
  26   26   26     Cl   17  --   1.84778857E+02  1.68846726E+01 -9.24362611E-01  7.15771273E+00
  27   27   27     Cl   17  --   1.62747619E+02  1.70383499E+01 -9.32645756E-01  7.15010454E+00
  28   28   28     K    19  --   2.87134754E+02  1.83636548E+01  1.86488005E+00  8.81897517E+00
  29   29   29     K    19  --   2.51509692E+02  1.81694598E+01  1.94850375E+00  8.84510883E+00
  30   30   30     Ag   47  --   1.75297913E+02  4.53404232E+01  6.43326741E-01  1.87767216E+01
  31   31   31     Ag   47  --   1.93835481E+02  4.49380915E+01  5.51393978E-01  1.87708282E+01
  32   32   32     Sn   50  --   2.23737412E+02  4.81237494E+01  2.21131243E+00  1.36717977E+01
  33   33   33     Sn   50  --   2.18172181E+02  4.90371232E+01  2.36530987E+00  1.36625638E+01
  34   34   34     Sn   50  --   2.27102001E+02  4.78282517E+01  2.31119706E+00  1.36354620E+01
  35   35   35     Sn   50  --   2.21337373E+02  4.79195234E+01  2.35994117E+00  1.36650481E+01
  36   36   36     Sn   50  --   2.40937575E+02  4.78063694E+01  2.13707002E+00  1.36623378E+01
  37   37   37     Sn   50  --   2.24949096E+02  4.94268160E+01  2.15699156E+00  1.36731108E+01
  38   38   38     Sn   50  --   2.40964025E+02  4.81793669E+01  2.15058648E+00  1.36549305E+01
  39   39   39     Sn   50  --   2.50213069E+02  4.80962822E+01  2.01034738E+00  1.36507528E+01
  40   40   40     Sn   50  --   2.44622292E+02  4.81259514E+01  2.15631465E+00  1.36485922E+01
  41   41   41     Au   79  --   1.69913083E+02  7.45628216E+01 -1.57053692E+00  1.89944277E+01
  42   42   42     Au   79  --   1.77606474E+02  7.45626801E+01 -1.16016891E+00  1.89517992E+01
  43   43   43     Au   79  --   1.70185240E+02  7.50633453E+01 -8.71732921E-01  1.89429588E+01
  44   44   44     Tl   81  --   2.80256425E+02  7.78927441E+01  1.25183179E+00  1.47304249E+01
  45   45   45     Tl   81  --   2.87261910E+02  7.45744997E+01  1.28487625E+00  1.46878667E+01
------------------------------------------------------------------------------------------------
  Sum                            8.79920224E+03  1.40040130E+03  3.54452023E-11  4.58000002E+02
```

critic2 took 26.4 s, reading the grids included, with 16 threads (AMD EPYC).

| Element | Valence | Mean N | Hirshfeld charge (e) | Bader charge (e) |
| --- | --- | --- | --- | --- |
| K | 9 | 8.832 | +0.168 | +0.879 |
| Tl | 15 | 14.709 | +0.291 | +0.780 |
| Ag | 19 | 18.774 | +0.226 | +0.632 |
| Sn | 14 | 13.658 | +0.342 | +1.470 |
| Au | 19 | 18.963 | +0.037 | -0.368 |
| Cl | 7 | 7.169 | -0.169 | -0.619 |

The nominal charges are oxidation states that were assumed with the composition, and not calculated, so they need not be this structure's. Against them the mean Bader charges are K +0.88 for +1 (88%), Tl +0.78 for +1 (78%), Ag +0.63 for +1 (63%), Sn +1.47 for +2 (73%), Au -0.37 for +1 (the opposite sign) and Cl -0.62 for -1 (62%).

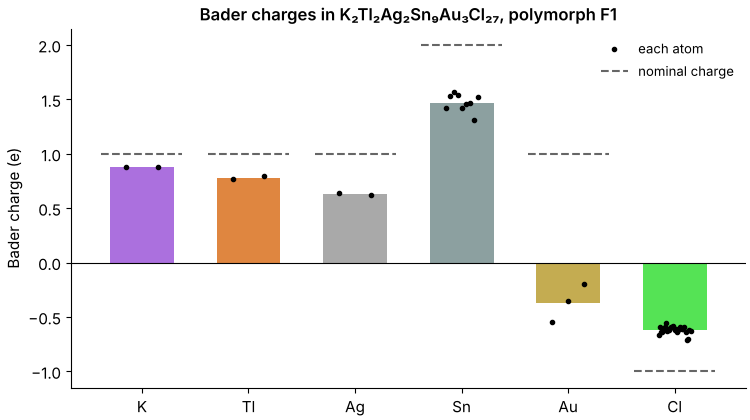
Ordering F1-1 (P1). The Bader charge of each atom (dots) and each element's mean (bars), with the assumed nominal charges (dashed).

Neighbours are pairs with no third atom in the sphere that they span, and within 1.2 times either atom's nearest distance, with each distance scaled by the two covalent radii. A contact with under a fifth of the density of the densest one between the same elements is left out, as is one whose line dips twice. Along each pair's straight line the density of all electrons was interpolated, and its least value found. That lies close to the bond critical point of an unbent bond. It is low where closed shells touch, and higher where electrons are shared. Its place divides the distance into two radii.

| Pair | Distance (Å) | In the cell | Least density (e/Å³) | First radius (Å) | Second radius (Å) |
| --- | --- | --- | --- | --- | --- |
| Sn9–Cl13 | 2.359 | 1 | 0.583 | 1.11 | 1.25 |
| Sn2–Cl6 | 2.367 | 1 | 0.573 | 1.11 | 1.25 |
| Sn3–Cl19 | 2.380 | 1 | 0.556 | 1.12 | 1.26 |
| Sn4–Cl11 | 2.392 | 1 | 0.549 | 1.12 | 1.27 |
| Sn7–Cl22 | 2.395 | 1 | 0.540 | 1.13 | 1.27 |
| Sn3–Cl9 | 2.402 | 1 | 0.530 | 1.13 | 1.27 |
| Sn7–Cl20 | 2.403 | 1 | 0.530 | 1.13 | 1.27 |
| Sn9–Cl26 | 2.403 | 1 | 0.529 | 1.13 | 1.27 |
| Sn3–Cl8 | 2.408 | 1 | 0.525 | 1.13 | 1.28 |
| Sn9–Cl27 | 2.416 | 1 | 0.516 | 1.14 | 1.28 |
| Sn2–Cl7 | 2.417 | 1 | 0.522 | 1.14 | 1.28 |
| Sn5–Cl14 | 2.417 | 1 | 0.515 | 1.14 | 1.28 |
| Sn4–Cl12 | 2.427 | 1 | 0.505 | 1.14 | 1.29 |
| Sn6–Cl18 | 2.430 | 1 | 0.505 | 1.14 | 1.29 |
| Sn6–Cl16 | 2.430 | 1 | 0.506 | 1.14 | 1.29 |
| Sn6–Cl4 | 2.441 | 1 | 0.492 | 1.15 | 1.29 |
| Sn2–Cl5 | 2.445 | 1 | 0.489 | 1.15 | 1.30 |
| Sn5–Cl17 | 2.445 | 1 | 0.487 | 1.15 | 1.30 |
| Sn4–Cl10 | 2.454 | 1 | 0.480 | 1.15 | 1.30 |
| Sn1–Cl3 | 2.459 | 1 | 0.476 | 1.16 | 1.30 |
| Sn1–Cl2 | 2.470 | 1 | 0.470 | 1.16 | 1.31 |
| Sn1–Cl1 | 2.493 | 1 | 0.442 | 1.17 | 1.32 |
| Sn7–Cl21 | 2.495 | 1 | 0.440 | 1.17 | 1.32 |
| Sn5–Cl15 | 2.497 | 1 | 0.438 | 1.17 | 1.32 |
| Sn8–Cl25 | 2.583 | 1 | 0.375 | 1.21 | 1.37 |
| Sn8–Cl24 | 2.603 | 1 | 0.359 | 1.22 | 1.38 |
| Sn8–Cl23 | 2.626 | 1 | 0.340 | 1.23 | 1.39 |
| Au2–Au3 | 2.647 | 1 | 0.451 | 1.32 | 1.32 |
| Sn3–Au3 | 2.559 | 1 | 0.524 | 1.25 | 1.31 |
| Sn9–Au2 | 2.579 | 1 | 0.507 | 1.26 | 1.32 |
| Sn7–Au1 | 2.619 | 1 | 0.463 | 1.28 | 1.34 |
| Sn6–Au1 | 2.631 | 1 | 0.453 | 1.29 | 1.34 |
| Sn2–Au2 | 2.654 | 1 | 0.443 | 1.30 | 1.35 |
| Sn4–Au2 | 2.670 | 1 | 0.425 | 1.31 | 1.36 |
| Sn5–Au1 | 2.700 | 1 | 0.402 | 1.32 | 1.38 |
| Sn1–Au1 | 2.708 | 1 | 0.397 | 1.33 | 1.38 |
| Sn4–Au3 | 2.768 | 1 | 0.348 | 1.33 | 1.44 |
| Sn2–Au3 | 3.031 | 1 | 0.224 | 1.49 | 1.55 |
| Ag2–Cl15 | 2.595 | 1 | 0.316 | 1.27 | 1.32 |
| Ag2–Cl23 | 2.626 | 1 | 0.295 | 1.29 | 1.34 |
| Ag2–Cl2 | 2.631 | 1 | 0.296 | 1.29 | 1.34 |
| Ag2–Cl12 | 2.632 | 1 | 0.289 | 1.29 | 1.34 |
| Ag1–Cl21 | 2.643 | 1 | 0.287 | 1.30 | 1.35 |
| Ag1–Cl10 | 2.708 | 1 | 0.246 | 1.33 | 1.38 |
| Ag1–Cl18 | 2.734 | 1 | 0.239 | 1.34 | 1.39 |
| Ag1–Cl7 | 2.769 | 1 | 0.226 | 1.33 | 1.44 |
| Ag1–Cl5 | 2.880 | 1 | 0.181 | 1.41 | 1.47 |
| Ag1–Cl27 | 3.033 | 1 | 0.127 | 1.49 | 1.55 |
| Tl1–Cl23 | 3.102 | 1 | 0.139 | 1.55 | 1.55 |
| Tl1–Cl20 | 3.151 | 1 | 0.126 | 1.58 | 1.58 |
| Tl2–Cl24 | 3.177 | 1 | 0.121 | 1.59 | 1.59 |
| Tl1–Cl1 | 3.201 | 1 | 0.117 | 1.60 | 1.60 |
| Tl2–Cl23 | 3.233 | 1 | 0.110 | 1.62 | 1.62 |
| Tl1–Cl27 | 3.255 | 1 | 0.106 | 1.63 | 1.63 |
| Tl1–Cl3 | 3.298 | 1 | 0.098 | 1.65 | 1.65 |
| Tl1–Cl21 | 3.305 | 1 | 0.095 | 1.65 | 1.65 |
| Tl1–Cl25 | 3.323 | 1 | 0.091 | 1.66 | 1.66 |
| Tl2–Cl21 | 3.323 | 1 | 0.088 | 1.66 | 1.66 |
| Tl2–Cl26 | 3.357 | 1 | 0.079 | 1.68 | 1.68 |
| Tl2–Cl16 | 3.408 | 1 | 0.078 | 1.70 | 1.70 |
| Tl2–Cl10 | 3.417 | 1 | 0.075 | 1.71 | 1.71 |
| Tl2–Cl3 | 3.473 | 1 | 0.067 | 1.74 | 1.74 |
| Tl2–Cl15 | 3.604 | 1 | 0.052 | 1.84 | 1.77 |
| Tl2–Cl4 | 3.676 | 1 | 0.047 | 1.84 | 1.84 |
| Tl1–Cl4 | 3.717 | 1 | 0.044 | 1.90 | 1.82 |
| K1–Cl6 | 3.106 | 1 | 0.085 | 1.46 | 1.65 |
| K1–Cl24 | 3.107 | 1 | 0.086 | 1.46 | 1.65 |
| K2–Cl14 | 3.156 | 1 | 0.074 | 1.48 | 1.67 |
| K1–Cl25 | 3.168 | 1 | 0.076 | 1.49 | 1.68 |
| K2–Cl8 | 3.184 | 1 | 0.071 | 1.50 | 1.69 |
| K2–Cl20 | 3.207 | 1 | 0.062 | 1.51 | 1.70 |
| K1–Cl8 | 3.256 | 1 | 0.059 | 1.53 | 1.73 |
| K2–Cl12 | 3.293 | 1 | 0.057 | 1.55 | 1.75 |
| K2–Cl9 | 3.297 | 1 | 0.056 | 1.55 | 1.75 |
| K2–Cl13 | 3.302 | 1 | 0.057 | 1.52 | 1.78 |
| K2–Cl11 | 3.303 | 1 | 0.057 | 1.55 | 1.75 |
| K1–Cl27 | 3.305 | 1 | 0.054 | 1.55 | 1.75 |
| K1–Cl16 | 3.308 | 1 | 0.054 | 1.55 | 1.75 |
| K2–Cl1 | 3.372 | 1 | 0.043 | 1.58 | 1.79 |
| K2–Cl26 | 3.474 | 1 | 0.039 | 1.60 | 1.88 |
| K1–Cl5 | 3.548 | 1 | 0.033 | 1.63 | 1.92 |
| Tl2–Ag2 | 3.803 | 1 | 0.042 | 1.94 | 1.86 |

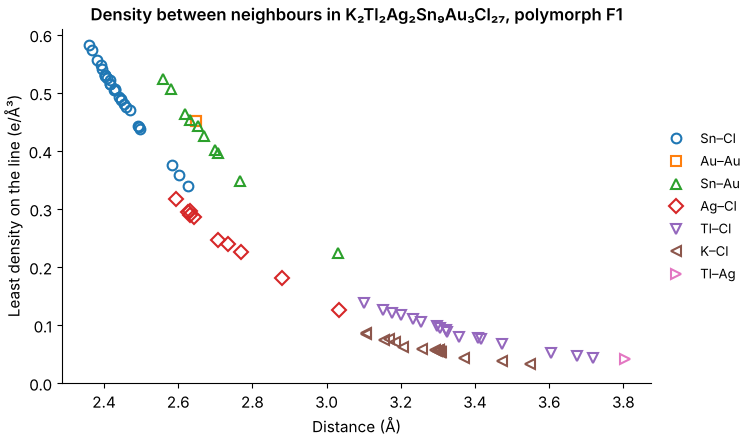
Ordering F1-1 (P1). The least electron density on the straight line between each pair of neighbours, against their distance.

This is the density in e/Å³ along the densest contact of each pair of elements, against the share of the way from the first atom to the second.

| Share | Sn–Cl, 2.36 Å | Au–Au, 2.65 Å | Sn–Au, 2.56 Å | Ag–Cl, 2.59 Å | Tl–Cl, 3.10 Å | K–Cl, 3.11 Å | Tl–Ag, 3.80 Å |
| --- | --- | --- | --- | --- | --- | --- | --- |
| 0.15 | 26.7 | 25.2 | 24 | 17.6 | 16.6 | 4.14 | 8.88 |
| 0.20 | 15.1 | 10.5 | 11.5 | 10.2 | 6.54 | 2.62 | 2.75 |
| 0.25 | 6.58 | 4.78 | 4.47 | 4.74 | 2.52 | 1.33 | 0.952 |
| 0.30 | 2.74 | 2.23 | 1.86 | 2.08 | 1.05 | 0.606 | 0.384 |
| 0.35 | 1.27 | 1.15 | 0.966 | 0.965 | 0.491 | 0.272 | 0.175 |
| 0.40 | 0.751 | 0.697 | 0.655 | 0.511 | 0.259 | 0.134 | 0.0885 |
| 0.45 | 0.595 | 0.506 | 0.546 | 0.344 | 0.163 | 0.0891 | 0.0527 |
| 0.50 | 0.598 | 0.451 | 0.526 | 0.319 | 0.139 | 0.0947 | 0.0418 |
| 0.55 | 0.695 | 0.493 | 0.594 | 0.385 | 0.165 | 0.14 | 0.0472 |
| 0.60 | 0.878 | 0.672 | 0.806 | 0.541 | 0.25 | 0.235 | 0.0714 |
| 0.65 | 1.15 | 1.12 | 1.33 | 0.803 | 0.42 | 0.413 | 0.135 |
| 0.70 | 1.5 | 2.22 | 2.58 | 1.19 | 0.726 | 0.721 | 0.297 |
| 0.75 | 1.85 | 4.81 | 5.49 | 1.66 | 1.21 | 1.2 | 0.778 |
| 0.80 | 2.45 | 10.6 | 11.8 | 2.14 | 1.8 | 1.79 | 2.36 |
| 0.85 | 6.94 | 25.3 | 28.6 | 4.49 | 2.59 | 2.57 | 7.58 |

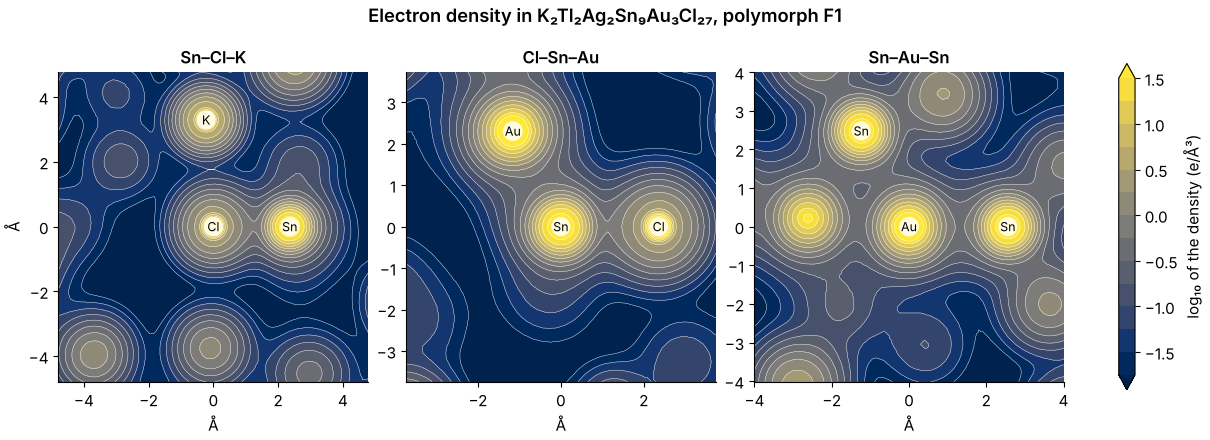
Ordering F1-1 (P1). The density of all electrons in planes through Sn–Cl–K, Cl–Sn–Au and Sn–Au–Sn, with contours a quarter of a decade apart. Atoms within 0.35 Å of a plane are labelled.

The electron localisation function, ELF, is near 1 where electrons pair, 0.5 in a uniform gas, and near 0 between closed shells. It was found from the smooth valence orbitals on a grid of 64×64×80 points, so it is only qualitative near a nucleus, and means nothing inside the cores. These are its values along the same lines.

| Share | Sn–Cl | Au–Au | Sn–Au | Ag–Cl | Tl–Cl | K–Cl | Tl–Ag |
| --- | --- | --- | --- | --- | --- | --- | --- |
| 0.25 | 0.08 | 0.55 | 0.18 | 0.59 | 0.25 | 0.86 | 0.39 |
| 0.30 | 0.18 | 0.45 | 0.33 | 0.47 | 0.37 | 0.78 | 0.40 |
| 0.35 | 0.26 | 0.35 | 0.42 | 0.30 | 0.36 | 0.47 | 0.32 |
| 0.40 | 0.29 | 0.30 | 0.45 | 0.16 | 0.24 | 0.11 | 0.19 |
| 0.45 | 0.33 | 0.30 | 0.45 | 0.10 | 0.12 | 0.03 | 0.06 |
| 0.50 | 0.48 | 0.30 | 0.41 | 0.17 | 0.09 | 0.07 | 0.03 |
| 0.55 | 0.67 | 0.27 | 0.32 | 0.41 | 0.23 | 0.36 | 0.04 |
| 0.60 | 0.79 | 0.26 | 0.28 | 0.69 | 0.56 | 0.71 | 0.08 |
| 0.65 | 0.82 | 0.33 | 0.33 | 0.84 | 0.80 | 0.84 | 0.14 |
| 0.70 | 0.81 | 0.44 | 0.45 | 0.87 | 0.87 | 0.88 | 0.23 |
| 0.75 | 0.76 | 0.55 | 0.56 | 0.86 | 0.90 | 0.89 | 0.35 |

| Pair | Mean ELF where the density is least |
| --- | --- |
| Sn–Cl | 0.34 |
| Au–Au | 0.30 |
| Sn–Au | 0.38 |
| Ag–Cl | 0.11 |
| Tl–Cl | 0.06 |
| K–Cl | 0.02 |
| Tl–Ag | 0.03 |

Its maxima above 0.6 that lie over 0.45 Å from every nucleus mark bonding pairs, lone pairs, or the closed outer shell of an anion or a cation. One this close to a heavy atom can lie inside its core. In a void with almost no density the function is unreliable. Those over 0.5 Å beyond the nearest atom's covalent radius aren't listed. This is the highest beside each site.

| Nearest site | ELF | Fractional position | Distance (Å) | Next nearest | Its distance (Å) |
| --- | --- | --- | --- | --- | --- |
| Cl2 | 0.91 | 0.156 0.859 0.012 | 0.77 | Sn1 | 2.75 |
| Cl12 | 0.91 | 0.609 0.703 0.275 | 0.80 | Sn4 | 2.73 |
| Cl7 | 0.91 | 0.844 0.500 0.400 | 0.80 | Sn2 | 2.85 |
| Cl15 | 0.91 | 0.469 0.500 0.025 | 0.76 | Sn5 | 2.79 |
| Cl6 | 0.91 | 0.141 0.172 0.425 | 0.78 | Sn2 | 2.69 |
| Cl10 | 0.91 | 0.641 0.766 0.500 | 0.80 | Sn4 | 2.67 |
| Cl9 | 0.91 | 0.812 0.812 0.212 | 0.78 | Sn3 | 2.67 |
| Cl11 | 0.91 | 0.266 0.938 0.400 | 0.75 | Sn4 | 2.65 |
| Cl13 | 0.91 | 0.672 0.359 0.300 | 0.82 | Sn9 | 2.75 |
| Cl18 | 0.91 | 0.016 0.734 0.612 | 0.76 | Sn6 | 2.66 |
| Cl19 | 0.90 | 0.109 0.125 0.238 | 0.82 | Sn3 | 2.71 |
| Cl8 | 0.90 | 0.859 0.875 0.475 | 0.80 | Sn3 | 2.69 |
| Cl5 | 0.90 | 0.109 0.328 0.712 | 0.80 | Sn2 | 2.80 |
| Cl16 | 0.90 | 0.188 0.781 0.862 | 0.79 | Sn6 | 2.78 |
| Cl21 | 0.90 | 0.656 0.422 0.825 | 0.81 | Tl1 | 2.53 |
| Cl27 | 0.90 | 0.797 0.234 0.625 | 0.83 | K1 | 2.51 |
| Cl26 | 0.90 | 0.641 0.016 0.575 | 0.79 | Sn9 | 2.72 |
| Cl17 | 0.90 | 0.047 0.594 0.162 | 0.75 | Sn5 | 2.78 |
| Cl22 | 0.90 | 0.672 0.547 0.100 | 0.74 | Sn7 | 2.75 |
| Cl3 | 0.90 | 0.297 0.109 0.750 | 0.78 | Sn1 | 2.87 |
| Cl20 | 0.90 | 0.625 0.266 0.088 | 0.79 | Sn7 | 2.79 |
| Cl14 | 0.90 | 0.312 0.250 0.312 | 0.78 | Sn5 | 2.65 |
| Cl4 | 0.90 | 0.391 0.438 0.738 | 0.79 | Sn6 | 2.73 |
| Cl1 | 0.90 | 0.438 0.031 0.100 | 0.80 | Sn1 | 2.92 |
| Cl23 | 0.90 | 0.609 0.953 0.988 | 0.81 | Tl1 | 2.55 |
| Cl25 | 0.90 | 0.906 0.078 0.812 | 0.81 | K1 | 2.42 |
| Cl24 | 0.90 | 0.875 0.719 0.775 | 0.77 | Cl18 | 2.87 |
| K1 | 0.88 | 0.984 0.984 0.612 | 0.68 | Cl8 | 2.80 |
| K2 | 0.88 | 0.641 0.078 0.288 | 0.69 | Cl20 | 2.78 |
| Sn8 | 0.76 | 0.000 0.703 0.000 | 1.50 | Cl17 | 2.66 |
| Au2 | 0.64 | 0.344 0.516 0.462 | 0.53 | Sn4 | 2.18 |
| Au3 | 0.63 | 0.219 0.656 0.388 | 0.50 | Au2 | 2.24 |
| Au1 | 0.63 | 0.094 0.328 0.950 | 0.49 | Sn1 | 2.25 |
| Ag1 | 0.62 | 0.859 0.578 0.638 | 0.55 | Cl18 | 2.25 |
| Ag2 | 0.62 | 0.453 0.766 0.112 | 0.53 | Cl12 | 2.11 |

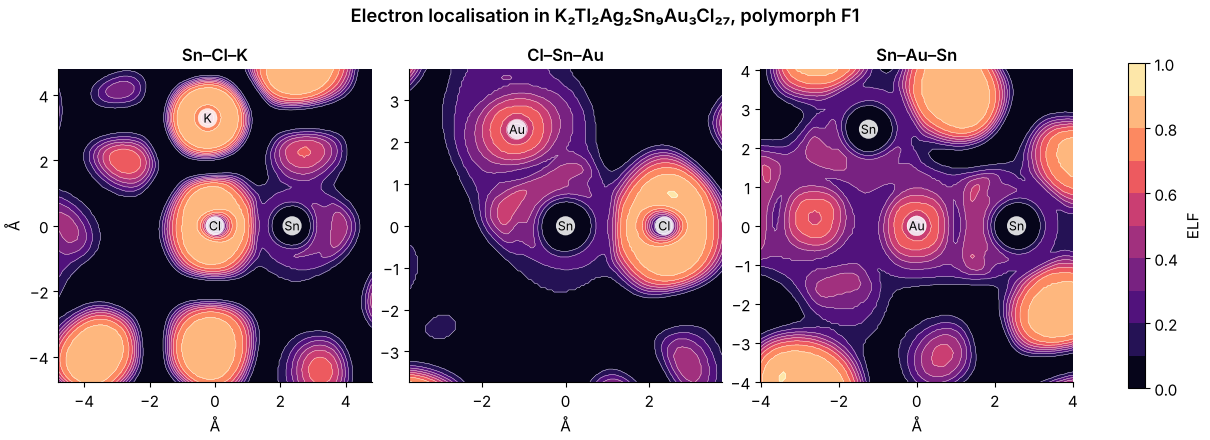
Ordering F1-1 (P1). The electron localisation function of the valence electrons in planes through Sn–Cl–K, Cl–Sn–Au and Sn–Au–Sn. Atoms within 0.35 Å of a plane are labelled, and values inside their cores mean nothing. Any specks or ragged edges where the density is low are numerical noise.

VASP averages an electron's electrostatic energy in the smooth density over a small sphere round each nucleus. Between atoms of one element, a lower energy tends to bind the core electrons more tightly. It isn't a core level, which also feels exchange and correlation, and the true shape of the atom's own shells inside its sphere. So calculated core levels can split by more or less. These are VASP's values in eV, with the atoms in order of atomic number.

```
 average (electrostatic) potential at core
       1-151.3228       2-151.7985       3-151.3807       4-151.6641       5-151.7297
       6-151.5065       7-151.6424       8-151.4958       9-151.6066      10-151.8532
      11-151.6137      12-151.9093      13-151.3366      14-151.4585      15-151.6389
      16-151.6068      17-151.4768      18-151.8484      19-151.5803      20-151.5711
      21-151.8844      22-151.4643      23-151.4572      24-151.0315      25-151.0859
      26-151.6391      27-151.7633      28 -83.7460      29 -83.7486      30 -96.0372
      31 -96.1411      32 -84.4172      33 -84.6997      34 -84.5570      35 -84.8333
      36 -84.4156      37 -84.5835      38 -84.5260      39 -83.9894      40 -84.5861
      41 -97.9167      42 -98.0362      43 -97.3962      44 -56.1879      45 -56.4871
```

| Site | Energy at the core (eV) | Below the element's mean (eV) | Madelung potential of the Bader charges (V) | Of the nominal charges (V) |
| --- | --- | --- | --- | --- |
| K1 | -83.746 | 0.00 | -7.48 | -11.34 |
| K2 | -83.749 | 0.00 | -8.08 | -12.90 |
| Tl1 | -56.188 | -0.15 | -6.37 | -9.60 |
| Tl2 | -56.487 | +0.15 | -7.06 | -11.00 |
| Ag1 | -96.037 | -0.05 | -6.32 | -10.34 |
| Ag2 | -96.141 | +0.05 | -6.82 | -11.14 |
| Sn1 | -84.417 | -0.09 | -9.87 | -11.37 |
| Sn2 | -84.700 | +0.19 | -10.81 | -11.11 |
| Sn3 | -84.557 | +0.05 | -11.83 | -14.80 |
| Sn4 | -84.833 | +0.32 | -10.61 | -10.86 |
| Sn5 | -84.416 | -0.10 | -9.55 | -10.28 |
| Sn6 | -84.584 | +0.07 | -9.11 | -9.05 |
| Sn7 | -84.526 | +0.01 | -10.33 | -12.13 |
| Sn8 | -83.989 | -0.52 | -10.10 | -15.84 |
| Sn9 | -84.586 | +0.07 | -11.23 | -14.15 |
| Au1 | -97.917 | +0.13 | +10.49 | +7.75 |
| Au2 | -98.036 | +0.25 | +7.31 | +5.78 |
| Au3 | -97.396 | -0.39 | +4.81 | +3.30 |
| Cl1 | -151.323 | -0.25 | +5.55 | +7.95 |
| Cl2 | -151.798 | +0.23 | +5.64 | +9.57 |
| Cl3 | -151.381 | -0.19 | +5.17 | +7.54 |
| Cl4 | -151.664 | +0.09 | +6.60 | +11.82 |
| Cl5 | -151.730 | +0.16 | +6.45 | +10.90 |
| Cl6 | -151.506 | -0.06 | +4.50 | +6.00 |
| Cl7 | -151.642 | +0.07 | +4.29 | +7.23 |
| Cl8 | -151.496 | -0.07 | +4.27 | +3.97 |
| Cl9 | -151.607 | +0.04 | +4.55 | +5.49 |
| Cl10 | -151.853 | +0.28 | +4.50 | +5.81 |
| Cl11 | -151.614 | +0.04 | +4.96 | +7.13 |
| Cl12 | -151.909 | +0.34 | +4.59 | +6.84 |
| Cl13 | -151.337 | -0.23 | +3.69 | +4.23 |
| Cl14 | -151.458 | -0.11 | +5.33 | +8.87 |
| Cl15 | -151.639 | +0.07 | +5.39 | +8.81 |
| Cl16 | -151.607 | +0.04 | +5.93 | +8.58 |
| Cl17 | -151.477 | -0.09 | +5.95 | +12.11 |
| Cl18 | -151.848 | +0.28 | +6.13 | +11.14 |
| Cl19 | -151.580 | +0.01 | +5.79 | +9.09 |
| Cl20 | -151.571 | 0.00 | +4.32 | +5.36 |
| Cl21 | -151.884 | +0.32 | +5.31 | +7.92 |
| Cl22 | -151.464 | -0.10 | +4.41 | +6.64 |
| Cl23 | -151.457 | -0.11 | +3.89 | +4.69 |
| Cl24 | -151.031 | -0.54 | +5.50 | +6.73 |
| Cl25 | -151.086 | -0.48 | +5.39 | +7.04 |
| Cl26 | -151.639 | +0.07 | +4.41 | +4.53 |
| Cl27 | -151.763 | +0.19 | +5.30 | +6.64 |

The Madelung potentials are Ewald sums over point charges at the other nuclei. A higher one binds electrons more tightly, but it leaves out the atom's own charge and the shapes of its neighbours, so it need not follow small shifts. Their energy, E = ½ Σ qV, is -2.94 eV per atom with the Bader charges and -5.24 with the nominal ones.

### Ordering F1-6 (P1)

The cell has 45 atoms, and these vectors in Å, which fix the axes x, y and z and all fractional coordinates: a₁ = (10.1885, 0.0765, 0.1043); a₂ = (1.6130, 10.4037, -0.0833); a₃ = (0.4073, 3.9582, 12.1636). The density is that of r²SCAN+rVV10 in VASP at 600 eV, on a 2×2×2 mesh of k-points, and is tabulated on a grid of 150×160×192 points.

```
       N       E                     dE             d eps       ncg     rms          rms(c)
DAV:   1    -0.732156047732E+03   -0.73216E+03   -0.11412E+01  7448   0.182E+01    0.609E+00
DAV:   2    -0.732190341142E+03   -0.34293E-01   -0.10911E+00  8704   0.939E+00    0.411E+00
DAV:   3    -0.732201989901E+03   -0.11649E-01   -0.27765E-01  8384   0.357E+00    0.976E-01
DAV:   4    -0.732207689215E+03   -0.56993E-02   -0.78106E-02  8704   0.198E+00    0.496E-01
DAV:   5    -0.732207599953E+03    0.89262E-04   -0.16298E-02  8560   0.101E+00    0.331E-01
DAV:   6    -0.732207164094E+03    0.43586E-03   -0.30829E-03  8648   0.490E-01    0.196E-01
DAV:   7    -0.732206396861E+03    0.76723E-03   -0.16198E-03  8336   0.300E-01    0.631E-02
DAV:   8    -0.732206322641E+03    0.74220E-04   -0.39130E-04  7520   0.205E-01    0.330E-02
DAV:   9    -0.732206330446E+03   -0.78055E-05   -0.11745E-04  5464   0.840E-02
   1 F= -.73220633E+03 E0= -.73220633E+03  d E =-.242631E-16
```

This is critic2's table, with the atoms in order of atomic number. Volumes are in bohr³, each of 0.14818 Å³. The last column has the valence electrons in each basin, and the columns cp, ncp and mult, which label the sites, aren't used. Nor are Pop and Lap, the sums of the whole density and its Laplacian, which the cusps spoil.

```
* Integrated atomic properties
# Integrable properties 1 to 4
# Id   cp   ncp   Name  Z   mult     Volume            Pop             Lap          electrons
  1    1    1      Cl   17  --   2.15178074E+02  1.76293679E+01 -1.80578232E+00  7.67264472E+00
  2    2    2      Cl   17  --   1.94531565E+02  1.72604700E+01  6.68172556E-01  7.59226437E+00
  3    3    3      Cl   17  --   2.49458150E+02  1.85517725E+01  1.13141186E+00  7.65512174E+00
  4    4    4      Cl   17  --   2.29870135E+02  1.81255178E+01 -6.00733889E-01  7.64795522E+00
  5    5    5      Cl   17  --   2.02793706E+02  1.73530183E+01  5.83107294E-01  7.61536767E+00
  6    6    6      Cl   17  --   2.31186729E+02  1.75310854E+01  1.39882211E+00  7.57496740E+00
  7    7    7      Cl   17  --   2.14530850E+02  1.91193479E+01 -1.13969178E+00  7.56133987E+00
  8    8    8      Cl   17  --   2.08590985E+02  1.72956404E+01 -8.16381447E-01  7.60552170E+00
  9    9    9      Cl   17  --   2.07713580E+02  1.75497910E+01  6.50635910E-01  7.60746513E+00
  10   10   10     Cl   17  --   2.06553072E+02  1.76789338E+01 -1.49488445E+00  7.60550067E+00
  11   11   11     Cl   17  --   2.48160242E+02  1.78708634E+01 -6.37557998E-01  7.58581434E+00
  12   12   12     Cl   17  --   2.14911727E+02  1.74798009E+01  7.51850401E-01  7.58334184E+00
  13   13   13     Cl   17  --   2.32240692E+02  1.72299453E+01 -2.85757420E-01  7.57296148E+00
  14   14   14     Cl   17  --   2.16875384E+02  1.70828530E+01 -1.14990724E-01  7.60578411E+00
  15   15   15     Cl   17  --   2.19252196E+02  1.84092054E+01 -2.02347937E+00  7.62608544E+00
  16   16   16     Cl   17  --   2.28448842E+02  1.79329657E+01 -3.07549915E+00  7.63275142E+00
  17   17   17     Cl   17  --   2.13732252E+02  1.72841962E+01 -7.25432236E-01  7.61324010E+00
  18   18   18     Cl   17  --   1.82765921E+02  1.72272416E+01 -2.63881041E-01  7.59413536E+00
  19   19   19     Cl   17  --   2.20501360E+02  1.74538638E+01 -4.50481306E-01  7.60637981E+00
  20   20   20     Cl   17  --   2.14860013E+02  1.73936488E+01  4.02175479E-01  7.61205012E+00
  21   21   21     Cl   17  --   1.98445040E+02  1.74698443E+01 -7.56726884E-02  7.62703728E+00
  22   22   22     Cl   17  --   2.29978113E+02  1.74744462E+01 -6.56780285E-02  7.59312358E+00
  23   23   23     Cl   17  --   1.98159844E+02  1.76046052E+01 -2.38699996E-01  7.66509471E+00
  24   24   24     Cl   17  --   2.05640334E+02  1.80645537E+01 -5.36778859E-01  7.71209124E+00
  25   25   25     Cl   17  --   2.19679120E+02  1.77118993E+01  1.76025599E+00  7.69296620E+00
  26   26   26     Cl   17  --   2.34424819E+02  1.75014122E+01  2.41221330E+00  7.62218270E+00
  27   27   27     Cl   17  --   2.05206990E+02  1.71535876E+01 -6.57539216E-01  7.62558650E+00
  28   28   28     K    19  --   1.43927186E+02  1.75251657E+01 -7.98744822E-02  8.13450625E+00
  29   29   29     K    19  --   1.50534530E+02  1.79158007E+01  3.46729893E-01  8.11480882E+00
  30   30   30     Ag   47  --   1.36891890E+02  4.51873416E+01  2.16191770E+00  1.83552465E+01
  31   31   31     Ag   47  --   1.55373827E+02  4.46947770E+01  3.07827277E+00  1.83805221E+01
  32   32   32     Sn   50  --   1.42620232E+02  4.68512196E+01 -3.76406724E-02  1.25745068E+01
  33   33   33     Sn   50  --   1.26510104E+02  4.68808665E+01  4.25950262E-02  1.24632851E+01
  34   34   34     Sn   50  --   1.30375011E+02  4.95724082E+01  6.27596989E-01  1.24355093E+01
  35   35   35     Sn   50  --   1.26642541E+02  4.98696881E+01  9.87295598E-01  1.24717217E+01
  36   36   36     Sn   50  --   1.46849862E+02  4.69909176E+01 -3.27057310E-02  1.25866536E+01
  37   37   37     Sn   50  --   1.38540928E+02  4.65762666E+01  1.17822493E+00  1.25407608E+01
  38   38   38     Sn   50  --   1.47271497E+02  4.67974364E+01  9.95374048E-02  1.25362054E+01
  39   39   39     Sn   50  --   1.68155607E+02  4.69427365E+01  4.96845491E-01  1.26960720E+01
  40   40   40     Sn   50  --   1.43223744E+02  4.77348897E+01 -6.37876067E-01  1.24821807E+01
  41   41   41     Au   79  --   2.08044868E+02  7.51285647E+01 -1.47777950E-01  1.95427996E+01
  42   42   42     Au   79  --   2.02760397E+02  8.00766478E+01 -4.21381950E-01  1.93518481E+01
  43   43   43     Au   79  --   1.81354123E+02  7.75569176E+01  1.10626338E+00  1.92006804E+01
  44   44   44     Tl   81  --   2.22152519E+02  7.53224639E+01 -2.47694466E+00  1.42129856E+01
  45   45   45     Tl   81  --   1.99892591E+02  7.36289350E+01 -1.04080065E+00  1.42109331E+01
------------------------------------------------------------------------------------------------
  Sum                            8.71481119E+03  1.41169292E+03  6.64313049E-12  4.58000001E+02
```

critic2 took 32.5 s, reading the grids included, with 16 threads (AMD EPYC).

The basins hold 458.000 of the cell's 458 valence electrons, and fill 1291.40 of its 1291.40 Å³. An atom's charge is the valence count that the calculation gives it, less the electrons N in its basin. Its radius is that of a sphere of the basin's volume.

| Site | Atoms | Fractional position | Valence | N | Charge (e) | Volume (Å³) | Radius (Å) |
| --- | --- | --- | --- | --- | --- | --- | --- |
| K1 | 1 | 0.590 0.193 0.872 | 9 | 8.134 | +0.866 | 21.33 | 1.72 |
| K2 | 1 | 0.511 0.777 0.776 | 9 | 8.115 | +0.885 | 22.31 | 1.75 |
| Tl1 | 1 | 0.950 0.023 0.641 | 15 | 14.213 | +0.787 | 32.92 | 1.99 |
| Tl2 | 1 | 0.589 0.041 0.306 | 15 | 14.211 | +0.789 | 29.62 | 1.92 |
| Ag1 | 1 | 0.834 0.545 0.647 | 19 | 18.355 | +0.645 | 20.29 | 1.69 |
| Ag2 | 1 | 0.438 0.755 0.085 | 19 | 18.381 | +0.619 | 23.02 | 1.76 |
| Sn1 | 1 | 0.205 0.126 0.956 | 14 | 12.575 | +1.425 | 21.13 | 1.72 |
| Sn2 | 1 | 0.101 0.402 0.482 | 14 | 12.463 | +1.537 | 18.75 | 1.65 |
| Sn3 | 1 | 0.014 0.887 0.288 | 14 | 12.435 | +1.565 | 19.32 | 1.66 |
| Sn4 | 1 | 0.419 0.700 0.436 | 14 | 12.472 | +1.528 | 18.77 | 1.65 |
| Sn5 | 1 | 0.237 0.405 0.109 | 14 | 12.587 | +1.413 | 21.76 | 1.73 |
| Sn6 | 1 | 0.157 0.573 0.784 | 14 | 12.541 | +1.459 | 20.53 | 1.70 |
| Sn7 | 1 | 0.836 0.396 0.000 | 14 | 12.536 | +1.464 | 21.82 | 1.73 |
| Sn8 | 1 | 0.877 0.806 0.965 | 14 | 12.696 | +1.304 | 24.92 | 1.81 |
| Sn9 | 1 | 0.558 0.280 0.512 | 14 | 12.482 | +1.518 | 21.22 | 1.72 |
| Au1 | 1 | 0.088 0.377 0.949 | 19 | 19.543 | -0.543 | 30.83 | 1.95 |
| Au2 | 1 | 0.347 0.458 0.470 | 19 | 19.352 | -0.352 | 30.05 | 1.93 |
| Au3 | 1 | 0.180 0.670 0.357 | 19 | 19.201 | -0.201 | 26.87 | 1.86 |
| Cl1 | 1 | 0.400 0.109 0.071 | 7 | 7.673 | -0.673 | 31.89 | 1.97 |
| Cl2 | 1 | 0.192 0.885 0.045 | 7 | 7.592 | -0.592 | 28.83 | 1.90 |
| Cl3 | 1 | 0.340 0.086 0.802 | 7 | 7.655 | -0.655 | 36.97 | 2.07 |
| Cl4 | 1 | 0.379 0.513 0.715 | 7 | 7.648 | -0.648 | 34.06 | 2.01 |
| Cl5 | 1 | 0.045 0.317 0.676 | 7 | 7.615 | -0.615 | 30.05 | 1.93 |
| Cl6 | 1 | 0.067 0.217 0.424 | 7 | 7.575 | -0.575 | 34.26 | 2.01 |
| Cl7 | 1 | 0.885 0.538 0.432 | 7 | 7.561 | -0.561 | 31.79 | 1.97 |
| Cl8 | 1 | 0.869 0.938 0.429 | 7 | 7.606 | -0.606 | 30.91 | 1.95 |
| Cl9 | 1 | 0.832 0.884 0.176 | 7 | 7.607 | -0.607 | 30.78 | 1.94 |
| Cl10 | 1 | 0.609 0.707 0.546 | 7 | 7.606 | -0.606 | 30.61 | 1.94 |
| Cl11 | 1 | 0.319 0.920 0.441 | 7 | 7.586 | -0.586 | 36.77 | 2.06 |
| Cl12 | 1 | 0.542 0.756 0.264 | 7 | 7.583 | -0.583 | 31.85 | 1.97 |
| Cl13 | 1 | 0.705 0.288 0.362 | 7 | 7.573 | -0.573 | 34.41 | 2.02 |
| Cl14 | 1 | 0.370 0.304 0.274 | 7 | 7.606 | -0.606 | 32.14 | 1.97 |
| Cl15 | 1 | 0.401 0.556 0.015 | 7 | 7.626 | -0.626 | 32.49 | 1.98 |
| Cl16 | 1 | 0.191 0.793 0.791 | 7 | 7.633 | -0.633 | 33.85 | 2.01 |
| Cl17 | 1 | 0.102 0.566 0.189 | 7 | 7.613 | -0.613 | 31.67 | 1.96 |
| Cl18 | 1 | 0.058 0.665 0.602 | 7 | 7.594 | -0.594 | 27.08 | 1.86 |
| Cl19 | 1 | 0.056 0.111 0.199 | 7 | 7.606 | -0.606 | 32.67 | 1.98 |
| Cl20 | 1 | 0.700 0.228 0.085 | 7 | 7.612 | -0.612 | 31.84 | 1.97 |
| Cl21 | 1 | 0.695 0.475 0.831 | 7 | 7.627 | -0.627 | 29.41 | 1.91 |
| Cl22 | 1 | 0.739 0.551 0.096 | 7 | 7.593 | -0.593 | 34.08 | 2.01 |
| Cl23 | 1 | 0.621 0.880 0.962 | 7 | 7.665 | -0.665 | 29.36 | 1.91 |
| Cl24 | 1 | 0.832 0.768 0.776 | 7 | 7.712 | -0.712 | 30.47 | 1.94 |
| Cl25 | 1 | 0.898 0.057 0.877 | 7 | 7.693 | -0.693 | 32.55 | 1.98 |
| Cl26 | 1 | 0.573 0.039 0.576 | 7 | 7.622 | -0.622 | 34.74 | 2.02 |
| Cl27 | 1 | 0.717 0.290 0.642 | 7 | 7.626 | -0.626 | 30.41 | 1.94 |

For an error bar the charges were found again in r²SCAN with lighter settings: 500 eV, a 1×1×1 mesh, a grid of 120×128×160 points and no rVV10.

```
* Integrated atomic properties
# Integrable properties 1 to 4
# Id   cp   ncp   Name  Z   mult     Volume            Pop             Lap          electrons
  1    1    1      Cl   17  --   2.15081357E+02  1.78434877E+01  3.14569570E-01  7.67365996E+00
  2    2    2      Cl   17  --   1.94347143E+02  1.81324014E+01 -5.82582204E-01  7.58986080E+00
  3    3    3      Cl   17  --   2.49414668E+02  1.86004249E+01  3.51091851E-01  7.65467745E+00
  4    4    4      Cl   17  --   2.29829089E+02  1.68445905E+01  2.55542050E+00  7.64778028E+00
  5    5    5      Cl   17  --   2.02778153E+02  1.69725488E+01  1.15957712E+00  7.61273962E+00
  6    6    6      Cl   17  --   2.30966093E+02  1.81066196E+01 -1.34229150E+00  7.57513417E+00
  7    7    7      Cl   17  --   2.14474420E+02  1.84455480E+01  8.28238562E-01  7.56335970E+00
  8    8    8      Cl   17  --   2.08654849E+02  1.72240013E+01 -1.14671772E+00  7.60601344E+00
  9    9    9      Cl   17  --   2.07803637E+02  1.97095145E+01 -1.81534874E-01  7.60777590E+00
  10   10   10     Cl   17  --   2.06446582E+02  1.71724442E+01 -7.19571365E-01  7.60366399E+00
  11   11   11     Cl   17  --   2.48047239E+02  1.70100782E+01  2.34190645E-01  7.58671892E+00
  12   12   12     Cl   17  --   2.15286377E+02  1.84077381E+01 -3.59636843E+00  7.58314732E+00
  13   13   13     Cl   17  --   2.32315512E+02  1.72982865E+01  2.64387691E+00  7.57039326E+00
  14   14   14     Cl   17  --   2.16881932E+02  1.74318575E+01  8.42691418E-02  7.60215588E+00
  15   15   15     Cl   17  --   2.19203777E+02  1.73888452E+01  5.01952932E-01  7.62677125E+00
  16   16   16     Cl   17  --   2.28259028E+02  1.71519036E+01  1.07000722E+00  7.63241633E+00
  17   17   17     Cl   17  --   2.13804730E+02  1.70764426E+01 -1.88592186E-01  7.61445030E+00
  18   18   18     Cl   17  --   1.82789871E+02  1.76756241E+01 -4.75237080E-01  7.59084084E+00
  19   19   19     Cl   17  --   2.20613311E+02  1.78569768E+01  1.35340817E-01  7.60477380E+00
  20   20   20     Cl   17  --   2.14813902E+02  1.77817120E+01 -8.01230944E-01  7.61271311E+00
  21   21   21     Cl   17  --   1.98531484E+02  1.75402401E+01  3.39271042E-01  7.62827085E+00
  22   22   22     Cl   17  --   2.29907263E+02  1.68241072E+01 -6.58594605E-01  7.59342505E+00
  23   23   23     Cl   17  --   1.98005800E+02  1.70241720E+01  2.82475714E-01  7.66410810E+00
  24   24   24     Cl   17  --   2.05723049E+02  1.77839567E+01 -8.67428354E-01  7.71467297E+00
  25   25   25     Cl   17  --   2.19667192E+02  1.75663959E+01  1.27201915E+00  7.69402596E+00
  26   26   26     Cl   17  --   2.34459007E+02  1.83902874E+01  4.66154552E+00  7.61953061E+00
  27   27   27     Cl   17  --   2.05189144E+02  1.83763632E+01  1.28835162E+00  7.62407460E+00
  28   28   28     K    19  --   1.44058239E+02  1.73423945E+01 -4.67983234E-01  8.13304849E+00
  29   29   29     K    19  --   1.50679371E+02  1.73905272E+01  2.68771813E-01  8.11234464E+00
  30   30   30     Ag   47  --   1.36873285E+02  4.49734286E+01 -7.91394093E-02  1.83541670E+01
  31   31   31     Ag   47  --   1.55175291E+02  4.36338396E+01  1.08481959E-01  1.83777579E+01
  32   32   32     Sn   50  --   1.42694120E+02  4.71500917E+01  3.89586847E-02  1.25761772E+01
  33   33   33     Sn   50  --   1.26669245E+02  4.73762433E+01  4.17467948E-02  1.24659900E+01
  34   34   34     Sn   50  --   1.30390904E+02  4.61526666E+01  4.36908328E-01  1.24367204E+01
  35   35   35     Sn   50  --   1.26644647E+02  4.59517649E+01 -1.61965303E-01  1.24760575E+01
  36   36   36     Sn   50  --   1.46951175E+02  4.58782226E+01  1.49490033E-01  1.25892369E+01
  37   37   37     Sn   50  --   1.38469154E+02  4.68801530E+01 -1.33693747E+00  1.25407353E+01
  38   38   38     Sn   50  --   1.47345745E+02  4.75023227E+01 -4.30616447E-01  1.25440492E+01
  39   39   39     Sn   50  --   1.68222757E+02  4.66123321E+01  4.52969496E-01  1.26973175E+01
  40   40   40     Sn   50  --   1.43092027E+02  6.11259519E+01 -2.61458482E+00  1.24839791E+01
  41   41   41     Au   79  --   2.08092495E+02  7.44702828E+01 -2.49560156E+00  1.95435749E+01
  42   42   42     Au   79  --   2.02328662E+02  7.26398741E+01 -1.13349744E+00  1.93492545E+01
  43   43   43     Au   79  --   1.81432252E+02  7.34865966E+01  3.12011905E-01  1.92032048E+01
  44   44   44     Tl   81  --   2.22428131E+02  7.63752106E+01  5.97515030E-01  1.42125949E+01
  45   45   45     Tl   81  --   1.99969080E+02  8.29752351E+01 -8.48577437E-01  1.42066357E+01
------------------------------------------------------------------------------------------------
  Sum                            8.71481119E+03  1.41555371E+03 -3.00018899E-11  4.58000000E+02
```

critic2 took 10.2 s, reading the grids included, with 16 threads (AMD EPYC).

Then they were found with those settings in the hybrid HSE06.

```
       N       E                     dE             d eps       ncg     rms          rms(c)
DAV:   1    -0.169714037631E+03   -0.16971E+03   -0.94463E+00   848   0.158E+01    0.709E+00
DAV:   2    -0.169909517353E+03   -0.19548E+00   -0.15328E+00  1024   0.708E+00    0.621E+00
DAV:   3    -0.169928430999E+03   -0.18914E-01   -0.10970E-01   928   0.221E+00    0.484E+00
DAV:   4    -0.169933163170E+03   -0.47322E-02   -0.23079E-02   768   0.114E+00    0.359E+00
DAV:   5    -0.169935678013E+03   -0.25148E-02   -0.51737E-03   448   0.708E-01    0.265E+00
DAV:   6    -0.169937103030E+03   -0.14250E-02   -0.23990E-03   352   0.592E-01    0.197E+00
DAV:   7    -0.169938041671E+03   -0.93864E-03   -0.26582E-03   384   0.599E-01    0.149E+00
DAV:   8    -0.169938713706E+03   -0.67203E-03   -0.26051E-03   384   0.558E-01    0.114E+00
DAV:   9    -0.169939175957E+03   -0.46225E-03   -0.16476E-03   352   0.560E-01    0.874E-01
DAV:  10    -0.169939518184E+03   -0.34223E-03   -0.16162E-03   352   0.478E-01    0.681E-01
DAV:  11    -0.169939773589E+03   -0.25540E-03   -0.13660E-03   352   0.517E-01    0.525E-01
DAV:  12    -0.169939977406E+03   -0.20382E-03   -0.12729E-03   304   0.428E-01    0.418E-01
DAV:  13    -0.169940134762E+03   -0.15736E-03   -0.10605E-03   304   0.455E-01    0.327E-01
DAV:  14    -0.169940262114E+03   -0.12735E-03   -0.93927E-04   304   0.379E-01
   1 F= -.16994026E+03 E0= -.16994026E+03  d E =-.318315E-26
```

```
* Integrated atomic properties
# Integrable properties 1 to 4
# Id   cp   ncp   Name  Z   mult     Volume            Pop             Lap          electrons
  1    1    1      Cl   17  --   2.15412499E+02  1.78513747E+01  2.92479385E-01  7.68140823E+00
  2    2    2      Cl   17  --   1.94671432E+02  1.81381202E+01 -5.97124164E-01  7.59568166E+00
  3    3    3      Cl   17  --   2.49826915E+02  1.86057606E+01  3.14190593E-01  7.66063570E+00
  4    4    4      Cl   17  --   2.30158326E+02  1.68513084E+01  2.45372917E+00  7.65515638E+00
  5    5    5      Cl   17  --   2.03047851E+02  1.69799121E+01  1.12707470E+00  7.62024758E+00
  6    6    6      Cl   17  --   2.31163576E+02  1.81121758E+01 -1.26750503E+00  7.58098455E+00
  7    7    7      Cl   17  --   2.14793514E+02  1.84507864E+01  7.96812336E-01  7.56870055E+00
  8    8    8      Cl   17  --   2.08950753E+02  1.72328957E+01 -1.19955859E+00  7.61485785E+00
  9    9    9      Cl   17  --   2.08001769E+02  1.97174542E+01 -4.19169031E-02  7.61572190E+00
  10   10   10     Cl   17  --   2.06550717E+02  1.71756487E+01 -7.08098569E-01  7.60750700E+00
  11   11   11     Cl   17  --   2.48587845E+02  1.70165948E+01  2.00196768E-01  7.59414193E+00
  12   12   12     Cl   17  --   2.15639960E+02  1.84125335E+01 -2.81394138E+00  7.58827658E+00
  13   13   13     Cl   17  --   2.32666319E+02  1.73052651E+01  2.51924963E+00  7.57743919E+00
  14   14   14     Cl   17  --   2.17367771E+02  1.74402240E+01  1.42132623E-01  7.61129569E+00
  15   15   15     Cl   17  --   2.19406646E+02  1.73928073E+01  4.40830021E-01  7.63090250E+00
  16   16   16     Cl   17  --   2.28494596E+02  1.71579871E+01  1.30637389E+00  7.63904196E+00
  17   17   17     Cl   17  --   2.14220493E+02  1.70852194E+01 -1.76293765E-01  7.62369200E+00
  18   18   18     Cl   17  --   1.83029825E+02  1.76822150E+01 -4.90315592E-01  7.59761226E+00
  19   19   19     Cl   17  --   2.20909649E+02  1.78643550E+01  8.80609997E-02  7.61208165E+00
  20   20   20     Cl   17  --   2.14909293E+02  1.77863278E+01 -8.21899509E-01  7.61744925E+00
  21   21   21     Cl   17  --   1.98595486E+02  1.75441972E+01  3.48964955E-01  7.63241253E+00
  22   22   22     Cl   17  --   2.30399368E+02  1.68322297E+01 -6.82931697E-01  7.60127698E+00
  23   23   23     Cl   17  --   1.98056255E+02  1.70282921E+01  3.12918742E-01  7.66787447E+00
  24   24   24     Cl   17  --   2.06149861E+02  1.77942795E+01 -8.11198158E-01  7.72496716E+00
  25   25   25     Cl   17  --   2.20089540E+02  1.75767091E+01  1.25208184E+00  7.70415004E+00
  26   26   26     Cl   17  --   2.34677295E+02  1.83967731E+01  3.98628201E+00  7.62643017E+00
  27   27   27     Cl   17  --   2.05364656E+02  1.83816381E+01  1.27703969E+00  7.62990785E+00
  28   28   28     K    19  --   1.44359276E+02  1.73421538E+01 -4.28331303E-01  8.13230265E+00
  29   29   29     K    19  --   1.51070324E+02  1.73903046E+01  2.31312034E-01  8.11165940E+00
  30   30   30     Ag   47  --   1.36107366E+02  4.49722712E+01 -1.04788262E-01  1.83522926E+01
  31   31   31     Ag   47  --   1.54293342E+02  4.36365175E+01  1.89412657E-01  1.83799965E+01
  32   32   32     Sn   50  --   1.42341117E+02  4.71388131E+01  7.03020710E-02  1.25651797E+01
  33   33   33     Sn   50  --   1.26345308E+02  4.73679862E+01  3.69889489E-02  1.24586091E+01
  34   34   34     Sn   50  --   1.30276648E+02  4.61492504E+01  5.01569666E-01  1.24340623E+01
  35   35   35     Sn   50  --   1.26398313E+02  4.59429282E+01 -1.08219349E-01  1.24680219E+01
  36   36   36     Sn   50  --   1.46467107E+02  4.58658061E+01  1.57982568E-01  1.25773078E+01
  37   37   37     Sn   50  --   1.38315603E+02  4.68719206E+01 -1.53846112E+00  1.25329813E+01
  38   38   38     Sn   50  --   1.46830182E+02  4.74923322E+01 -4.56963802E-01  1.25341080E+01
  39   39   39     Sn   50  --   1.67498168E+02  4.65903676E+01  2.96047888E-01  1.26755047E+01
  40   40   40     Sn   50  --   1.42841986E+02  6.11217883E+01 -2.76387848E+00  1.24804828E+01
  41   41   41     Au   79  --   2.07464365E+02  7.44569793E+01 -2.24325329E+00  1.95263559E+01
  42   42   42     Au   79  --   2.01527560E+02  7.26272206E+01 -1.12276584E+00  1.93339329E+01
  43   43   43     Au   79  --   1.80485480E+02  7.34652763E+01  2.73514000E-01  1.91783367E+01
  44   44   44     Tl   81  --   2.21811715E+02  7.63545038E+01  4.24304058E-01  1.41929044E+01
  45   45   45     Tl   81  --   1.99235117E+02  8.29538057E+01 -6.62406430E-01  1.41861080E+01
------------------------------------------------------------------------------------------------
  Sum                            8.71481119E+03  1.41555331E+03 -1.65579772E-11  4.58000000E+02
```

The error bar is the root of the sum of the squares of the two changes in each element's mean. It covers the settings and the choice between these two functionals, and not the choice of how to divide space.

| Element | First run (e) | Lighter settings (e) | HSE06 (e) | ± |
| --- | --- | --- | --- | --- |
| K | +0.875 | +0.877 | +0.878 | 0.002 |
| Tl | +0.788 | +0.790 | +0.811 | 0.020 |
| Ag | +0.632 | +0.634 | +0.634 | 0.002 |
| Sn | +1.468 | +1.466 | +1.475 | 0.010 |
| Au | -0.365 | -0.365 | -0.346 | 0.019 |
| Cl | -0.619 | -0.618 | -0.625 | 0.007 |

Hirshfeld's rule divides space otherwise. It shares the density at each point among the atoms in proportion to their free, neutral densities, and usually gives smaller charges. Here it was applied to the smooth valence density of the first run.

```
* Integrated atomic properties
# Integrable properties 1 to 4
# Id   cp   ncp   Name  Z   mult     Volume            Pop             Lap          electrons
  1    1    1      Cl   17  --   1.68902311E+02  1.71535738E+01 -9.84881437E-01  7.19814973E+00
  2    2    2      Cl   17  --   1.59273631E+02  1.68127235E+01 -8.40914263E-01  7.14560465E+00
  3    3    3      Cl   17  --   1.91074985E+02  1.80892040E+01 -9.52569018E-01  7.19399696E+00
  4    4    4      Cl   17  --   1.75782589E+02  1.76477897E+01 -9.93405287E-01  7.17125649E+00
  5    5    5      Cl   17  --   1.64103207E+02  1.69012805E+01 -8.88589556E-01  7.16436565E+00
  6    6    6      Cl   17  --   1.88210336E+02  1.71195872E+01 -7.46103874E-01  7.16334208E+00
  7    7    7      Cl   17  --   1.83742648E+02  1.87119462E+01 -7.29772612E-01  7.15446609E+00
  8    8    8      Cl   17  --   1.70113629E+02  1.68554912E+01 -8.57457904E-01  7.16539761E+00
  9    9    9      Cl   17  --   1.68783513E+02  1.70869158E+01 -9.19375784E-01  7.14496370E+00
  10   10   10     Cl   17  --   1.66623751E+02  1.72321176E+01 -8.57838701E-01  7.16000186E+00
  11   11   11     Cl   17  --   1.98477573E+02  1.74459674E+01 -8.12877324E-01  7.16114102E+00
  12   12   12     Cl   17  --   1.74016051E+02  1.70364505E+01 -7.69546540E-01  7.14089255E+00
  13   13   13     Cl   17  --   1.95669904E+02  1.68215552E+01 -7.22797577E-01  7.16453279E+00
  14   14   14     Cl   17  --   1.75380538E+02  1.66533858E+01 -8.63574675E-01  7.17644785E+00
  15   15   15     Cl   17  --   1.71680579E+02  1.79464689E+01 -8.83102121E-01  7.16489478E+00
  16   16   16     Cl   17  --   1.78813260E+02  1.74682245E+01 -9.37754567E-01  7.16896381E+00
  17   17   17     Cl   17  --   1.72684583E+02  1.68557945E+01 -8.44880887E-01  7.18524848E+00
  18   18   18     Cl   17  --   1.51781882E+02  1.67779899E+01 -8.36372784E-01  7.14578863E+00
  19   19   19     Cl   17  --   1.77468272E+02  1.70114871E+01 -8.75064717E-01  7.16425060E+00
  20   20   20     Cl   17  --   1.73176308E+02  1.69422132E+01 -8.81890841E-01  7.16139584E+00
  21   21   21     Cl   17  --   1.58080740E+02  1.69884181E+01 -9.25466873E-01  7.14786808E+00
  22   22   22     Cl   17  --   1.89006885E+02  1.70362757E+01 -8.33429825E-01  7.15526805E+00
  23   23   23     Cl   17  --   1.56606557E+02  1.71337946E+01 -9.34593156E-01  7.19689852E+00
  24   24   24     Cl   17  --   1.60424870E+02  1.75856962E+01 -1.04426251E+00  7.23456360E+00
  25   25   25     Cl   17  --   1.70966748E+02  1.72423968E+01 -1.01453777E+00  7.22462574E+00
  26   26   26     Cl   17  --   1.80796081E+02  1.70332753E+01 -9.28017567E-01  7.15502022E+00
  27   27   27     Cl   17  --   1.61978734E+02  1.66783683E+01 -9.20096508E-01  7.15153872E+00
  28   28   28     K    19  --   2.52322721E+02  1.82433167E+01  1.84861751E+00  8.84365028E+00
  29   29   29     K    19  --   2.65694730E+02  1.86327119E+01  1.92124196E+00  8.82386601E+00
  30   30   30     Ag   47  --   1.73523413E+02  4.56018905E+01  6.35555203E-01  1.87664571E+01
  31   31   31     Ag   47  --   1.94730153E+02  4.50837851E+01  5.16106743E-01  1.87662033E+01
  32   32   32     Sn   50  --   2.25353789E+02  4.79418395E+01  2.17290359E+00  1.36654710E+01
  33   33   33     Sn   50  --   2.16505248E+02  4.80905786E+01  2.41219706E+00  1.36731923E+01
  34   34   34     Sn   50  --   2.25701640E+02  5.07834569E+01  2.35757579E+00  1.36470420E+01
  35   35   35     Sn   50  --   2.17113737E+02  5.10657276E+01  2.37447577E+00  1.36681167E+01
  36   36   36     Sn   50  --   2.37800660E+02  4.80677010E+01  2.13506782E+00  1.36635399E+01
  37   37   37     Sn   50  --   2.20065716E+02  4.77044583E+01  2.15439986E+00  1.36696433E+01
  38   38   38     Sn   50  --   2.39235710E+02  4.79077809E+01  2.11899902E+00  1.36475745E+01
  39   39   39     Sn   50  --   2.46332009E+02  4.78989235E+01  2.00540316E+00  1.36514003E+01
  40   40   40     Sn   50  --   2.41293748E+02  4.89033631E+01  2.15874685E+00  1.36515917E+01
  41   41   41     Au   79  --   1.68964968E+02  7.45773337E+01 -1.57741234E+00  1.89904271E+01
  42   42   42     Au   79  --   1.75569231E+02  7.96771036E+01 -1.15120264E+00  1.89512508E+01
  43   43   43     Au   79  --   1.68745328E+02  7.72997199E+01 -8.71713155E-01  1.89428459E+01
  44   44   44     Tl   81  --   2.94269826E+02  7.58080143E+01  1.25068221E+00  1.46983401E+01
  45   45   45     Tl   81  --   2.67968399E+02  7.41368242E+01  1.33753027E+00  1.47185043E+01
------------------------------------------------------------------------------------------------
  Sum                            8.71481119E+03  1.41169292E+03 -9.15970633E-10  4.58000001E+02
```

critic2 took 39.5 s, reading the grids included, with 16 threads (AMD EPYC).

| Element | Valence | Mean N | Hirshfeld charge (e) | Bader charge (e) |
| --- | --- | --- | --- | --- |
| K | 9 | 8.834 | +0.166 | +0.875 |
| Tl | 15 | 14.708 | +0.292 | +0.788 |
| Ag | 19 | 18.766 | +0.234 | +0.632 |
| Sn | 14 | 13.660 | +0.340 | +1.468 |
| Au | 19 | 18.961 | +0.039 | -0.365 |
| Cl | 7 | 7.169 | -0.169 | -0.619 |

The nominal charges are oxidation states that were assumed with the composition, and not calculated, so they need not be this structure's. Against them the mean Bader charges are K +0.88 for +1 (88%), Tl +0.79 for +1 (79%), Ag +0.63 for +1 (63%), Sn +1.47 for +2 (73%), Au -0.37 for +1 (the opposite sign) and Cl -0.62 for -1 (62%).

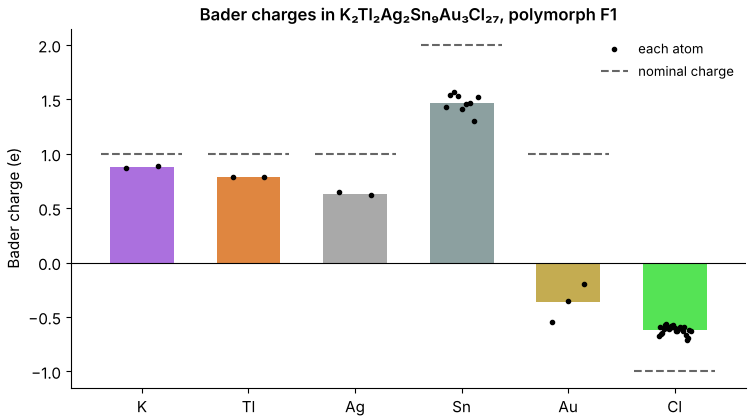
Ordering F1-6 (P1). The Bader charge of each atom (dots) and each element's mean (bars), with the assumed nominal charges (dashed).

Neighbours are pairs with no third atom in the sphere that they span, and within 1.2 times either atom's nearest distance, with each distance scaled by the two covalent radii. A contact with under a fifth of the density of the densest one between the same elements is left out, as is one whose line dips twice. Along each pair's straight line the density of all electrons was interpolated, and its least value found. That lies close to the bond critical point of an unbent bond. It is low where closed shells touch, and higher where electrons are shared. Its place divides the distance into two radii.

| Pair | Distance (Å) | In the cell | Least density (e/Å³) | First radius (Å) | Second radius (Å) |
| --- | --- | --- | --- | --- | --- |
| Sn2–Cl6 | 2.364 | 1 | 0.577 | 1.11 | 1.25 |
| Sn9–Cl13 | 2.364 | 1 | 0.577 | 1.11 | 1.25 |
| Sn3–Cl19 | 2.379 | 1 | 0.558 | 1.12 | 1.26 |
| Sn7–Cl22 | 2.392 | 1 | 0.544 | 1.12 | 1.27 |
| Sn4–Cl11 | 2.395 | 1 | 0.545 | 1.13 | 1.27 |
| Sn7–Cl20 | 2.397 | 1 | 0.536 | 1.13 | 1.27 |
| Sn9–Cl26 | 2.404 | 1 | 0.528 | 1.13 | 1.27 |
| Sn3–Cl9 | 2.407 | 1 | 0.525 | 1.13 | 1.28 |
| Sn9–Cl27 | 2.408 | 1 | 0.524 | 1.13 | 1.28 |
| Sn3–Cl8 | 2.409 | 1 | 0.524 | 1.13 | 1.28 |
| Sn2–Cl7 | 2.412 | 1 | 0.527 | 1.13 | 1.28 |
| Sn5–Cl14 | 2.423 | 1 | 0.510 | 1.14 | 1.28 |
| Sn6–Cl18 | 2.426 | 1 | 0.510 | 1.14 | 1.29 |
| Sn6–Cl16 | 2.433 | 1 | 0.504 | 1.14 | 1.29 |
| Sn4–Cl12 | 2.440 | 1 | 0.492 | 1.15 | 1.29 |
| Sn6–Cl4 | 2.444 | 1 | 0.489 | 1.15 | 1.30 |
| Sn2–Cl5 | 2.446 | 1 | 0.490 | 1.15 | 1.30 |
| Sn5–Cl17 | 2.455 | 1 | 0.477 | 1.15 | 1.30 |
| Sn1–Cl3 | 2.460 | 1 | 0.476 | 1.16 | 1.30 |
| Sn4–Cl10 | 2.460 | 1 | 0.476 | 1.16 | 1.30 |
| Sn1–Cl2 | 2.468 | 1 | 0.472 | 1.16 | 1.31 |
| Sn1–Cl1 | 2.485 | 1 | 0.451 | 1.17 | 1.32 |
| Sn7–Cl21 | 2.496 | 1 | 0.440 | 1.17 | 1.32 |
| Sn5–Cl15 | 2.504 | 1 | 0.431 | 1.18 | 1.33 |
| Sn8–Cl25 | 2.582 | 1 | 0.376 | 1.21 | 1.37 |
| Sn8–Cl23 | 2.599 | 1 | 0.361 | 1.22 | 1.38 |
| Sn8–Cl24 | 2.640 | 1 | 0.334 | 1.24 | 1.40 |
| Sn8–Cl9 | 3.041 | 1 | 0.152 | 1.49 | 1.55 |
| Au2–Au3 | 2.644 | 1 | 0.453 | 1.32 | 1.32 |
| Sn3–Au3 | 2.560 | 1 | 0.522 | 1.25 | 1.31 |
| Sn9–Au2 | 2.577 | 1 | 0.508 | 1.26 | 1.31 |
| Sn7–Au1 | 2.614 | 1 | 0.467 | 1.28 | 1.33 |
| Sn6–Au1 | 2.631 | 1 | 0.453 | 1.29 | 1.34 |
| Sn2–Au2 | 2.654 | 1 | 0.442 | 1.30 | 1.35 |
| Sn4–Au2 | 2.675 | 1 | 0.420 | 1.31 | 1.36 |
| Sn1–Au1 | 2.704 | 1 | 0.400 | 1.32 | 1.38 |
| Sn5–Au1 | 2.711 | 1 | 0.395 | 1.33 | 1.38 |
| Sn4–Au3 | 2.785 | 1 | 0.339 | 1.34 | 1.45 |
| Sn2–Au3 | 3.007 | 1 | 0.234 | 1.47 | 1.53 |
| Ag2–Cl12 | 2.577 | 1 | 0.325 | 1.26 | 1.31 |
| Ag2–Cl15 | 2.598 | 1 | 0.315 | 1.27 | 1.32 |
| Ag2–Cl2 | 2.640 | 1 | 0.290 | 1.29 | 1.35 |
| Ag2–Cl23 | 2.650 | 1 | 0.282 | 1.30 | 1.35 |
| Ag1–Cl21 | 2.659 | 1 | 0.277 | 1.30 | 1.36 |
| Ag1–Cl10 | 2.741 | 1 | 0.228 | 1.34 | 1.40 |
| Ag1–Cl18 | 2.742 | 1 | 0.235 | 1.32 | 1.43 |
| Ag1–Cl7 | 2.803 | 1 | 0.210 | 1.35 | 1.46 |
| Ag1–Cl5 | 2.899 | 1 | 0.174 | 1.42 | 1.48 |
| Ag1–Cl27 | 3.123 | 1 | 0.105 | 1.53 | 1.59 |
| Au3–Cl17 | 2.877 | 1 | 0.212 | 1.44 | 1.44 |
| Tl1–Cl24 | 3.114 | 1 | 0.139 | 1.56 | 1.56 |
| Tl1–Cl25 | 3.157 | 1 | 0.128 | 1.58 | 1.58 |
| Tl2–Cl8 | 3.182 | 1 | 0.119 | 1.59 | 1.59 |
| Tl2–Cl20 | 3.190 | 1 | 0.110 | 1.59 | 1.59 |
| Tl2–Cl14 | 3.201 | 1 | 0.113 | 1.60 | 1.60 |
| Tl1–Cl6 | 3.217 | 1 | 0.113 | 1.61 | 1.61 |
| Tl1–Cl8 | 3.274 | 1 | 0.097 | 1.64 | 1.64 |
| Tl2–Cl13 | 3.296 | 1 | 0.098 | 1.65 | 1.65 |
| Tl2–Cl12 | 3.314 | 1 | 0.094 | 1.66 | 1.66 |
| Tl1–Cl16 | 3.359 | 1 | 0.084 | 1.68 | 1.68 |
| Tl1–Cl27 | 3.381 | 1 | 0.081 | 1.69 | 1.69 |
| Tl2–Cl11 | 3.403 | 1 | 0.081 | 1.70 | 1.70 |
| Tl2–Cl9 | 3.410 | 1 | 0.076 | 1.71 | 1.71 |
| Tl2–Cl26 | 3.444 | 1 | 0.073 | 1.72 | 1.72 |
| Tl2–Cl1 | 3.464 | 1 | 0.065 | 1.77 | 1.70 |
| Tl1–Cl5 | 3.549 | 1 | 0.059 | 1.77 | 1.77 |
| K1–Cl23 | 3.106 | 1 | 0.085 | 1.46 | 1.65 |
| K1–Cl27 | 3.112 | 1 | 0.084 | 1.46 | 1.65 |
| K1–Cl1 | 3.127 | 1 | 0.083 | 1.47 | 1.66 |
| K1–Cl20 | 3.132 | 1 | 0.080 | 1.47 | 1.66 |
| K1–Cl3 | 3.204 | 1 | 0.071 | 1.51 | 1.70 |
| K1–Cl21 | 3.205 | 1 | 0.069 | 1.51 | 1.70 |
| K2–Cl23 | 3.215 | 1 | 0.068 | 1.51 | 1.70 |
| K2–Cl16 | 3.231 | 1 | 0.065 | 1.52 | 1.71 |
| K1–Cl25 | 3.234 | 1 | 0.065 | 1.52 | 1.71 |
| K2–Cl24 | 3.257 | 1 | 0.062 | 1.53 | 1.73 |
| K2–Cl26 | 3.275 | 1 | 0.053 | 1.54 | 1.74 |
| K2–Cl21 | 3.309 | 1 | 0.053 | 1.56 | 1.75 |
| K2–Cl10 | 3.320 | 1 | 0.053 | 1.56 | 1.76 |
| K2–Cl15 | 3.497 | 1 | 0.034 | 1.64 | 1.85 |
| K2–Cl3 | 3.538 | 1 | 0.033 | 1.63 | 1.91 |
| K2–Cl4 | 3.568 | 1 | 0.032 | 1.64 | 1.93 |
| Tl2–Sn4 | 4.096 | 1 | 0.039 | 2.01 | 2.09 |
| K2–Ag2 | 3.937 | 1 | 0.021 | 1.81 | 2.13 |

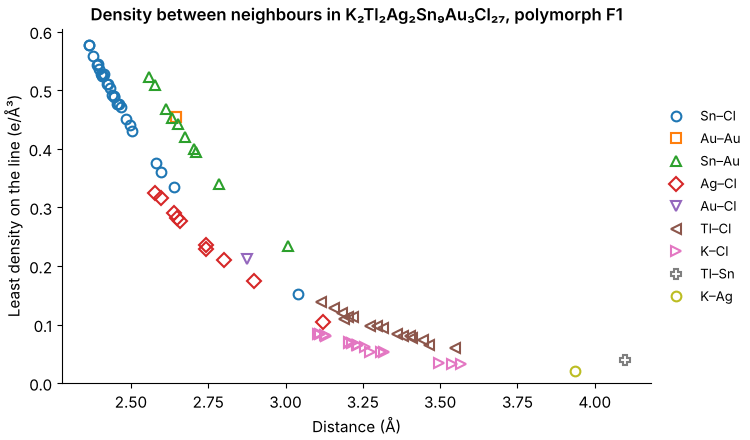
Ordering F1-6 (P1). The least electron density on the straight line between each pair of neighbours, against their distance.

This is the density in e/Å³ along the densest contact of each pair of elements, against the share of the way from the first atom to the second.

| Share | Sn–Cl, 2.36 Å | Au–Au, 2.64 Å | Sn–Au, 2.56 Å | Ag–Cl, 2.58 Å | Au–Cl, 2.88 Å | Tl–Cl, 3.11 Å | K–Cl, 3.11 Å | Tl–Sn, 4.10 Å | K–Ag, 3.94 Å |
| --- | --- | --- | --- | --- | --- | --- | --- | --- | --- |
| 0.15 | 26.7 | 25.3 | 24 | 17.8 | 19.3 | 16.4 | 4.14 | 6.77 | 2.93 |
| 0.20 | 15 | 10.5 | 11.5 | 10.4 | 8.26 | 6.44 | 2.62 | 1.95 | 1.26 |
| 0.25 | 6.52 | 4.8 | 4.47 | 4.87 | 3.58 | 2.47 | 1.33 | 0.668 | 0.462 |
| 0.30 | 2.71 | 2.24 | 1.86 | 2.15 | 1.58 | 1.03 | 0.606 | 0.27 | 0.162 |
| 0.35 | 1.26 | 1.16 | 0.964 | 1 | 0.752 | 0.486 | 0.271 | 0.123 | 0.0601 |
| 0.40 | 0.745 | 0.701 | 0.653 | 0.529 | 0.398 | 0.257 | 0.133 | 0.0648 | 0.0285 |
| 0.45 | 0.589 | 0.509 | 0.544 | 0.355 | 0.253 | 0.163 | 0.0876 | 0.0432 | 0.0215 |
| 0.50 | 0.592 | 0.453 | 0.525 | 0.328 | 0.212 | 0.139 | 0.0926 | 0.0396 | 0.0245 |
| 0.55 | 0.688 | 0.495 | 0.592 | 0.395 | 0.242 | 0.165 | 0.138 | 0.0469 | 0.0353 |
| 0.60 | 0.871 | 0.675 | 0.806 | 0.553 | 0.345 | 0.248 | 0.233 | 0.0652 | 0.0583 |
| 0.65 | 1.14 | 1.13 | 1.33 | 0.82 | 0.548 | 0.415 | 0.412 | 0.101 | 0.112 |
| 0.70 | 1.49 | 2.23 | 2.58 | 1.21 | 0.887 | 0.714 | 0.724 | 0.178 | 0.246 |
| 0.75 | 1.85 | 4.83 | 5.49 | 1.68 | 1.38 | 1.19 | 1.21 | 0.395 | 0.645 |
| 0.80 | 2.44 | 10.6 | 11.8 | 2.17 | 1.91 | 1.77 | 1.81 | 1.25 | 2 |
| 0.85 | 6.88 | 25.4 | 28.6 | 4.63 | 3.08 | 2.55 | 2.59 | 5.47 | 6.75 |

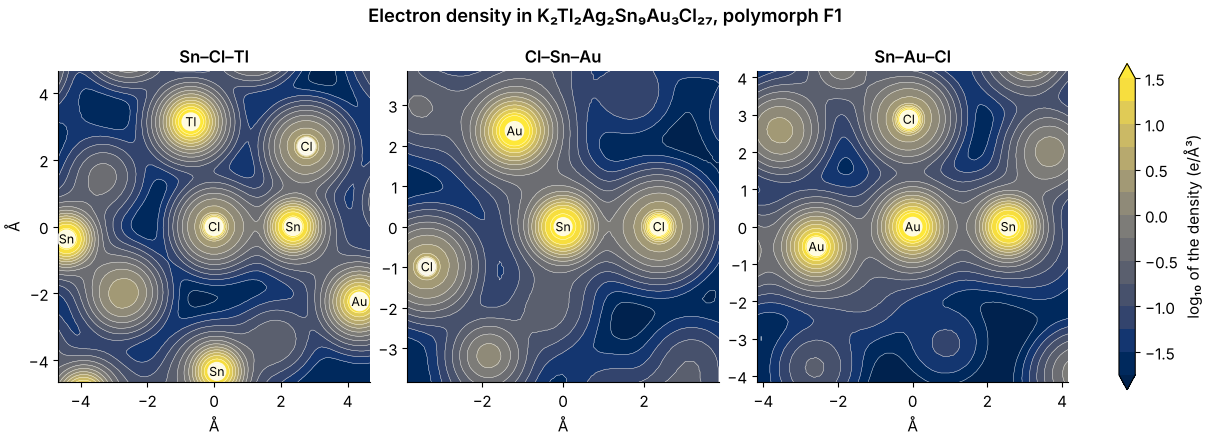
Ordering F1-6 (P1). The density of all electrons in planes through Sn–Cl–Tl, Cl–Sn–Au and Sn–Au–Cl, with contours a quarter of a decade apart. Atoms within 0.35 Å of a plane are labelled.

The electron localisation function, ELF, is near 1 where electrons pair, 0.5 in a uniform gas, and near 0 between closed shells. It was found from the smooth valence orbitals on a grid of 64×64×80 points, so it is only qualitative near a nucleus, and means nothing inside the cores. These are its values along the same lines.

| Share | Sn–Cl | Au–Au | Sn–Au | Ag–Cl | Au–Cl | Tl–Cl | K–Cl | Tl–Sn | K–Ag |
| --- | --- | --- | --- | --- | --- | --- | --- | --- | --- |
| 0.25 | 0.09 | 0.55 | 0.18 | 0.59 | 0.56 | 0.25 | 0.86 | 0.42 | 0.78 |
| 0.30 | 0.18 | 0.45 | 0.33 | 0.47 | 0.46 | 0.38 | 0.78 | 0.37 | 0.47 |
| 0.35 | 0.26 | 0.36 | 0.42 | 0.31 | 0.34 | 0.37 | 0.46 | 0.27 | 0.10 |
| 0.40 | 0.29 | 0.30 | 0.45 | 0.16 | 0.22 | 0.24 | 0.12 | 0.10 | 0.01 |
| 0.45 | 0.33 | 0.30 | 0.45 | 0.11 | 0.13 | 0.12 | 0.03 | 0.03 | 0.01 |
| 0.50 | 0.47 | 0.30 | 0.41 | 0.16 | 0.12 | 0.10 | 0.06 | 0.03 | 0.02 |
| 0.55 | 0.67 | 0.27 | 0.31 | 0.41 | 0.24 | 0.23 | 0.36 | 0.04 | 0.05 |
| 0.60 | 0.79 | 0.26 | 0.28 | 0.69 | 0.55 | 0.56 | 0.71 | 0.06 | 0.08 |
| 0.65 | 0.82 | 0.33 | 0.34 | 0.84 | 0.78 | 0.79 | 0.85 | 0.11 | 0.13 |
| 0.70 | 0.81 | 0.44 | 0.45 | 0.88 | 0.86 | 0.86 | 0.89 | 0.14 | 0.20 |
| 0.75 | 0.76 | 0.55 | 0.56 | 0.86 | 0.87 | 0.89 | 0.90 | 0.22 | 0.32 |

| Pair | Mean ELF where the density is least |
| --- | --- |
| Sn–Cl | 0.33 |
| Au–Au | 0.30 |
| Sn–Au | 0.38 |
| Ag–Cl | 0.11 |
| Au–Cl | 0.12 |
| Tl–Cl | 0.07 |
| K–Cl | 0.02 |
| Tl–Sn | 0.03 |
| K–Ag | 0.01 |

Its maxima above 0.6 that lie over 0.45 Å from every nucleus mark bonding pairs, lone pairs, or the closed outer shell of an anion or a cation. One this close to a heavy atom can lie inside its core. In a void with almost no density the function is unreliable. Those over 0.5 Å beyond the nearest atom's covalent radius aren't listed. This is the highest beside each site.

| Nearest site | ELF | Fractional position | Distance (Å) | Next nearest | Its distance (Å) |
| --- | --- | --- | --- | --- | --- |
| Cl12 | 0.91 | 0.609 0.703 0.275 | 0.80 | Sn4 | 2.76 |
| Cl2 | 0.91 | 0.156 0.859 0.000 | 0.82 | Sn1 | 2.81 |
| Cl7 | 0.91 | 0.844 0.484 0.425 | 0.79 | Sn2 | 2.68 |
| Cl11 | 0.91 | 0.250 0.938 0.412 | 0.78 | Sn4 | 2.74 |
| Cl13 | 0.91 | 0.672 0.344 0.312 | 0.76 | Sn9 | 2.69 |
| Cl9 | 0.91 | 0.812 0.812 0.200 | 0.77 | Sn3 | 2.71 |
| Cl6 | 0.91 | 0.141 0.188 0.412 | 0.79 | Sn2 | 2.63 |
| Cl15 | 0.91 | 0.469 0.500 0.025 | 0.81 | Sn5 | 2.76 |
| Cl18 | 0.91 | 0.016 0.734 0.600 | 0.78 | Sn6 | 2.76 |
| Cl21 | 0.91 | 0.672 0.406 0.838 | 0.78 | K1 | 2.43 |
| Cl10 | 0.91 | 0.641 0.766 0.512 | 0.75 | Sn4 | 2.76 |
| Cl8 | 0.90 | 0.844 0.875 0.462 | 0.75 | Sn3 | 2.75 |
| Cl19 | 0.90 | 0.984 0.156 0.188 | 0.80 | Sn3 | 2.70 |
| Cl3 | 0.90 | 0.297 0.125 0.750 | 0.78 | Sn1 | 2.76 |
| Cl16 | 0.90 | 0.172 0.797 0.850 | 0.78 | Sn6 | 2.76 |
| Cl22 | 0.90 | 0.781 0.531 0.150 | 0.78 | Sn7 | 2.70 |
| Cl5 | 0.90 | 0.109 0.312 0.712 | 0.81 | Sn2 | 2.81 |
| Cl27 | 0.90 | 0.688 0.266 0.700 | 0.78 | K1 | 2.34 |
| Cl23 | 0.90 | 0.609 0.953 0.962 | 0.76 | K1 | 2.42 |
| Cl17 | 0.90 | 0.047 0.609 0.150 | 0.76 | Sn5 | 2.82 |
| Cl14 | 0.90 | 0.328 0.250 0.312 | 0.80 | Sn5 | 2.73 |
| Cl26 | 0.90 | 0.516 0.016 0.612 | 0.76 | K2 | 2.75 |
| Cl20 | 0.90 | 0.625 0.266 0.088 | 0.80 | Sn7 | 2.75 |
| Cl4 | 0.90 | 0.406 0.438 0.750 | 0.80 | Sn6 | 2.79 |
| Cl1 | 0.90 | 0.453 0.125 0.025 | 0.78 | K1 | 2.35 |
| Cl25 | 0.89 | 0.969 0.062 0.900 | 0.81 | Sn1 | 2.77 |
| Cl24 | 0.89 | 0.750 0.781 0.775 | 0.82 | K2 | 2.45 |
| K1 | 0.88 | 0.594 0.156 0.838 | 0.67 | Cl27 | 2.83 |
| K2 | 0.88 | 0.562 0.812 0.762 | 0.68 | Cl24 | 2.71 |
| Sn8 | 0.76 | 0.000 0.703 0.988 | 1.49 | Cl17 | 2.71 |
| Au2 | 0.64 | 0.359 0.500 0.450 | 0.47 | Sn4 | 2.24 |
| Au1 | 0.63 | 0.094 0.422 0.925 | 0.49 | Sn6 | 2.17 |
| Au3 | 0.63 | 0.172 0.719 0.350 | 0.49 | Sn3 | 2.17 |
| Ag2 | 0.63 | 0.391 0.781 0.075 | 0.51 | Cl2 | 2.13 |
| Ag1 | 0.63 | 0.812 0.531 0.688 | 0.54 | Cl21 | 2.13 |

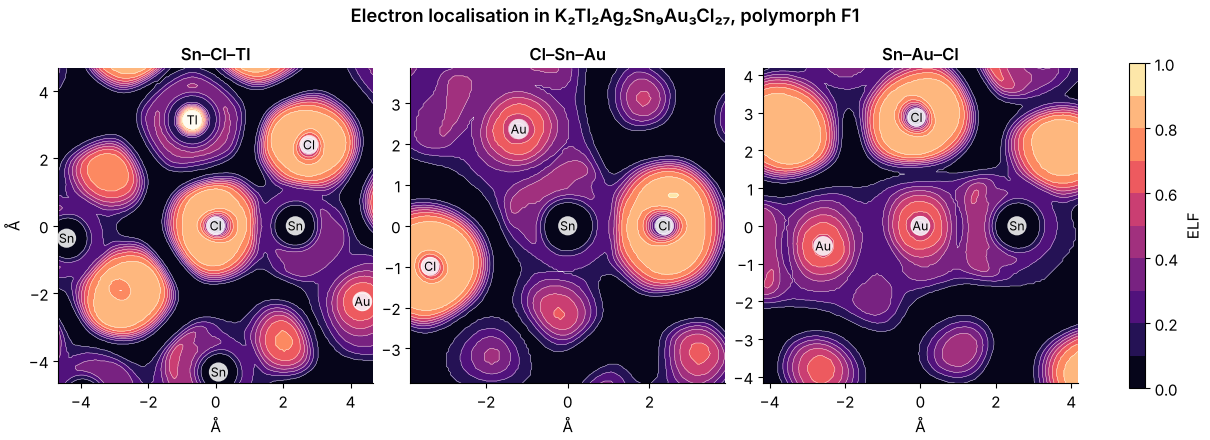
Ordering F1-6 (P1). The electron localisation function of the valence electrons in planes through Sn–Cl–Tl, Cl–Sn–Au and Sn–Au–Cl. Atoms within 0.35 Å of a plane are labelled, and values inside their cores mean nothing. Any specks or ragged edges where the density is low are numerical noise.

VASP averages an electron's electrostatic energy in the smooth density over a small sphere round each nucleus. Between atoms of one element, a lower energy tends to bind the core electrons more tightly. It isn't a core level, which also feels exchange and correlation, and the true shape of the atom's own shells inside its sphere. So calculated core levels can split by more or less. These are VASP's values in eV, with the atoms in order of atomic number.

```
 average (electrostatic) potential at core
       1-151.2497       2-151.7265       3-151.2814       4-151.5932       5-151.6466
       6-151.4051       7-151.5371       8-151.4715       9-151.5653      10-151.7184
      11-151.5506      12-151.8671      13-151.3130      14-151.4540      15-151.5714
      16-151.5736      17-151.4454      18-151.7755      19-151.5186      20-151.4697
      21-151.7765      22-151.4048      23-151.2337      24-150.9753      25-151.0106
      26-151.6273      27-151.7184      28 -83.5326      29 -83.8644      30 -95.9830
      31 -96.0395      32 -84.3500      33 -84.5902      34 -84.4881      35 -84.7471
      36 -84.3563      37 -84.5323      38 -84.4602      39 -83.9033      40 -84.5361
      41 -97.8575      42 -97.9441      43 -97.3417      44 -56.1639      45 -56.1910
```

| Site | Energy at the core (eV) | Below the element's mean (eV) | Madelung potential of the Bader charges (V) | Of the nominal charges (V) |
| --- | --- | --- | --- | --- |
| K1 | -83.533 | -0.17 | -7.12 | -10.17 |
| K2 | -83.864 | +0.17 | -7.60 | -11.29 |
| Tl1 | -56.164 | -0.01 | -6.97 | -11.26 |
| Tl2 | -56.191 | +0.01 | -7.51 | -12.53 |
| Ag1 | -95.983 | -0.03 | -6.33 | -10.35 |
| Ag2 | -96.040 | +0.03 | -6.80 | -10.94 |
| Sn1 | -84.350 | -0.09 | -9.86 | -11.37 |
| Sn2 | -84.590 | +0.15 | -10.87 | -11.19 |
| Sn3 | -84.488 | +0.05 | -11.80 | -14.70 |
| Sn4 | -84.747 | +0.31 | -10.56 | -10.90 |
| Sn5 | -84.356 | -0.08 | -9.44 | -10.16 |
| Sn6 | -84.532 | +0.09 | -9.10 | -9.15 |
| Sn7 | -84.460 | +0.02 | -10.30 | -12.10 |
| Sn8 | -83.903 | -0.54 | -10.02 | -15.68 |
| Sn9 | -84.536 | +0.10 | -11.26 | -14.24 |
| Au1 | -97.858 | +0.14 | +10.50 | +7.76 |
| Au2 | -97.944 | +0.23 | +7.18 | +5.58 |
| Au3 | -97.342 | -0.37 | +4.81 | +3.31 |
| Cl1 | -151.250 | -0.25 | +5.71 | +8.15 |
| Cl2 | -151.726 | +0.23 | +5.63 | +9.54 |
| Cl3 | -151.281 | -0.22 | +5.41 | +7.57 |
| Cl4 | -151.593 | +0.09 | +6.71 | +11.40 |
| Cl5 | -151.647 | +0.15 | +6.27 | +10.68 |
| Cl6 | -151.405 | -0.09 | +4.28 | +6.07 |
| Cl7 | -151.537 | +0.04 | +4.23 | +7.00 |
| Cl8 | -151.471 | -0.03 | +3.98 | +4.06 |
| Cl9 | -151.565 | +0.07 | +4.45 | +5.60 |
| Cl10 | -151.718 | +0.22 | +4.50 | +5.57 |
| Cl11 | -151.551 | +0.05 | +4.92 | +7.27 |
| Cl12 | -151.867 | +0.37 | +4.49 | +7.06 |
| Cl13 | -151.313 | -0.19 | +3.55 | +4.29 |
| Cl14 | -151.454 | -0.05 | +5.18 | +9.30 |
| Cl15 | -151.571 | +0.07 | +5.54 | +8.88 |
| Cl16 | -151.574 | +0.07 | +5.85 | +8.34 |
| Cl17 | -151.445 | -0.05 | +5.95 | +12.26 |
| Cl18 | -151.775 | +0.28 | +6.19 | +11.26 |
| Cl19 | -151.519 | +0.02 | +5.83 | +9.22 |
| Cl20 | -151.470 | -0.03 | +4.41 | +5.44 |
| Cl21 | -151.776 | +0.28 | +5.51 | +7.71 |
| Cl22 | -151.405 | -0.09 | +4.38 | +6.65 |
| Cl23 | -151.234 | -0.27 | +4.29 | +4.81 |
| Cl24 | -150.975 | -0.52 | +5.68 | +7.11 |
| Cl25 | -151.011 | -0.49 | +5.29 | +6.88 |
| Cl26 | -151.627 | +0.13 | +4.46 | +4.54 |
| Cl27 | -151.718 | +0.22 | +5.26 | +6.51 |

The Madelung potentials are Ewald sums over point charges at the other nuclei. A higher one binds electrons more tightly, but it leaves out the atom's own charge and the shapes of its neighbours, so it need not follow small shifts. Their energy, E = ½ Σ qV, is -2.94 eV per atom with the Bader charges and -5.24 with the nominal ones.

### Means over the orderings

The weights are scaled to add to one: 0.836 and 0.164. The spread is the weighted standard deviation.

| Element | Bader charge (e) | Spread between orderings (e) | Volume (Å³) |
| --- | --- | --- | --- |
| K | +0.879 | 0.001 | 21.96 |
| Tl | +0.782 | 0.003 | 31.95 |
| Ag | +0.632 | 0.000 | 21.58 |
| Sn | +1.470 | 0.001 | 21.00 |
| Au | -0.367 | 0.001 | 29.50 |
| Cl | -0.619 | 0.000 | 32.35 |

| Pair | Distance (Å) | Least density (e/Å³) | Orderings that have it |
| --- | --- | --- | --- |
| Sn–Cl | 2.450 | 0.490 | F1-1 (P1) and F1-6 (P1) |
| Au–Au | 2.647 | 0.452 | F1-1 (P1) and F1-6 (P1) |
| Sn–Au | 2.692 | 0.419 | F1-1 (P1) and F1-6 (P1) |
| Ag–Cl | 2.728 | 0.249 | F1-1 (P1) and F1-6 (P1) |
| Tl–Cl | 3.347 | 0.091 | F1-1 (P1) and F1-6 (P1) |
| K–Cl | 3.274 | 0.060 | F1-1 (P1) and F1-6 (P1) |
| Tl–Ag | 3.803 | 0.042 | F1-1 (P1) |
| Au–Cl | 2.877 | 0.212 | F1-6 (P1) |
| Tl–Sn | 4.096 | 0.039 | F1-6 (P1) |
| K–Ag | 3.937 | 0.021 | F1-6 (P1) |

## Thermal expansion and heat capacity of polymorph F1

The phonons here are calculated in the learned interatomic potential that was used for the structure search.

A harmonic crystal doesn't expand. A real one does because its frequencies change with strain, so that straining it can lower the phonons' free energy at the cost of some elastic energy. Two routes are taken. The first expands to first order about the static structure, which gives every direction. The second finds the least of the free energy over several volumes, which also gives the bulk modulus against temperature, but it keeps the static shape of the cell at each volume. Neither includes the change of frequency that the phonons' own amplitudes bring.

Polymorph F1 is an ensemble of orderings, and the values are those of ordering F1-1 (P1, 45 atoms) alone. It stands for 82% of the weight at 300 K, which is its own and that of any other orderings that weren't calculated and are assigned to it. It is periodic, so disorder among the sites isn't included.

### Ordering F1-1

The ordering (P1, 45 atoms) was taken from DFT and relaxed again in the learned potential, since phonons need a structure at rest in the forces that are used. Its volume went from 28.976 to 28.936 Å³ per atom, a change of −0.1%, and the furthest that an atom moved within the cell was 0.231 Å. The conventional cell is then a = 10.195, b = 10.577 and c = 12.873 Å, with α = 71.7°, β = 89.3° and γ = 81.3°.

The force constants come from moving each of the 45 atoms of the primitive cell by ±0.02 Å along three axes, in a supercell of 1485 atoms whose shortest repeat is 37.3 Å. On a mesh of 8×8×6 wave vectors, which avoids Γ, the frequencies reach 10.94 THz and average 3.98 THz. The lowest is 0.08 THz, so none is imaginary.

The mesh's modes are spread as follows, per atom of the crystal. Each mode is divided among the elements by their shares of its kinetic energy.

| Frequency (THz) | All | Cl | K | Ag | Sn | Au | Tl |
| --- | --- | --- | --- | --- | --- | --- | --- |
| 0.00 to 0.36 | 0.0122 | 0.0035 | 0.0003 | 0.0009 | 0.0037 | 0.0021 | 0.0017 |
| 0.36 to 0.73 | 0.1472 | 0.0385 | 0.0031 | 0.0190 | 0.0308 | 0.0208 | 0.0350 |
| 0.73 to 1.09 | 0.2213 | 0.0598 | 0.0042 | 0.0301 | 0.0474 | 0.0296 | 0.0501 |
| 1.09 to 1.46 | 0.2213 | 0.0851 | 0.0063 | 0.0256 | 0.0576 | 0.0240 | 0.0227 |
| 1.46 to 1.82 | 0.1905 | 0.0861 | 0.0109 | 0.0106 | 0.0574 | 0.0171 | 0.0085 |
| 1.82 to 2.19 | 0.2108 | 0.1056 | 0.0141 | 0.0120 | 0.0572 | 0.0150 | 0.0069 |
| 2.19 to 2.55 | 0.2079 | 0.1227 | 0.0133 | 0.0104 | 0.0442 | 0.0128 | 0.0045 |
| 2.55 to 2.92 | 0.1894 | 0.1226 | 0.0185 | 0.0060 | 0.0286 | 0.0122 | 0.0015 |
| 2.92 to 3.28 | 0.1502 | 0.1094 | 0.0118 | 0.0025 | 0.0172 | 0.0085 | 0.0009 |
| 3.28 to 3.65 | 0.1271 | 0.0873 | 0.0184 | 0.0011 | 0.0123 | 0.0077 | 0.0004 |
| 3.65 to 4.01 | 0.1920 | 0.1467 | 0.0126 | 0.0021 | 0.0217 | 0.0086 | 0.0004 |
| 4.01 to 4.38 | 0.1596 | 0.1220 | 0.0054 | 0.0037 | 0.0189 | 0.0092 | 0.0003 |
| 4.38 to 4.74 | 0.0936 | 0.0684 | 0.0061 | 0.0023 | 0.0119 | 0.0048 | 0.0002 |
| 4.74 to 5.11 | 0.1211 | 0.0875 | 0.0071 | 0.0026 | 0.0182 | 0.0054 | 0.0002 |
| 5.11 to 5.47 | 0.0669 | 0.0451 | 0.0007 | 0.0012 | 0.0164 | 0.0035 | 0.0000 |
| 5.47 to 5.84 | 0.0668 | 0.0399 | 0.0002 | 0.0029 | 0.0179 | 0.0058 | 0.0000 |
| 5.84 to 6.20 | 0.0222 | 0.0049 | 0.0000 | 0.0000 | 0.0059 | 0.0113 | 0.0000 |
| 6.20 to 6.57 | 0.0406 | 0.0341 | 0.0001 | 0.0001 | 0.0063 | 0.0001 | 0.0001 |
| 6.57 to 6.93 | 0.0038 | 0.0031 | 0.0000 | 0.0000 | 0.0007 | 0.0000 | 0.0000 |
| 7.29 to 7.66 | 0.0222 | 0.0183 | 0.0000 | 0.0000 | 0.0039 | 0.0000 | 0.0000 |
| 7.66 to 8.02 | 0.0417 | 0.0328 | 0.0000 | 0.0000 | 0.0087 | 0.0001 | 0.0000 |
| 8.02 to 8.39 | 0.0451 | 0.0358 | 0.0000 | 0.0000 | 0.0092 | 0.0000 | 0.0000 |
| 8.39 to 8.75 | 0.0325 | 0.0251 | 0.0000 | 0.0000 | 0.0073 | 0.0001 | 0.0000 |
| 8.75 to 9.12 | 0.0919 | 0.0711 | 0.0000 | 0.0000 | 0.0205 | 0.0002 | 0.0000 |
| 9.12 to 9.48 | 0.0935 | 0.0714 | 0.0000 | 0.0000 | 0.0218 | 0.0003 | 0.0000 |
| 9.48 to 9.85 | 0.0780 | 0.0599 | 0.0000 | 0.0000 | 0.0179 | 0.0002 | 0.0000 |
| 9.85 to 10.21 | 0.0642 | 0.0486 | 0.0000 | 0.0000 | 0.0154 | 0.0002 | 0.0000 |
| 10.21 to 10.58 | 0.0439 | 0.0328 | 0.0000 | 0.0000 | 0.0108 | 0.0003 | 0.0000 |
| 10.58 to 10.94 | 0.0425 | 0.0320 | 0.0000 | 0.0000 | 0.0104 | 0.0001 | 0.0000 |

#### Heat capacity and entropy

With x = hν/kT, a mode adds k·x²eˣ/(eˣ − 1)² to the heat capacity, k[x/(eˣ − 1) − ln(1 − e⁻ˣ)] to the entropy, and hν/2 + kT ln(1 − e⁻ˣ) to the free energy. These are averaged over the mesh, and given per atom. The mean square frequency is 24.25 THz², which corresponds to a Debye temperature of (h/k)·√(5⟨ν²⟩/3) = 305 K.

| T (K) | Free energy (meV) | Energy (meV) | Entropy (k) | Cv (k) | Cv (J/(g K)) |
| --- | --- | --- | --- | --- | --- |
| 0 | 24.69 | 24.69 | 0.0000 | 0.0000 | 0.0000 |
| 30 | 24.13 | 25.66 | 0.5918 | 0.8936 | 0.1007 |
| 40 | 23.49 | 26.57 | 0.8916 | 1.1961 | 0.1348 |
| 50 | 22.60 | 27.71 | 1.1863 | 1.4466 | 0.1631 |
| 75 | 19.29 | 31.35 | 1.8652 | 1.8980 | 0.2140 |
| 100 | 14.63 | 35.78 | 2.4544 | 2.1929 | 0.2472 |
| 125 | 8.77 | 40.73 | 2.9667 | 2.3940 | 0.2699 |
| 150 | 1.89 | 46.05 | 3.4163 | 2.5342 | 0.2857 |
| 200 | −14.52 | 57.38 | 4.1715 | 2.7062 | 0.3051 |
| 250 | −33.86 | 69.26 | 4.7865 | 2.8006 | 0.3157 |
| 300 | −55.62 | 81.46 | 5.3025 | 2.8568 | 0.3220 |
| 350 | −79.45 | 93.85 | 5.7457 | 2.8925 | 0.3261 |
| 400 | −105.06 | 106.37 | 6.1336 | 2.9166 | 0.3288 |
| 450 | −132.24 | 118.97 | 6.4782 | 2.9334 | 0.3307 |
| 500 | −160.83 | 131.64 | 6.7879 | 2.9457 | 0.3321 |
| 600 | −221.71 | 157.10 | 7.3265 | 2.9619 | 0.3339 |
| 700 | −286.87 | 182.67 | 7.7839 | 2.9718 | 0.3350 |
| 800 | −355.70 | 208.31 | 8.1812 | 2.9783 | 0.3357 |
| 900 | −427.74 | 233.99 | 8.5323 | 2.9828 | 0.3362 |
| 1000 | −502.64 | 259.71 | 8.8467 | 2.9860 | 0.3366 |

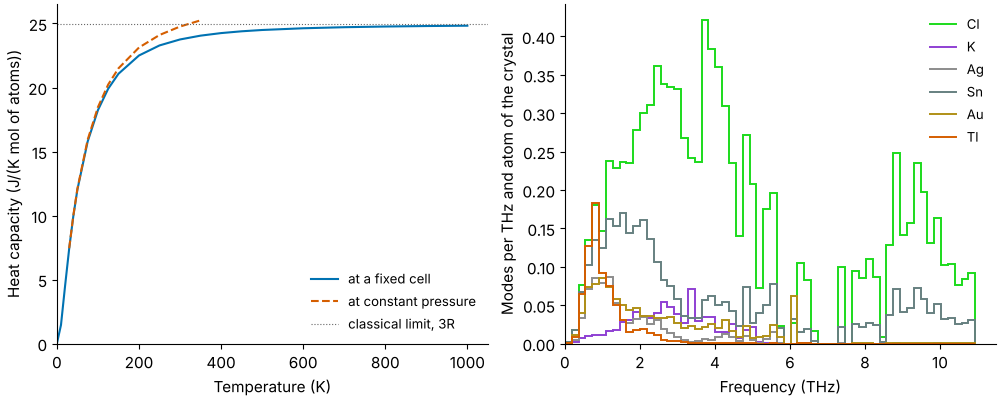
The lattice's heat capacity in ordering F1-1 (left), and the density of the phonons from which it comes, divided among the elements by their shares of each mode's kinetic energy (right). The curve at constant pressure ends before the strain from warming passes 1.7% in the mean or 3% in one direction.

#### Stiffness

The cell was strained by ±0.6% in each of the six Voigt directions, with shears as engineering strains, and its atoms were relaxed each time. x, y and z are the Cartesian axes in which the conventional cell's unit vectors are a = (1.000, 0.000, −0.001), b = (0.151, 0.989, 0.000), c = (0.013, 0.315, 0.949). Stresses are in GPa, and positive in tension.

| Strain | xx | yy | zz | yz | xz | xy | Energy (meV/atom) | Largest shift (Å) |
| --- | --- | --- | --- | --- | --- | --- | --- | --- |
| +xx | 0.134 | 0.071 | 0.053 | −0.017 | 0.007 | 0.008 | 0.073 | 0.031 |
| −xx | −0.142 | −0.076 | −0.056 | 0.018 | −0.008 | −0.009 | 0.079 | 0.031 |
| +yy | 0.071 | 0.122 | 0.064 | −0.014 | 0.007 | 0.010 | 0.067 | 0.036 |
| −yy | −0.075 | −0.129 | −0.067 | 0.015 | −0.008 | −0.010 | 0.072 | 0.035 |
| +zz | 0.053 | 0.064 | 0.120 | −0.004 | 0.003 | 0.005 | 0.066 | 0.039 |
| −zz | −0.056 | −0.068 | −0.126 | 0.005 | −0.003 | −0.005 | 0.070 | 0.040 |
| +yz | −0.017 | −0.015 | −0.005 | 0.035 | 0.001 | 0.006 | 0.019 | 0.026 |
| −yz | 0.017 | 0.014 | 0.004 | −0.034 | −0.001 | −0.006 | 0.021 | 0.025 |
| +xz | 0.007 | 0.007 | 0.003 | 0.001 | 0.026 | −0.011 | 0.017 | 0.025 |
| −xz | −0.008 | −0.008 | −0.003 | 0.000 | −0.026 | 0.010 | 0.017 | 0.025 |
| +xy | 0.008 | 0.009 | 0.005 | 0.006 | −0.011 | 0.051 | 0.030 | 0.020 |
| −xy | −0.010 | −0.011 | −0.006 | −0.006 | 0.010 | −0.051 | 0.030 | 0.020 |

Each column of the stiffness is the difference between two such stresses over 0.012. So C₁₁ = (0.134 − (−0.142))/0.012 = 23.0 GPa. Making the matrix symmetric and giving it the relaxed structure's symmetry changes no entry by more than 0.1 GPa.

| C (GPa) | xx | yy | zz | yz | xz | xy |
| --- | --- | --- | --- | --- | --- | --- |
| xx | 23.0 | 12.2 | 9.1 | −2.9 | 1.2 | 1.5 |
| yy | 12.2 | 20.9 | 10.9 | −2.4 | 1.3 | 1.7 |
| zz | 9.1 | 10.9 | 20.5 | −0.8 | 0.5 | 0.9 |
| yz | −2.9 | −2.4 | −0.8 | 5.7 | 0.1 | 1.0 |
| xz | 1.2 | 1.3 | 0.5 | 0.1 | 4.3 | −1.8 |
| xy | 1.5 | 1.7 | 0.9 | 1.0 | −1.8 | 8.5 |

Its least eigenvalue is 3.1 GPa, so it resists every strain. Its inverse is the compliance S, and one over the sum of S's upper left nine entries is the static bulk modulus under even pressure, 12.8 GPa.

#### Grüneisen parameters

The force constants were calculated again in each of the twelve strained cells. A mode with eigenvector e and angular frequency ω then has γᵢ = −⟨e|∂D/∂εᵢ|e⟩/(2ω²) = −∂ln ω/∂εᵢ, where D is the dynamical matrix, and its volume parameter is the mean of γ along x, y and z. The optical modes at Γ are these. Modes within 0.005 THz share their mean. No separate long-range electric term is added to the phonons, so the splitting of longitudinal from transverse optical modes is missing at Γ and rough near it.

| Mode | THz | Mostly | γ xx | γ yy | γ zz | γ volume |
| --- | --- | --- | --- | --- | --- | --- |
| 4 | 0.53 | Tl 50% | 1.73 | 5.45 | 6.87 | 4.68 |
| 5 | 0.59 | Cl 33% | 0.77 | −0.26 | 1.56 | 0.69 |
| 6 | 0.61 | Cl 28% | 1.07 | 1.73 | 0.59 | 1.13 |
| 7 | 0.71 | Cl 32% | 1.66 | 0.73 | 0.47 | 0.95 |
| 8 | 0.72 | Tl 27% | 1.38 | −2.01 | −0.19 | −0.28 |
| 9 | 0.76 | Cl 29% | 2.47 | 0.75 | 0.74 | 1.32 |
| 10 | 0.81 | Tl 29% | 1.30 | 2.61 | 1.67 | 1.86 |
| 11 | 0.86 | Tl 27% | 0.80 | 0.32 | 1.66 | 0.93 |
| 12 | 0.87 | Cl 36% | 1.23 | 2.03 | 0.99 | 1.42 |
| 13 | 0.90 | Tl 32% | 1.38 | 2.27 | 1.95 | 1.87 |
| 14 | 0.94 | Sn 34% | 1.83 | 1.89 | 1.22 | 1.65 |
| 15 | 1.01 | Cl 30% | 0.13 | 0.93 | 1.26 | 0.77 |
| 16 | 1.04 | Cl 27% | 1.57 | 0.94 | 1.09 | 1.20 |
| 17 | 1.09 | Cl 32% | 1.68 | 1.14 | 1.06 | 1.29 |
| 18 | 1.13 | Cl 23% | 0.55 | 0.79 | 0.89 | 0.74 |
| 19 | 1.14 | Cl 44% | 0.92 | 1.73 | 1.43 | 1.36 |
| 20 | 1.18 | Cl 39% | 1.23 | 0.53 | 0.32 | 0.69 |
| 21 | 1.20 | Cl 32% | 1.35 | 0.96 | 1.90 | 1.40 |
| 22 | 1.22 | Cl 32% | 2.48 | 1.45 | 1.98 | 1.97 |
| 23 | 1.26 | Cl 43% | 1.45 | 1.89 | 4.54 | 2.63 |
| 24 | 1.31 | Cl 39% | 3.64 | 1.58 | 1.53 | 2.25 |
| 25 | 1.33 | Cl 31% | 2.05 | 0.51 | 1.12 | 1.23 |
| 26 | 1.40 | Cl 37% | 1.07 | 1.20 | 1.17 | 1.15 |
| 27 | 1.42 | Cl 39% | 2.00 | 1.85 | 1.79 | 1.88 |
| 28 | 1.46 | Cl 44% | 1.76 | 1.19 | 1.66 | 1.54 |
| 29 | 1.47 | Cl 54% | 2.70 | 2.63 | 2.39 | 2.57 |
| 30 | 1.54 | Sn 40% | 1.46 | 0.66 | 1.09 | 1.07 |
| 31 | 1.60 | Cl 45% | 2.31 | 0.89 | 1.48 | 1.56 |
| 32 | 1.62 | Cl 49% | 0.81 | 0.93 | 1.22 | 0.98 |
| 33 | 1.65 | Cl 41% | 0.77 | 0.84 | 1.63 | 1.08 |
| 34 | 1.70 | Cl 45% | 1.41 | 1.51 | 1.34 | 1.42 |
| 35 | 1.79 | Cl 47% | 1.44 | 0.40 | 0.84 | 0.89 |
| 36 | 1.83 | Cl 64% | 1.97 | 1.46 | 1.77 | 1.73 |
| 37 | 1.87 | Cl 54% | 0.94 | 1.08 | 1.30 | 1.11 |
| 38 | 1.91 | Sn 40% | 1.54 | 1.41 | 1.25 | 1.40 |
| 39 | 1.94 | Cl 39% | 1.85 | 0.93 | 1.49 | 1.42 |
| 40 | 1.97 | Cl 44% | 1.54 | 0.69 | 1.81 | 1.35 |
| 41 | 2.04 | Cl 49% | 0.94 | 0.82 | 1.29 | 1.02 |
| 42 | 2.04 | Cl 52% | 1.02 | 0.44 | 1.37 | 0.95 |
| 43 | 2.08 | Cl 58% | 1.00 | 1.19 | 0.92 | 1.04 |
| 44 | 2.12 | Cl 53% | 1.05 | 0.70 | 0.26 | 0.67 |
| 45 | 2.14 | Cl 52% | 1.68 | 0.60 | 1.17 | 1.15 |
| 46 | 2.20 | Cl 58% | 0.75 | 1.53 | 1.27 | 1.18 |
| 47 | 2.23 | Cl 46% | 1.47 | 0.74 | 1.55 | 1.25 |
| 48 | 2.30 | Cl 57% | 1.10 | 0.99 | 0.48 | 0.86 |
| 49 | 2.33 | Cl 52% | 1.58 | 1.10 | 1.40 | 1.36 |
| 50 | 2.37 | Cl 69% | 1.56 | 1.50 | 1.63 | 1.56 |
| 51 | 2.43 | Cl 54% | 1.47 | 1.29 | 1.10 | 1.29 |
| 52 | 2.46 | Cl 64% | 0.69 | 1.06 | 0.74 | 0.83 |
| 53 | 2.52 | Cl 61% | 0.85 | 0.61 | 1.25 | 0.90 |
| 54 | 2.53 | Cl 71% | 1.10 | 1.18 | 1.44 | 1.24 |
| 55 | 2.56 | Cl 75% | 2.04 | 0.67 | 1.52 | 1.41 |
| 56 | 2.59 | Cl 66% | 0.89 | 0.74 | 0.99 | 0.87 |
| 57 | 2.64 | Cl 62% | 1.51 | 1.20 | 2.01 | 1.57 |
| 58 | 2.67 | Cl 65% | 1.08 | 0.40 | 0.80 | 0.76 |
| 59 | 2.71 | Cl 56% | 1.13 | 1.32 | 1.15 | 1.20 |
| 60 | 2.74 | Cl 62% | 1.57 | 0.96 | 1.07 | 1.20 |
| 61 | 2.77 | Cl 47% | 1.30 | 1.29 | 1.22 | 1.27 |
| 62 | 2.84 | Cl 77% | 1.57 | 1.37 | 1.45 | 1.46 |
| 63 | 2.88 | Cl 59% | 1.46 | 1.24 | 1.12 | 1.27 |
| 64 | 2.92 | Cl 73% | 1.24 | 1.03 | 0.92 | 1.06 |
| 65 | 2.99 | Cl 76% | 1.78 | 1.69 | 1.16 | 1.55 |
| 66 | 3.05 | Cl 72% | 1.12 | 0.80 | 0.85 | 0.93 |
| 67 | 3.09 | Cl 72% | 1.48 | 0.90 | 1.13 | 1.17 |
| 68 | 3.16 | Cl 71% | 1.00 | 1.19 | 0.83 | 1.00 |
| 69 | 3.19 | Cl 77% | 0.72 | 0.25 | 0.71 | 0.56 |
| 70 | 3.27 | Cl 70% | 1.55 | 0.80 | 1.27 | 1.21 |
| 71 | 3.30 | Cl 61% | 1.28 | 0.96 | 1.27 | 1.17 |
| 72 | 3.34 | Cl 75% | 1.06 | 0.97 | 1.38 | 1.13 |
| 73 | 3.39 | Cl 67% | 0.57 | 0.77 | 0.50 | 0.61 |
| 74 | 3.53 | Cl 76% | 0.62 | 0.83 | 0.72 | 0.73 |
| 75 | 3.57 | Cl 69% | 0.85 | 0.82 | 1.27 | 0.98 |
| 76 | 3.59 | Cl 78% | 0.69 | 0.67 | 0.88 | 0.74 |
| 77 | 3.68 | Cl 79% | 1.05 | 0.59 | 0.58 | 0.74 |
| 78 | 3.72 | Cl 74% | 0.64 | 0.83 | 0.32 | 0.60 |
| 79 | 3.79 | Cl 75% | 1.17 | 1.41 | 1.70 | 1.42 |
| 80 | 3.84 | Cl 78% | 0.84 | 1.21 | 0.71 | 0.92 |
| 81 | 3.85 | Cl 80% | 0.87 | 0.70 | 0.85 | 0.81 |
| 82 | 3.88 | Cl 78% | 1.03 | 0.82 | 0.84 | 0.90 |
| 83 | 3.92 | Cl 77% | 0.75 | 0.69 | 0.87 | 0.77 |
| 84 | 3.98 | Cl 59% | 0.61 | 0.82 | 0.67 | 0.70 |
| 85 | 4.01 | Cl 76% | 0.71 | 0.80 | 0.96 | 0.82 |
| 86 | 4.04 | Cl 83% | 0.69 | 0.79 | 0.60 | 0.69 |
| 87 | 4.12 | Cl 80% | 0.72 | 0.90 | 0.79 | 0.80 |
| 88 | 4.17 | Cl 72% | 0.53 | 0.51 | 0.72 | 0.59 |
| 89 | 4.20 | Cl 77% | 1.06 | −0.10 | 1.07 | 0.68 |
| 90 | 4.26 | Cl 75% | 0.81 | 0.12 | 0.92 | 0.62 |
| 91 | 4.33 | Cl 73% | 1.09 | 0.64 | 0.55 | 0.76 |
| 92 | 4.34 | Cl 77% | 0.81 | 0.30 | 0.77 | 0.62 |
| 93 | 4.49 | Cl 74% | 0.58 | 0.15 | 1.34 | 0.69 |
| 94 | 4.53 | Cl 66% | 1.08 | 0.83 | 1.05 | 0.98 |
| 95 | 4.67 | Cl 80% | 0.73 | 1.06 | 0.64 | 0.81 |
| 96 | 4.76 | Cl 73% | 0.74 | 0.64 | 0.87 | 0.75 |
| 97 | 4.80 | Cl 69% | 0.84 | 0.68 | 0.49 | 0.67 |
| 98 | 4.82 | Cl 68% | 0.73 | 0.82 | 0.82 | 0.79 |
| 99 | 4.91 | Cl 67% | 1.12 | 0.95 | 1.04 | 1.04 |
| 100 | 5.01 | Cl 82% | 1.16 | 1.07 | 0.54 | 0.92 |
| 101 | 5.05 | Cl 81% | 1.62 | 1.50 | 0.72 | 1.28 |
| 102 | 5.15 | Cl 54% | 0.32 | 0.28 | 0.16 | 0.25 |
| 103 | 5.34 | Cl 73% | 0.33 | 0.52 | 0.51 | 0.45 |
| 104 | 5.45 | Cl 65% | 0.32 | 0.28 | 0.53 | 0.38 |
| 105 | 5.47 | Cl 78% | 0.73 | 0.06 | 0.56 | 0.45 |
| 106 | 5.55 | Cl 62% | 0.63 | 0.44 | 0.57 | 0.54 |
| 107 | 5.67 | Cl 43% | 0.63 | 0.61 | 0.58 | 0.61 |
| 108 | 6.14 | Au 51% | 0.63 | 0.72 | 0.39 | 0.58 |
| 109 | 6.29 | Cl 86% | 0.29 | 0.19 | −0.41 | 0.02 |
| 110 | 6.49 | Cl 81% | −0.42 | 0.14 | −0.11 | −0.13 |
| 111 | 7.40 | Cl 83% | −0.17 | −0.02 | −0.22 | −0.14 |
| 112 | 7.76 | Cl 78% | 0.54 | −0.11 | 0.72 | 0.38 |
| 113 | 8.00 | Cl 79% | 0.54 | −0.35 | −0.45 | −0.09 |
| 114 | 8.13 | Cl 80% | −0.28 | −0.55 | −0.22 | −0.35 |
| 115 | 8.35 | Cl 79% | −0.29 | −0.18 | −0.18 | −0.21 |
| 116 | 8.74 | Cl 78% | 0.17 | 0.03 | −0.11 | 0.03 |
| 117 | 8.76 | Cl 75% | −0.30 | −0.18 | −0.37 | −0.28 |
| 118 | 8.82 | Cl 78% | −0.05 | 0.07 | −0.23 | −0.07 |
| 119 | 8.86 | Cl 78% | 0.22 | 0.30 | 0.16 | 0.23 |
| 120 | 9.00 | Cl 77% | 0.27 | 0.40 | 0.49 | 0.39 |
| 121 | 9.05 | Cl 77% | −0.27 | −0.14 | −0.35 | −0.25 |
| 122 | 9.19 | Cl 77% | 0.27 | 0.52 | 0.06 | 0.28 |
| 123 | 9.32 | Cl 75% | 0.11 | 0.01 | −0.05 | 0.02 |
| 124 | 9.40 | Cl 78% | 0.07 | 0.16 | 0.14 | 0.12 |
| 125 | 9.45 | Cl 75% | −0.29 | −0.86 | −0.70 | −0.62 |
| 126 | 9.56 | Cl 77% | 0.24 | 0.05 | 0.07 | 0.12 |
| 127 | 9.64 | Cl 77% | 0.48 | 0.21 | 0.09 | 0.26 |
| 128 | 9.68 | Cl 77% | 0.19 | −0.16 | −0.13 | −0.03 |
| 129 | 9.79 | Cl 76% | 0.06 | 0.15 | −0.17 | 0.01 |
| 130 | 9.93 | Cl 75% | −0.01 | 0.01 | −0.24 | −0.08 |
| 131 | 10.11 | Cl 76% | −0.14 | −0.54 | −0.36 | −0.34 |
| 132 | 10.20 | Cl 76% | −0.04 | 0.17 | −0.03 | 0.03 |
| 133 | 10.35 | Cl 74% | 0.21 | 0.10 | 0.12 | 0.15 |
| 134 | 10.56 | Cl 76% | 0.28 | 0.14 | 0.34 | 0.25 |
| 135 | 10.91 | Cl 75% | 0.26 | 0.08 | 0.28 | 0.21 |

Over the whole mesh, with the branches numbered by frequency at each wave vector:

| Branch | Range (THz) | Mean γ | Its standard deviation | Heat capacity at 300 K (k) | Mostly |
| --- | --- | --- | --- | --- | --- |
| 1 | 0.08 to 0.49 | 0.36 | 1.48 | 0.994 | Cl 29% |
| 2 | 0.11 to 0.54 | 0.86 | 1.19 | 1.000 | Cl 27% |
| 3 | 0.20 to 0.59 | 1.34 | 1.33 | 0.999 | Cl 25% |
| 4 | 0.51 to 0.62 | 1.53 | 1.11 | 0.999 | Cl 27% |
| 5 | 0.56 to 0.68 | 1.40 | 0.89 | 0.999 | Cl 26% |
| 6 | 0.60 to 0.72 | 1.14 | 0.79 | 0.999 | Cl 26% |
| 7 | 0.64 to 0.75 | 0.96 | 0.59 | 0.999 | Cl 26% |
| 8 | 0.70 to 0.78 | 1.28 | 0.59 | 0.999 | Tl 28% |
| 9 | 0.74 to 0.82 | 1.19 | 0.51 | 0.999 | Cl 27% |
| 10 | 0.78 to 0.85 | 1.25 | 0.51 | 0.999 | Cl 28% |
| 11 | 0.81 to 0.87 | 1.26 | 0.54 | 0.998 | Cl 29% |
| 12 | 0.84 to 0.91 | 1.25 | 0.52 | 0.998 | Tl 30% |
| 13 | 0.87 to 0.94 | 1.43 | 0.54 | 0.998 | Tl 29% |
| 14 | 0.91 to 0.97 | 1.46 | 0.43 | 0.998 | Cl 26% |
| 15 | 0.93 to 1.04 | 1.31 | 0.46 | 0.998 | Cl 27% |
| 16 | 0.97 to 1.07 | 1.31 | 0.35 | 0.998 | Cl 28% |
| 17 | 1.01 to 1.11 | 1.36 | 0.38 | 0.998 | Cl 29% |
| 18 | 1.07 to 1.14 | 1.38 | 0.38 | 0.997 | Cl 32% |
| 19 | 1.10 to 1.18 | 1.38 | 0.31 | 0.997 | Cl 34% |
| 20 | 1.15 to 1.22 | 1.48 | 0.48 | 0.997 | Cl 38% |
| 21 | 1.20 to 1.25 | 1.61 | 0.44 | 0.997 | Cl 38% |
| 22 | 1.22 to 1.29 | 1.52 | 0.32 | 0.997 | Cl 38% |
| 23 | 1.25 to 1.31 | 1.59 | 0.39 | 0.997 | Cl 39% |
| 24 | 1.29 to 1.34 | 1.58 | 0.32 | 0.996 | Cl 40% |
| 25 | 1.30 to 1.38 | 1.53 | 0.32 | 0.996 | Cl 39% |
| 26 | 1.35 to 1.43 | 1.66 | 0.35 | 0.996 | Cl 42% |
| 27 | 1.39 to 1.48 | 1.60 | 0.31 | 0.996 | Cl 43% |
| 28 | 1.44 to 1.51 | 1.70 | 0.31 | 0.995 | Cl 44% |
| 29 | 1.48 to 1.54 | 1.55 | 0.29 | 0.995 | Cl 43% |
| 30 | 1.50 to 1.57 | 1.52 | 0.25 | 0.995 | Cl 42% |
| 31 | 1.55 to 1.63 | 1.41 | 0.21 | 0.995 | Cl 44% |
| 32 | 1.60 to 1.69 | 1.26 | 0.24 | 0.994 | Cl 46% |
| 33 | 1.64 to 1.71 | 1.15 | 0.23 | 0.994 | Cl 45% |
| 34 | 1.69 to 1.76 | 1.15 | 0.20 | 0.994 | Cl 46% |
| 35 | 1.73 to 1.81 | 1.24 | 0.18 | 0.993 | Cl 50% |
| 36 | 1.77 to 1.86 | 1.17 | 0.19 | 0.993 | Cl 49% |
| 37 | 1.82 to 1.88 | 1.25 | 0.21 | 0.993 | Cl 48% |
| 38 | 1.85 to 1.92 | 1.18 | 0.23 | 0.992 | Cl 51% |
| 39 | 1.90 to 1.96 | 1.07 | 0.26 | 0.992 | Cl 49% |
| 40 | 1.94 to 2.00 | 0.84 | 0.29 | 0.992 | Cl 46% |
| 41 | 1.98 to 2.05 | 0.90 | 0.20 | 0.991 | Cl 51% |
| 42 | 2.02 to 2.08 | 0.97 | 0.22 | 0.991 | Cl 52% |
| 43 | 2.05 to 2.13 | 0.95 | 0.20 | 0.991 | Cl 51% |
| 44 | 2.09 to 2.16 | 1.04 | 0.19 | 0.990 | Cl 51% |
| 45 | 2.14 to 2.19 | 1.02 | 0.16 | 0.990 | Cl 52% |
| 46 | 2.17 to 2.24 | 1.06 | 0.18 | 0.990 | Cl 54% |
| 47 | 2.20 to 2.27 | 1.04 | 0.16 | 0.989 | Cl 54% |
| 48 | 2.24 to 2.32 | 1.13 | 0.17 | 0.989 | Cl 54% |
| 49 | 2.28 to 2.35 | 1.11 | 0.20 | 0.989 | Cl 58% |
| 50 | 2.33 to 2.40 | 1.14 | 0.17 | 0.988 | Cl 60% |
| 51 | 2.35 to 2.45 | 1.17 | 0.17 | 0.988 | Cl 61% |
| 52 | 2.40 to 2.47 | 1.08 | 0.16 | 0.987 | Cl 61% |
| 53 | 2.44 to 2.53 | 1.04 | 0.14 | 0.987 | Cl 62% |
| 54 | 2.48 to 2.55 | 1.09 | 0.20 | 0.987 | Cl 64% |
| 55 | 2.51 to 2.59 | 1.04 | 0.23 | 0.986 | Cl 63% |
| 56 | 2.56 to 2.62 | 1.04 | 0.19 | 0.986 | Cl 62% |
| 57 | 2.59 to 2.67 | 1.19 | 0.20 | 0.985 | Cl 61% |
| 58 | 2.65 to 2.71 | 1.15 | 0.21 | 0.985 | Cl 66% |
| 59 | 2.69 to 2.77 | 1.16 | 0.21 | 0.984 | Cl 67% |
| 60 | 2.73 to 2.80 | 1.09 | 0.17 | 0.984 | Cl 65% |
| 61 | 2.77 to 2.84 | 1.16 | 0.16 | 0.983 | Cl 66% |
| 62 | 2.82 to 2.87 | 1.29 | 0.15 | 0.983 | Cl 68% |
| 63 | 2.85 to 2.92 | 1.26 | 0.17 | 0.982 | Cl 63% |
| 64 | 2.90 to 2.97 | 1.07 | 0.14 | 0.982 | Cl 70% |
| 65 | 2.96 to 3.02 | 0.98 | 0.17 | 0.981 | Cl 71% |
| 66 | 3.01 to 3.07 | 0.96 | 0.14 | 0.981 | Cl 71% |
| 67 | 3.06 to 3.12 | 1.04 | 0.18 | 0.980 | Cl 73% |
| 68 | 3.11 to 3.19 | 0.94 | 0.17 | 0.979 | Cl 75% |
| 69 | 3.16 to 3.24 | 0.94 | 0.19 | 0.978 | Cl 75% |
| 70 | 3.24 to 3.30 | 0.91 | 0.11 | 0.977 | Cl 76% |
| 71 | 3.28 to 3.34 | 1.18 | 0.24 | 0.977 | Cl 63% |
| 72 | 3.32 to 3.41 | 1.04 | 0.19 | 0.976 | Cl 62% |
| 73 | 3.38 to 3.51 | 0.94 | 0.13 | 0.975 | Cl 67% |
| 74 | 3.47 to 3.57 | 0.89 | 0.12 | 0.974 | Cl 73% |
| 75 | 3.54 to 3.62 | 0.91 | 0.13 | 0.973 | Cl 74% |
| 76 | 3.60 to 3.69 | 0.79 | 0.09 | 0.972 | Cl 76% |
| 77 | 3.66 to 3.73 | 0.85 | 0.10 | 0.971 | Cl 78% |
| 78 | 3.69 to 3.77 | 0.82 | 0.15 | 0.971 | Cl 76% |
| 79 | 3.73 to 3.80 | 0.80 | 0.17 | 0.970 | Cl 79% |
| 80 | 3.78 to 3.85 | 0.81 | 0.09 | 0.970 | Cl 79% |
| 81 | 3.83 to 3.90 | 0.88 | 0.11 | 0.969 | Cl 78% |
| 82 | 3.87 to 3.93 | 0.84 | 0.12 | 0.968 | Cl 76% |
| 83 | 3.91 to 3.99 | 0.77 | 0.15 | 0.967 | Cl 74% |
| 84 | 3.95 to 4.02 | 0.73 | 0.14 | 0.967 | Cl 71% |
| 85 | 3.99 to 4.09 | 0.78 | 0.12 | 0.966 | Cl 77% |
| 86 | 4.05 to 4.14 | 0.76 | 0.08 | 0.965 | Cl 77% |
| 87 | 4.11 to 4.17 | 0.70 | 0.07 | 0.964 | Cl 80% |
| 88 | 4.17 to 4.21 | 0.67 | 0.09 | 0.963 | Cl 84% |
| 89 | 4.20 to 4.26 | 0.67 | 0.09 | 0.963 | Cl 76% |
| 90 | 4.24 to 4.31 | 0.63 | 0.07 | 0.962 | Cl 72% |
| 91 | 4.28 to 4.37 | 0.66 | 0.07 | 0.961 | Cl 69% |
| 92 | 4.34 to 4.42 | 0.74 | 0.07 | 0.960 | Cl 76% |
| 93 | 4.44 to 4.51 | 0.76 | 0.07 | 0.958 | Cl 67% |
| 94 | 4.52 to 4.56 | 0.88 | 0.10 | 0.957 | Cl 72% |
| 95 | 4.55 to 4.71 | 0.83 | 0.07 | 0.955 | Cl 78% |
| 96 | 4.71 to 4.77 | 0.77 | 0.09 | 0.953 | Cl 73% |
| 97 | 4.78 to 4.83 | 0.79 | 0.07 | 0.952 | Cl 68% |
| 98 | 4.82 to 4.88 | 0.71 | 0.13 | 0.951 | Cl 67% |
| 99 | 4.89 to 4.94 | 0.95 | 0.11 | 0.950 | Cl 70% |
| 100 | 4.96 to 5.05 | 1.06 | 0.08 | 0.948 | Cl 78% |
| 101 | 5.02 to 5.11 | 1.00 | 0.13 | 0.947 | Cl 79% |
| 102 | 5.16 to 5.19 | 0.37 | 0.07 | 0.945 | Cl 58% |
| 103 | 5.33 to 5.39 | 0.43 | 0.03 | 0.941 | Cl 71% |
| 104 | 5.43 to 5.47 | 0.37 | 0.05 | 0.939 | Cl 72% |
| 105 | 5.47 to 5.53 | 0.47 | 0.05 | 0.938 | Cl 73% |
| 106 | 5.54 to 5.57 | 0.53 | 0.04 | 0.937 | Cl 65% |
| 107 | 5.63 to 5.67 | 0.61 | 0.01 | 0.935 | Sn 41% |
| 108 | 6.14 to 6.16 | 0.58 | 0.00 | 0.923 | Au 51% |
| 109 | 6.29 to 6.39 | −0.01 | 0.05 | 0.919 | Cl 86% |
| 110 | 6.48 to 6.61 | −0.26 | 0.10 | 0.914 | Cl 81% |
| 111 | 7.40 to 7.46 | −0.13 | 0.02 | 0.890 | Cl 82% |
| 112 | 7.74 to 7.85 | 0.18 | 0.14 | 0.880 | Cl 78% |
| 113 | 7.97 to 8.05 | −0.32 | 0.13 | 0.874 | Cl 79% |
| 114 | 8.13 to 8.18 | −0.45 | 0.08 | 0.870 | Cl 80% |
| 115 | 8.34 to 8.43 | −0.25 | 0.05 | 0.863 | Cl 78% |
| 116 | 8.65 to 8.75 | −0.19 | 0.20 | 0.853 | Cl 78% |
| 117 | 8.72 to 8.79 | −0.27 | 0.22 | 0.851 | Cl 77% |
| 118 | 8.80 to 8.88 | −0.36 | 0.32 | 0.849 | Cl 77% |
| 119 | 8.85 to 8.92 | −0.10 | 0.17 | 0.847 | Cl 78% |
| 120 | 8.96 to 9.05 | 0.16 | 0.10 | 0.844 | Cl 77% |
| 121 | 9.05 to 9.19 | −0.08 | 0.08 | 0.840 | Cl 77% |
| 122 | 9.19 to 9.30 | 0.02 | 0.19 | 0.836 | Cl 77% |
| 123 | 9.28 to 9.39 | −0.20 | 0.27 | 0.833 | Cl 76% |
| 124 | 9.36 to 9.45 | −0.32 | 0.25 | 0.831 | Cl 76% |
| 125 | 9.41 to 9.51 | −0.13 | 0.27 | 0.829 | Cl 77% |
| 126 | 9.52 to 9.62 | 0.16 | 0.09 | 0.826 | Cl 77% |
| 127 | 9.60 to 9.69 | 0.22 | 0.06 | 0.823 | Cl 77% |
| 128 | 9.69 to 9.79 | 0.17 | 0.06 | 0.821 | Cl 76% |
| 129 | 9.79 to 9.94 | −0.08 | 0.14 | 0.816 | Cl 76% |
| 130 | 9.87 to 9.99 | 0.00 | 0.18 | 0.813 | Cl 76% |
| 131 | 10.05 to 10.19 | −0.04 | 0.14 | 0.807 | Cl 76% |
| 132 | 10.18 to 10.33 | 0.03 | 0.05 | 0.803 | Cl 75% |
| 133 | 10.35 to 10.55 | 0.15 | 0.04 | 0.797 | Cl 74% |
| 134 | 10.56 to 10.70 | 0.26 | 0.03 | 0.790 | Cl 76% |
| 135 | 10.87 to 10.94 | 0.24 | 0.01 | 0.781 | Cl 75% |

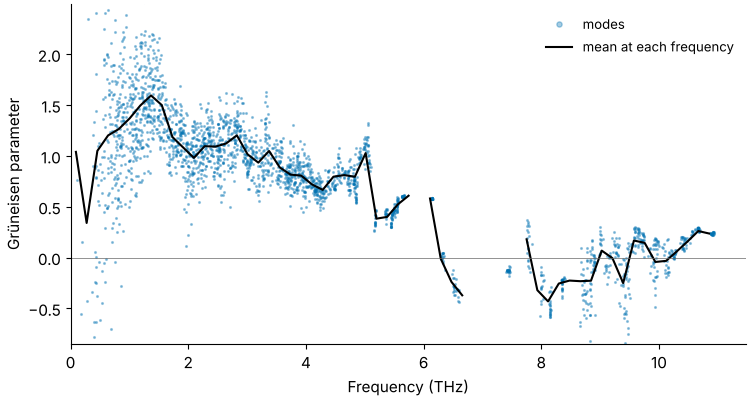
The volume Grüneisen parameters of 2,500 modes of ordering F1-1 picked at random from the mesh, of which 20 lie outside the plot. A positive one softens as the crystal swells. Modes with a negative one hold 10.4% of the heat capacity at 300 K.

#### Expansion to first order

Warming at a fixed cell builds up a thermal pressure, positive in compression, whose slope with temperature is Σ c·γᵢ/V over the modes, where c is a mode's heat capacity. Letting the cell yield turns that into α = S·Σ c·γ/V. At 300 K, Cv = 2.8568 k per atom and V = 28.936 Å³ per atom, so Cv/V = 1.3631 MPa/K.

| Direction | γ, weighted by heat capacity | Thermal pressure's slope (MPa/K) | α (10⁻⁶/K) |
| --- | --- | --- | --- |
| xx | 0.996 | 1.358 | 29.49 |
| yy | 0.688 | 0.938 | −19.59 |
| zz | 0.889 | 1.212 | 47.64 |
| yz | −0.325 | −0.443 | −80.31 |
| xz | 0.296 | 0.403 | 117.65 |
| xy | 0.294 | 0.401 | 75.38 |

The first three add up to a volume coefficient of 57.5×10⁻⁶/K, and the shears are engineering strains. The tensor's principal values are −75.1, 34.2, 98.5×10⁻⁶/K. Zero-point motion alone swells the static cell by 0.20% in volume. The heat capacity at constant pressure adds T·V·α·C·α, which is 0.1211 k per atom at 300 K.

| T (K) | γ = αBV/Cv | α along a (10⁻⁶/K) | along b | along c | α volume | Volume over the static one (%) | Cp (J/(K mol of atoms)) |
| --- | --- | --- | --- | --- | --- | --- | --- |
| 30 | 0.794 | 13.95 | −5.06 | 9.26 | 26.53 | 0.232 | 7.449 |
| 40 | 0.793 | 18.17 | −5.25 | 13.02 | 35.43 | 0.263 | 9.985 |
| 50 | 0.779 | 21.28 | −5.23 | 15.75 | 42.12 | 0.302 | 12.094 |
| 75 | 0.728 | 25.75 | −5.23 | 19.20 | 51.65 | 0.421 | 15.925 |
| 100 | 0.676 | 27.66 | −5.54 | 20.10 | 55.42 | 0.556 | 18.466 |
| 125 | 0.636 | 28.52 | −5.92 | 20.10 | 56.87 | 0.696 | 20.234 |
| 150 | 0.606 | 28.92 | −6.27 | 19.85 | 57.41 | 0.839 | 21.496 |
| 200 | 0.570 | 29.25 | −6.77 | 19.32 | 57.64 | 1.127 | 23.122 |
| 250 | 0.550 | 29.36 | −7.08 | 18.94 | 57.60 | 1.415 | 24.101 |
| 300 | 0.539 | 29.41 | −7.27 | 18.69 | 57.53 | 1.703 | 24.760 |
| 350 | 0.532 | 29.43 | −7.39 | 18.52 | 57.46 | 1.991 | 25.246 |

Under 30 K the mesh is too coarse for the few modes that count. By 400 K the strain from warming has passed 1.7% in the mean or 3% in one direction, and a theory of first order gives no value.

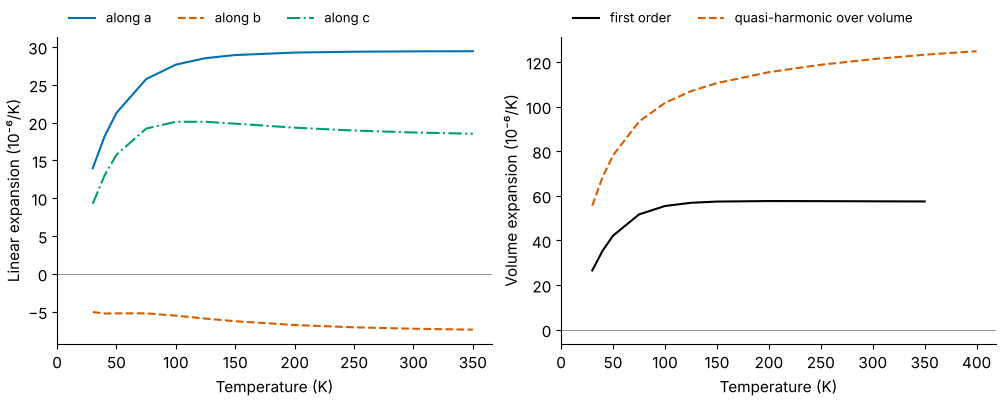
The coefficients of thermal expansion of ordering F1-1, along the conventional cell's axes to first order (left) and of its volume (right). The first-order curves end before the strain from warming passes 1.7% in the mean or 3% in one direction. The quasi-harmonic curve ends where its least free energy leaves the volumes in the fit, or at 1,000 K.

#### The quasi-harmonic approximation over volume

At each of these volumes the cell's shape and the atoms were relaxed in the static potential, and the phonons were calculated again. Energies are in meV per atom, the static one being measured from the static minimum.

| Change (%) | Volume (Å³/atom) | Static energy | Static pressure (GPa) | Lowest mode (THz) | Mean (THz) | Phonons' free energy at 0 K | 300 K | 600 K | 900 K | In the fit |
| --- | --- | --- | --- | --- | --- | --- | --- | --- | --- | --- |
| −3.5 | 27.924 | 1.55 | 0.521 | 0.09 | 4.083 | 25.33 | −52.76 | −216.10 | −419.34 | yes |
| −2.0 | 28.358 | 0.48 | 0.274 | 0.08 | 4.037 | 25.04 | −53.95 | −218.44 | −422.84 | yes |
| −1.0 | 28.647 | 0.12 | 0.129 | 0.09 | 3.998 | 24.80 | −55.00 | −220.49 | −425.91 | yes |
| 0.0 | 28.936 | 0.00 | 0.000 | 0.08 | 3.980 | 24.69 | −55.62 | −221.72 | −427.74 | yes |
| 1.0 | 29.226 | 0.11 | −0.122 | 0.08 | 3.964 | 24.59 | −56.39 | −223.25 | −430.04 | yes |
| 2.0 | 29.515 | 0.43 | −0.230 | 0.07 | 3.947 | 24.49 | −56.99 | −224.42 | −431.78 | yes |
| 3.5 | 29.949 | 1.24 | −0.361 | 0.07 | 3.917 | 24.30 | −58.27 | −226.96 | −435.58 | yes |
| 5.0 | 30.383 | 2.34 | −0.434 | 0.06 | 3.906 | 24.23 | −59.07 | −228.55 | −437.97 | yes |
| 7.0 | 30.962 | 4.09 | −0.541 | 0.07 | 3.887 | 24.12 | −59.57 | −229.54 | −439.45 | no |
| 9.5 | 31.685 | 6.87 | −0.687 | 0.07 | 3.855 | 23.91 | −60.62 | −231.61 | −442.55 | no |

Modes that are imaginary or under 0.1 THz are left out of the sums, and take their entropy with them. So the fit uses the longest run of volumes round the static one in which a real lowest mode keeps a third of its frequency, the share that is left out changes by under 0.05%, the cell relaxed, and the results lie on smooth curves.

The static energy is fitted by a third-order Birch–Murnaghan curve, which gives the calculated pressures within 0.03 GPa, and the phonons' free energy by a parabola, which misses it at 300 K by at most 0.150 meV per atom. Their sum F is least at the equilibrium volume. There B = V·∂²F/∂V², α = (∂s/∂V)/B with s the entropy, and Cp = Cv + T·V·B·α².

| T (K) | Volume (Å³/atom) | B (GPa) | α volume (10⁻⁶/K) | The same to first order | Cp (J/(K mol of atoms)) |
| --- | --- | --- | --- | --- | --- |
| 0 | 29.1017 | 12.8 | 0.0 | 0.0 | 0.000 |
| 50 | 29.1644 | 12.3 | 78.1 | 42.1 | 12.165 |
| 75 | 29.2277 | 12.1 | 93.3 | 51.6 | 15.980 |
| 100 | 29.2990 | 11.8 | 101.6 | 55.4 | 18.497 |
| 125 | 29.3759 | 11.5 | 106.9 | 56.9 | 20.237 |
| 150 | 29.4558 | 11.3 | 110.5 | 57.4 | 21.472 |
| 200 | 29.6231 | 10.8 | 115.4 | 57.6 | 23.039 |
| 250 | 29.7971 | 10.3 | 118.7 | 57.6 | 23.958 |
| 300 | 29.9760 | 9.9 | 121.2 | 57.5 | 24.555 |
| 350 | 30.1599 | 9.5 | 123.2 | 57.5 | 24.977 |
| 400 | 30.3474 | 9.1 | 124.8 | none | 25.295 |

By 450 K the least free energy has left the volumes in the fit, and no value is given.

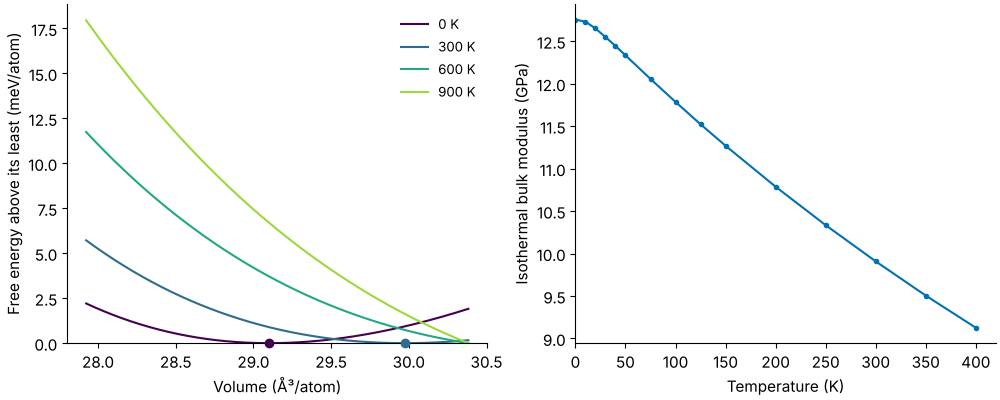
The fitted quasi-harmonic free energy of ordering F1-1 against volume, each curve measured from its own lowest value, with a dot on each minimum that lies inside the range (left). The bulk modulus is the curvature at the minimum (right).

#### Error bars

The first-order calculation was repeated with a supercell of 630 atoms, a mesh of 6×6×4 and strains of ±1.0%. Its lowest mode is 0.02 THz. At 300 K the two runs give the following.

| Run | α along a (10⁻⁶/K) | along b | along c | α volume | γ = αBV/Cv | Static B (GPa) | Cp (J/(K mol of atoms)) | Entropy (J/(K mol of atoms)) |
| --- | --- | --- | --- | --- | --- | --- | --- | --- |
| Main | 29.41 | −7.27 | 18.69 | 57.53 | 0.54 | 12.77 | 24.76 | 44.09 |
| Repeated | 26.75 | 14.48 | 22.10 | 70.75 | 0.66 | 12.68 | 24.57 | 44.10 |

| Value | Source | Arithmetic | Change |
| --- | --- | --- | --- |
| Volume expansion, first order (10⁻⁶/K) | supercell, mesh and strain | 70.75 − 57.53 | 13.22 |
| Volume expansion, first order (10⁻⁶/K) | the two theories | 121.23 − 57.53 | 63.70 |
| Volume expansion, quasi-harmonic over volume (10⁻⁶/K) | the two theories | 57.53 − 121.23 | −63.70 |
| Grüneisen parameter, αBV/Cv | supercell, mesh and strain | 0.66 − 0.54 | 0.12 |
| Grüneisen parameter, αBV/Cv | the two theories | 63.70 × 0.0094, which is BV/Cv in 10⁶ K | 0.60 |
| Cp (J/(K mol of atoms)) | supercell, mesh and strain | 24.57 − 24.76 | −0.19 |
| Cp (J/(K mol of atoms)) | the expansion's bar | 2 × 65.06/207.79 × 1.01, which is Cp − Cv; 207.79 is the sum of the principal expansions without their signs | 0.63 |
| Vibrational entropy (J/(K mol of atoms)) | supercell, mesh and strain | 44.10 − 44.09 | 0.01 |
| Static bulk modulus (GPa) | supercell, mesh and strain | 12.68 − 12.77 | −0.09 |

A value's bar is the root of the sum of the squares of its changes, and at least one in the last place that is printed.

### The polymorph's values

| At 300 K | Value | Error bar | The bar covers |
| --- | --- | --- | --- |
| Volume expansion, first order (10⁻⁶/K) | 57.5 | ±65.1 | supercell, mesh and strain; the two theories |
| Volume expansion, quasi-harmonic over volume (10⁻⁶/K) | 121.2 | ±63.7 | the two theories |
| Grüneisen parameter, αBV/Cv | 0.54 | ±0.61 | supercell, mesh and strain; the two theories |
| Cp (J/(K mol of atoms)) | 24.76 | ±0.66 | supercell, mesh and strain; the expansion's bar |
| Vibrational entropy (J/(K mol of atoms)) | 44.09 | ±0.01 | supercell, mesh and strain |
| Static bulk modulus (GPa) | 12.8 | ±0.1 | supercell, mesh and strain |
| Bulk modulus, quasi-harmonic over volume (GPa) | 9.9 | not calculated | nothing |
| Cp (J/(g K)) | 0.336 | ±0.009 | supercell, mesh and strain; the expansion's bar |
| Debye temperature of the hot limit, from the mean square frequency (K) | 305 | not calculated | nothing |

The linear expansion of ordering F1-1 at 300 K, to first order and in 10⁻⁶/K, is:

| Run | Along a | Along b | Along c | Least principal value | Middle | Greatest |
| --- | --- | --- | --- | --- | --- | --- |
| Main | 29.4 | −7.3 | 18.7 | −75.1 | 34.2 | 98.5 |
| Repeated with other settings | 26.7 | 14.5 | 22.1 | −41.6 | 40.4 | 71.9 |

As a test, six supercells were drawn from the harmonic phonons' own distribution of displacements, with zero-point motion. This is the rms force that the harmonic constants miss in them, as a share of the whole, at the first of 100, 300 and 600 K where it passes 40%. The test's supercell is smaller than the phonons', and has harmonic constants of its own. A large share need not shift an element's mean frequency much.

| T (K) | All atoms of ordering F1-1 | Cl | K | Ag | Sn | Au | Tl |
| --- | --- | --- | --- | --- | --- | --- | --- |
| 300 | 41% | 45% | 62% | 69% | 33% | 33% | 52% |

Ordering F1-6's thermal expansion couldn't be calculated. To first order, warming to 300 K would strain it by 1.2% in the mean and 3.3% along one direction, and that theory is used only up to 1.7% and 3%. On the 8×8×6 mesh that gives the expansion, which can miss softer modes between its points, its lowest interpolated branch reaches 0.08 THz, and so soft a branch can make the strains from warming far too large. No bar covers anharmonicity beyond the quasi-harmonic level or the functional's error. Even at 100 K the two routes give 55.4 and 101.6 × 10⁻⁶/K for ordering F1-1, so their difference may be partly numerical. In ordering F1-1 41% of the rms force at 300 K isn't harmonic, so its values at that temperature and above are rough. No separate long-range electric term is added to the phonons, so the splitting of longitudinal from transverse optical modes is missing at Γ and rough near it. Values above room temperature assume that the phase survives.

## Inelastic neutron scattering of polymorph F1

The phonons here are calculated in the learned interatomic potential that was used for the structure search.

A neutron that creates a phonon loses that phonon's energy, so the scattering at each momentum transfer Q maps the spectrum. For one mode of angular frequency ω and eigenvector e, the strength is |Σ b·exp(−Q·U·Q/2)·(Q·e)/√m|²·(n + 1)·ħ/(2ω). Σ runs over the primitive cell's N atoms, b is the natural element's coherent scattering length in pymatgen's table, U the atom's mean square displacement, m its mass and n the mode's occupation. The dynamical matrix is taken at Q with the atoms' positions in its phases, so e already holds the phase factor through which the atoms interfere. S(Q, E) is the sum of the strengths in an energy bin, averaged over the directions of Q, and divided by N and by the bin's width. Modes under 0.1 THz are left out.

Polymorph F1 is an ensemble of orderings. This covers ordering F1-1 (P1, 45 atoms) and ordering F1-6 (P1, 45 atoms), which stand for 82% and 16% of its weight at 300 K, each for itself and for any uncalculated orderings that are assigned to it.

### Ordering F1-1

The phonons are the learned potential's, from a supercell of 1485 atoms. In each of 40 shells of Q, 0.25 1/Å thick, 100 vectors were drawn at random. The table gives S(Q, E) in thousandths of fm² per meV and atom, averaged over ranges of Q in 1/Å. Empty rows are skipped. Below the optical modes the scattering comes from few of the vectors, and is the least sure. Warming fills the low modes, but its thermal factor also weakens every one-phonon line, so the warm spectrum can lie under the cold one at high energies.

| Energy (meV) | 20 K, Q 0 to 2 | 20 K, Q 2 to 4 | 20 K, Q 4 to 6 | 20 K, Q 6 to 8 | 20 K, Q 8 to 10 | 300 K, Q 2 to 10 |
| --- | --- | --- | --- | --- | --- | --- |
| 0.0 to 1.2 | 4.8 | 93.4 | 170.1 | 291.5 | 570.6 | 664.0 |
| 1.2 to 2.4 | 22.5 | 303.1 | 697.8 | 1149.5 | 1565.4 | 1739.6 |
| 2.4 to 3.5 | 33.0 | 368.7 | 834.4 | 1408.4 | 1906.7 | 1525.9 |
| 3.5 to 4.7 | 23.3 | 235.0 | 543.1 | 917.4 | 1250.6 | 843.3 |
| 4.7 to 5.9 | 24.6 | 232.9 | 563.9 | 920.7 | 1270.6 | 712.9 |
| 5.9 to 7.1 | 18.6 | 167.9 | 400.2 | 666.1 | 900.9 | 453.9 |
| 7.1 to 8.2 | 18.2 | 154.1 | 365.7 | 618.4 | 837.4 | 361.4 |
| 8.2 to 9.4 | 18.6 | 154.8 | 380.0 | 620.0 | 848.2 | 334.3 |
| 9.4 to 10.6 | 18.5 | 144.6 | 356.0 | 580.8 | 774.0 | 283.1 |
| 10.6 to 11.8 | 18.0 | 125.4 | 315.0 | 510.2 | 698.1 | 230.1 |
| 11.8 to 12.9 | 14.2 | 100.4 | 248.5 | 408.0 | 545.6 | 170.0 |
| 12.9 to 14.1 | 12.5 | 83.6 | 204.6 | 342.6 | 464.0 | 130.7 |
| 14.1 to 15.3 | 10.7 | 69.4 | 169.2 | 285.6 | 403.4 | 106.1 |
| 15.3 to 16.5 | 15.5 | 101.4 | 238.7 | 410.5 | 560.6 | 141.8 |
| 16.5 to 17.6 | 13.5 | 81.1 | 203.8 | 339.6 | 463.0 | 110.1 |
| 17.6 to 18.8 | 9.2 | 54.8 | 133.0 | 228.0 | 311.0 | 68.3 |
| 18.8 to 20.0 | 6.2 | 37.2 | 92.2 | 159.7 | 218.7 | 48.4 |
| 20.0 to 21.2 | 7.3 | 42.9 | 108.4 | 175.1 | 255.1 | 56.4 |
| 21.2 to 22.4 | 3.0 | 19.1 | 46.1 | 82.4 | 112.0 | 24.8 |
| 22.4 to 23.5 | 5.9 | 35.1 | 82.2 | 145.0 | 207.1 | 43.4 |
| 24.7 to 25.9 | 0.6 | 3.6 | 9.0 | 15.6 | 27.4 | 5.7 |
| 25.9 to 27.1 | 2.8 | 16.9 | 41.7 | 72.0 | 101.8 | 23.0 |
| 27.1 to 28.2 | 0.5 | 2.6 | 6.4 | 11.0 | 17.6 | 3.2 |
| 29.4 to 30.6 | 0.0 | 0.0 | 0.0 | 0.0 | 0.0 | 0.0 |
| 30.6 to 31.8 | 1.6 | 7.8 | 19.5 | 36.0 | 50.3 | 9.9 |
| 31.8 to 32.9 | 1.2 | 7.6 | 19.5 | 34.2 | 49.3 | 10.4 |
| 32.9 to 34.1 | 2.5 | 13.6 | 36.5 | 63.8 | 87.6 | 15.6 |
| 34.1 to 35.3 | 1.2 | 7.0 | 17.8 | 32.3 | 42.9 | 8.5 |
| 35.3 to 36.5 | 2.7 | 14.2 | 37.5 | 65.1 | 93.4 | 16.6 |
| 36.5 to 37.7 | 3.4 | 19.6 | 51.5 | 87.7 | 126.8 | 22.6 |
| 37.7 to 38.8 | 3.2 | 16.3 | 42.2 | 81.7 | 103.3 | 19.0 |
| 38.8 to 40.0 | 4.1 | 22.5 | 58.6 | 104.2 | 139.6 | 24.1 |
| 40.0 to 41.2 | 3.1 | 14.4 | 38.9 | 66.1 | 92.2 | 15.3 |
| 41.2 to 42.4 | 1.9 | 9.4 | 25.0 | 46.5 | 56.1 | 9.6 |
| 42.4 to 43.5 | 1.7 | 7.7 | 22.2 | 35.1 | 52.9 | 8.4 |
| 43.5 to 44.7 | 1.0 | 5.1 | 14.3 | 24.7 | 34.2 | 4.9 |
| 44.7 to 45.9 | 1.1 | 4.8 | 13.3 | 23.8 | 32.7 | 4.8 |

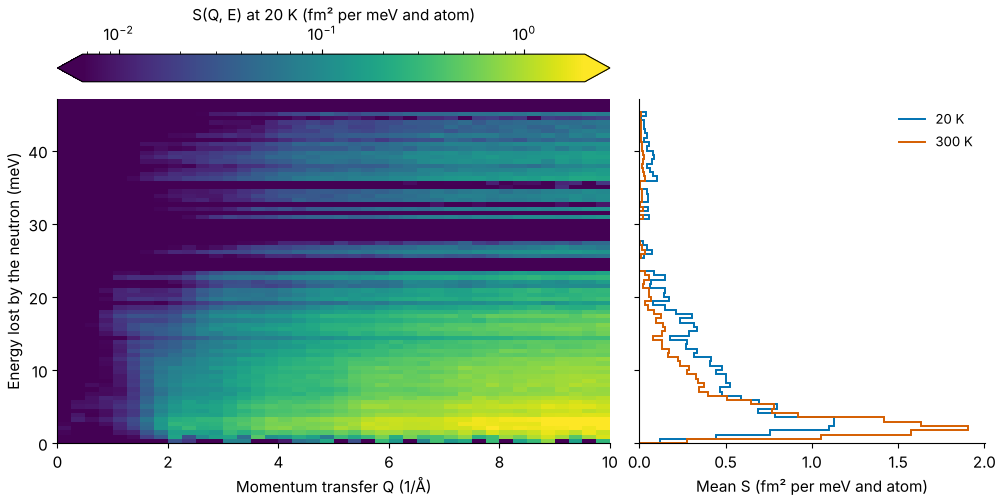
The coherent one-phonon scattering by a powder of ordering F1-1 at 20 K (left, on a logarithmic scale), and its mean over Q from 2 to 10 1/Å at two temperatures (right). The speckle comes from sampling 100 vectors in each shell of Q.

These are the peaks of the mean spectrum at 20 K. A peak is a bin, 0.59 meV wide, that stands over three combined standard errors above the dip between it and any higher one. The search starts after the first bin that lies wholly above 0.1 THz, and at most the ten highest are listed.

| Energy (meV) | THz | S (fm² per meV and atom) | Standard error of S over ten batches of directions |
| --- | --- | --- | --- |
| 3.2 | 0.78 | 1.1305 | ±0.0153 |
| 5.0 | 1.21 | 0.7993 | ±0.0069 |
| 7.9 | 1.92 | 0.5228 | ±0.0066 |
| 10.3 | 2.49 | 0.4811 | ±0.0046 |
| 12.6 | 3.06 | 0.3362 | ±0.0023 |
| 15.6 | 3.77 | 0.3359 | ±0.0036 |
| 17.4 | 4.20 | 0.3051 | ±0.0042 |
| 19.7 | 4.77 | 0.1725 | ±0.0009 |
| 22.6 | 5.48 | 0.1490 | ±0.0017 |
| 36.2 | 8.75 | 0.0998 | ±0.0012 |

### Ordering F1-6

The phonons are the learned potential's, from a supercell of 1485 atoms. In each of 40 shells of Q, 0.25 1/Å thick, 100 vectors were drawn at random. The table gives S(Q, E) in thousandths of fm² per meV and atom, averaged over ranges of Q in 1/Å. Empty rows are skipped. Below the optical modes the scattering comes from few of the vectors, and is the least sure. Warming fills the low modes, but its thermal factor also weakens every one-phonon line, so the warm spectrum can lie under the cold one at high energies.

| Energy (meV) | 20 K, Q 0 to 2 | 20 K, Q 2 to 4 | 20 K, Q 4 to 6 | 20 K, Q 6 to 8 | 20 K, Q 8 to 10 | 300 K, Q 2 to 10 |
| --- | --- | --- | --- | --- | --- | --- |
| 0.0 to 1.2 | 7.3 | 103.6 | 159.7 | 324.2 | 522.5 | 668.8 |
| 1.2 to 2.4 | 27.8 | 349.0 | 804.6 | 1358.1 | 1926.4 | 1877.8 |
| 2.4 to 3.5 | 28.2 | 327.6 | 742.9 | 1234.1 | 1699.0 | 1342.7 |
| 3.5 to 4.7 | 27.5 | 280.1 | 665.6 | 1089.4 | 1464.8 | 949.2 |
| 4.7 to 5.9 | 23.3 | 216.5 | 506.3 | 861.8 | 1147.1 | 638.1 |
| 5.9 to 7.1 | 20.7 | 184.2 | 432.4 | 713.8 | 952.5 | 469.8 |
| 7.1 to 8.2 | 18.5 | 155.2 | 376.8 | 622.0 | 834.0 | 352.3 |
| 8.2 to 9.4 | 17.1 | 141.3 | 340.6 | 560.6 | 773.0 | 287.1 |
| 9.4 to 10.6 | 18.3 | 140.8 | 347.4 | 560.1 | 755.6 | 257.1 |
| 10.6 to 11.8 | 16.7 | 122.7 | 287.5 | 487.4 | 649.8 | 206.7 |
| 11.8 to 13.0 | 15.4 | 102.3 | 262.7 | 425.9 | 563.7 | 168.3 |
| 13.0 to 14.1 | 13.5 | 91.1 | 222.8 | 365.4 | 504.0 | 133.1 |
| 14.1 to 15.3 | 13.0 | 86.2 | 211.5 | 349.5 | 485.4 | 126.5 |
| 15.3 to 16.5 | 12.1 | 78.8 | 187.0 | 321.8 | 444.9 | 106.0 |
| 16.5 to 17.7 | 14.8 | 89.1 | 221.1 | 369.3 | 496.7 | 112.1 |
| 17.7 to 18.8 | 6.9 | 41.0 | 99.6 | 174.7 | 228.2 | 50.2 |
| 18.8 to 20.0 | 8.5 | 52.3 | 132.1 | 213.0 | 300.4 | 65.8 |
| 20.0 to 21.2 | 5.3 | 31.5 | 76.3 | 132.5 | 184.5 | 37.8 |
| 21.2 to 22.4 | 4.1 | 23.7 | 58.0 | 99.8 | 139.1 | 30.8 |
| 22.4 to 23.6 | 5.8 | 34.3 | 82.1 | 142.8 | 208.6 | 42.5 |
| 24.7 to 25.9 | 0.6 | 3.5 | 8.9 | 15.4 | 26.3 | 5.5 |
| 25.9 to 27.1 | 3.1 | 18.9 | 46.2 | 79.0 | 114.7 | 24.0 |
| 27.1 to 28.3 | 0.1 | 0.3 | 1.1 | 2.5 | 2.7 | 0.5 |
| 30.6 to 31.8 | 1.6 | 7.9 | 19.6 | 35.9 | 50.2 | 9.8 |
| 31.8 to 33.0 | 1.2 | 7.7 | 19.3 | 33.8 | 50.0 | 10.2 |
| 33.0 to 34.2 | 2.4 | 13.4 | 35.8 | 63.2 | 86.8 | 14.7 |
| 34.2 to 35.3 | 1.2 | 6.9 | 17.1 | 32.2 | 39.7 | 7.3 |
| 35.3 to 36.5 | 4.4 | 23.5 | 62.9 | 105.1 | 150.5 | 25.1 |
| 36.5 to 37.7 | 2.5 | 14.1 | 36.3 | 65.1 | 89.7 | 14.7 |
| 37.7 to 38.9 | 3.8 | 20.5 | 51.3 | 96.5 | 127.2 | 22.2 |
| 38.9 to 40.0 | 3.1 | 15.6 | 42.8 | 74.2 | 99.1 | 16.7 |
| 40.0 to 41.2 | 3.3 | 16.0 | 43.1 | 73.1 | 101.4 | 16.5 |
| 41.2 to 42.4 | 2.1 | 10.3 | 27.7 | 48.3 | 62.4 | 10.1 |
| 42.4 to 43.6 | 1.1 | 4.7 | 13.4 | 23.5 | 32.7 | 5.5 |
| 43.6 to 44.8 | 0.9 | 4.7 | 13.8 | 23.3 | 32.0 | 4.6 |
| 44.8 to 45.9 | 1.1 | 4.8 | 13.2 | 23.7 | 31.7 | 4.6 |

These are the peaks of the mean spectrum at 20 K. A peak is a bin, 0.59 meV wide, that stands over three combined standard errors above the dip between it and any higher one. The search starts after the first bin that lies wholly above 0.1 THz, and at most the ten highest are listed.

| Energy (meV) | THz | S (fm² per meV and atom) | Standard error of S over ten batches of directions |
| --- | --- | --- | --- |
| 1.5 | 0.36 | 1.1164 | ±0.0229 |
| 12.7 | 3.06 | 0.3533 | ±0.0043 |
| 14.4 | 3.49 | 0.3302 | ±0.0034 |
| 16.2 | 3.92 | 0.3058 | ±0.0031 |
| 17.4 | 4.20 | 0.3049 | ±0.0031 |
| 19.7 | 4.77 | 0.1858 | ±0.0023 |
| 21.5 | 5.20 | 0.0890 | ±0.0024 |
| 22.7 | 5.48 | 0.1263 | ±0.0019 |
| 36.2 | 8.76 | 0.1049 | ±0.0015 |
| 38.6 | 9.33 | 0.0846 | ±0.0010 |

### Limits

As a test, six supercells were drawn from the harmonic phonons' own distribution of displacements, with zero-point motion. This is the rms force that the harmonic constants miss in them, as a share of the whole, at the first of 100, 300 and 600 K where it passes 40%. The test's supercell is smaller than the phonons', and has harmonic constants of its own. A large share need not shift an element's mean frequency much.

| T (K) | All atoms of ordering F1-1 | Cl | K | Ag | Sn | Au | Tl |
| --- | --- | --- | --- | --- | --- | --- | --- |
| 300 | 41% | 45% | 62% | 69% | 33% | 33% | 52% |

| T (K) | All atoms of ordering F1-6 | Cl | K | Ag | Sn | Au | Tl |
| --- | --- | --- | --- | --- | --- | --- | --- |
| 300 | 43% | 47% | 61% | 60% | 37% | 33% | 52% |

The bars cover the sampling alone. Incoherent scattering, absorption, scattering by several phonons and the modes' widths are left out, as is which Q and E an instrument can reach. For these phonons DFT's structure of ordering F1-6 was relaxed afresh in the learned potential, which changed it by 1.0% in volume and up to 0.32 Å in an atom's place. The phonons are those of the result, which can differ from the search's structure too. In ordering F1-1 41% of the rms force at 300 K isn't harmonic, so its values at that temperature and above are rough. In ordering F1-6 43% of the rms force at 300 K isn't harmonic, so its values at that temperature and above are rough. No separate long-range electric term is added to the phonons, so the splitting of longitudinal from transverse optical modes is missing at Γ and rough near it.

## Powder patterns and thermal motion of polymorph F1

DFT here is VASP in r²SCAN+rVV10.

The phonons here are calculated in the learned interatomic potential that was used for the structure search.

A powder pattern is how a laboratory would recognise the phase. The lines' places follow from the cell by Bragg's law, λ = 2d sin θ, and their strengths from the structure factor F = Σ f·exp(−2π² g·U·g)·exp(2πi g·r), summed over the atoms. Here g is the reciprocal vector of length 1/d, r an atom's place, U its tensor of mean square displacements, and f its scattering strength. For X-rays f starts at the atomic number and falls with sin θ/λ, and for neutrons it's a fixed length, which doesn't grow with the atomic number. Both come from standard tables for neutral, natural atoms. The wavelength is set to λ = 1.5406 Å (copper Kα₁) throughout.

Polymorph F1 is an ensemble of orderings. Patterns were simulated for ordering F1-1 (P1, 45 atoms) and ordering F1-6 (P1, 45 atoms), which stand for 82% and 16% of its weight at 300 K, each for itself and for any uncalculated orderings that are assigned to it. The drawn pattern is their sum with those weights. Each is a periodic ordering, so disorder within a crystal isn't included.

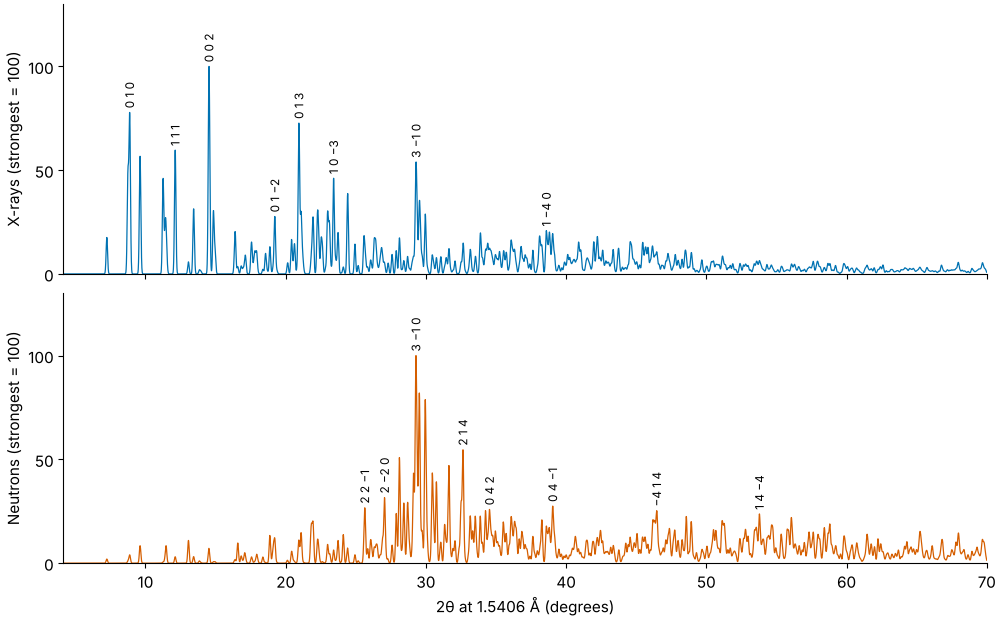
The calculated powder pattern of ordering F1-1 and ordering F1-6, added by their weights as separate crystallites, for X-rays (top) and neutrons (bottom). Lines are given a full width of 0.12°, and some strong peaks are labelled, in the conventional cell of ordering F1-1, by the reflection that adds the most at their top. Every ordering is drawn in its static cell, since not all have an expansion.

### Ordering F1-1

DFT's static cell, in P1, has a = 10.240, b = 10.582 and c = 12.797 Å, with α = 72.3°, β = 88.3° and γ = 80.8°. The thermal strain comes from the learned potential's phonons in twelve strained cells. To first order it is the elastic compliance times Σ E·γ/V, where E is a mode's energy with its zero-point part, γ its Grüneisen tensor and V the volume. At 300 K that gives 0.93%, −0.22% and 0.58% along a, b and c. The cell then has a = 10.338, b = 10.560 and c = 12.876 Å, with α = 73.7°, β = 85.7° and γ = 79.3°, which is 1.6% larger in volume. The fractional coordinates are left as DFT's.

#### Thermal motion

An atom of mass m has U = Σ E·e·e*/(m·ω²), averaged over the mesh's wave vectors and summed over the branches, where E is a mode's energy with its zero-point part and e the atom's part of its eigenvector. These come from the learned potential's harmonic phonons, on a mesh of 8×8×6. A finite mesh misses a little of the longest waves' motion. At 300 K the distinct sites have the following, in Å², with B = 8π²U for the mean.

| Element and Wyckoff letter | x | y | z | Least U | Middle | Greatest | Mean U | B |
| --- | --- | --- | --- | --- | --- | --- | --- | --- |
| Cl a | 0.3995 | 0.1061 | 0.0729 | 0.0258 | 0.0356 | 0.0600 | 0.0405 | 3.19 |
| Cl a | 0.1898 | 0.8816 | 0.0553 | 0.0237 | 0.0386 | 0.0575 | 0.0399 | 3.15 |
| Cl a | 0.3275 | 0.0705 | 0.8079 | 0.0272 | 0.0365 | 0.0581 | 0.0406 | 3.21 |
| Cl a | 0.3733 | 0.5167 | 0.7124 | 0.0276 | 0.0417 | 0.0837 | 0.0510 | 4.03 |
| Cl a | 0.0509 | 0.3185 | 0.6765 | 0.0288 | 0.0395 | 0.0481 | 0.0388 | 3.06 |
| Cl a | 0.0708 | 0.2079 | 0.4352 | 0.0275 | 0.0476 | 0.1179 | 0.0643 | 5.08 |
| Cl a | 0.8929 | 0.5338 | 0.4265 | 0.0282 | 0.0366 | 0.0645 | 0.0431 | 3.40 |
| Cl a | 0.8644 | 0.9476 | 0.4327 | 0.0312 | 0.0330 | 0.0571 | 0.0405 | 3.19 |
| Cl a | 0.8295 | 0.8840 | 0.1830 | 0.0246 | 0.0403 | 0.0522 | 0.0390 | 3.08 |
| Cl a | 0.6118 | 0.7059 | 0.5439 | 0.0267 | 0.0460 | 0.0526 | 0.0418 | 3.30 |
| Cl a | 0.3303 | 0.9264 | 0.4300 | 0.0257 | 0.0380 | 0.1574 | 0.0737 | 5.82 |
| Cl a | 0.5423 | 0.7564 | 0.2618 | 0.0288 | 0.0441 | 0.1068 | 0.0599 | 4.73 |
| Cl a | 0.6988 | 0.2927 | 0.3513 | 0.0336 | 0.0420 | 0.0601 | 0.0452 | 3.57 |
| Cl a | 0.3659 | 0.2886 | 0.2781 | 0.0223 | 0.0391 | 0.0761 | 0.0458 | 3.62 |
| Cl a | 0.4049 | 0.5486 | 0.0218 | 0.0306 | 0.0704 | 0.0742 | 0.0584 | 4.61 |
| Cl a | 0.1833 | 0.7869 | 0.8000 | 0.0265 | 0.0460 | 0.0851 | 0.0525 | 4.15 |
| Cl a | 0.1097 | 0.5625 | 0.1951 | 0.0265 | 0.0402 | 0.0746 | 0.0471 | 3.72 |
| Cl a | 0.0475 | 0.6670 | 0.6062 | 0.0222 | 0.0378 | 0.0501 | 0.0367 | 2.90 |
| Cl a | 0.0503 | 0.1123 | 0.2021 | 0.0233 | 0.0412 | 0.0562 | 0.0402 | 3.17 |
| Cl a | 0.6964 | 0.2308 | 0.0779 | 0.0224 | 0.0441 | 0.0665 | 0.0444 | 3.50 |
| Cl a | 0.7006 | 0.4792 | 0.8229 | 0.0257 | 0.0311 | 0.0458 | 0.0342 | 2.70 |
| Cl a | 0.7419 | 0.5534 | 0.0862 | 0.0325 | 0.0389 | 0.0702 | 0.0472 | 3.73 |
| Cl a | 0.6232 | 0.8860 | 0.9681 | 0.0238 | 0.0366 | 0.0416 | 0.0340 | 2.69 |
| Cl a | 0.8269 | 0.7808 | 0.7787 | 0.0294 | 0.0321 | 0.0893 | 0.0503 | 3.97 |
| Cl a | 0.8997 | 0.0601 | 0.8784 | 0.0299 | 0.0413 | 0.0444 | 0.0385 | 3.04 |
| Cl a | 0.5649 | 0.0471 | 0.5684 | 0.0264 | 0.0645 | 0.0805 | 0.0572 | 4.51 |
| Cl a | 0.7297 | 0.2865 | 0.6307 | 0.0251 | 0.0476 | 0.0551 | 0.0426 | 3.36 |
| K a | 0.9585 | 0.0232 | 0.6440 | 0.0386 | 0.0542 | 0.0897 | 0.0608 | 4.80 |
| K a | 0.5908 | 0.0401 | 0.2988 | 0.0340 | 0.0386 | 0.0498 | 0.0408 | 3.22 |
| Ag a | 0.8327 | 0.5369 | 0.6383 | 0.0326 | 0.0614 | 0.0832 | 0.0591 | 4.66 |
| Ag a | 0.4366 | 0.7592 | 0.0760 | 0.0453 | 0.0591 | 0.0874 | 0.0639 | 5.05 |
| Sn a | 0.1999 | 0.1208 | 0.9604 | 0.0193 | 0.0299 | 0.0345 | 0.0279 | 2.20 |
| Sn a | 0.1073 | 0.3989 | 0.4830 | 0.0193 | 0.0311 | 0.0475 | 0.0326 | 2.58 |
| Sn a | 0.0093 | 0.8913 | 0.2961 | 0.0176 | 0.0255 | 0.0339 | 0.0257 | 2.03 |
| Sn a | 0.4224 | 0.7031 | 0.4322 | 0.0205 | 0.0260 | 0.0411 | 0.0292 | 2.31 |
| Sn a | 0.2378 | 0.4041 | 0.1113 | 0.0174 | 0.0290 | 0.0323 | 0.0262 | 2.07 |
| Sn a | 0.1552 | 0.5691 | 0.7856 | 0.0188 | 0.0287 | 0.0316 | 0.0264 | 2.08 |
| Sn a | 0.8372 | 0.3940 | 0.9955 | 0.0197 | 0.0281 | 0.0360 | 0.0279 | 2.21 |
| Sn a | 0.8801 | 0.8098 | 0.9670 | 0.0262 | 0.0294 | 0.0417 | 0.0324 | 2.56 |
| Sn a | 0.5607 | 0.2860 | 0.5032 | 0.0185 | 0.0277 | 0.0374 | 0.0279 | 2.20 |
| Au a | 0.0899 | 0.3742 | 0.9519 | 0.0216 | 0.0229 | 0.0260 | 0.0235 | 1.86 |
| Au a | 0.3488 | 0.4624 | 0.4710 | 0.0183 | 0.0224 | 0.0330 | 0.0246 | 1.94 |
| Au a | 0.1757 | 0.6752 | 0.3679 | 0.0177 | 0.0273 | 0.0615 | 0.0355 | 2.80 |
| Tl a | 0.5822 | 0.1955 | 0.8644 | 0.0338 | 0.0483 | 0.0566 | 0.0463 | 3.65 |
| Tl a | 0.5168 | 0.7800 | 0.7797 | 0.0430 | 0.0507 | 0.0828 | 0.0588 | 4.64 |

| T (K) | Mean U of Cl | Mean U of K | Mean U of Ag | Mean U of Sn | Mean U of Au | Mean U of Tl |
| --- | --- | --- | --- | --- | --- | --- |
| 0 | 0.0051 | 0.0057 | 0.0040 | 0.0022 | 0.0018 | 0.0029 |
| 100 | 0.0163 | 0.0178 | 0.0208 | 0.0098 | 0.0095 | 0.0177 |
| 200 | 0.0311 | 0.0342 | 0.0411 | 0.0191 | 0.0186 | 0.0351 |
| 300 | 0.0462 | 0.0508 | 0.0615 | 0.0285 | 0.0279 | 0.0525 |
| 400 | 0.0614 | 0.0675 | 0.0819 | 0.0379 | 0.0371 | 0.0700 |
| 600 | 0.0918 | 0.1011 | 0.1228 | 0.0568 | 0.0556 | 0.1050 |
| 900 | 0.1376 | 0.1515 | 0.1841 | 0.0851 | 0.0834 | 0.1574 |

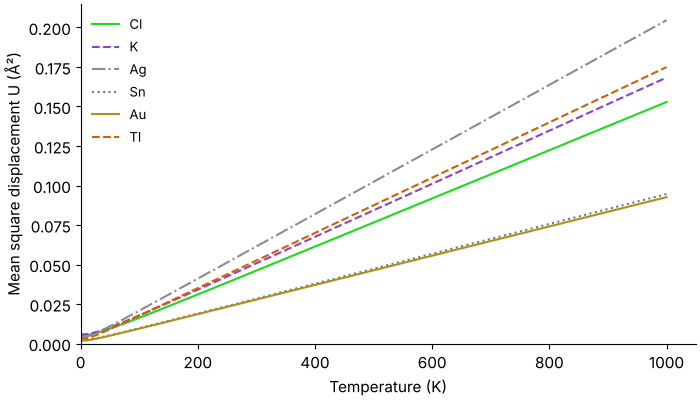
The harmonic mean square displacement along one direction in ordering F1-1, averaged over directions and over each element's atoms. What remains at 0 K is zero-point motion.

#### The strongest X-ray line, worked through

For 0 1 0, d = 9.9831 Å, so 2θ = 8.85° and sin θ/λ = 0.0501 per Å. Each element's sum is over its atoms in the calculated cell of 45, and holds their phases and thermal factors.

| Element | f (electrons) | Sum, real part | Imaginary part |
| --- | --- | --- | --- |
| Cl | 16.51 | 1.555 | −0.609 |
| K | 18.20 | 1.941 | 0.391 |
| Ag | 46.14 | −0.902 | −1.209 |
| Sn | 48.93 | −1.954 | 0.498 |
| Au | 77.93 | −2.119 | 0.053 |
| Tl | 79.81 | 0.517 | −0.035 |

Adding f times each sum gives |F| = 202.8 electrons. The line's strength is |F|² times the number of equivalent reflections, 2, times the Lorentz and polarisation factor (1 + cos²2θ)/(sin²θ·cos θ) = 332.9. Neutrons have the same form without the factor 1 + cos²2θ.

#### Lines

From 2θ = 3.1° to 70°, 868 distinct reflections reach 1% of the strongest for X-rays or for neutrons. These are the 150 strongest. Reflections that overlap are listed apart.

| h k l | d (Å) | 2θ (°) | Equivalents | X-ray F (electrons) | X-ray strength (strongest = 100) | Neutron F (fm) | Neutron strength (strongest = 100) |
| --- | --- | --- | --- | --- | --- | --- | --- |
| 0 0 1 | 12.3543 | 7.15 | 2 | 74.4 | 20.7 | 6.1 | 3.0 |
| 1 0 0 | 10.1540 | 8.70 | 2 | 149.5 | 56.2 | 4.1 | 0.9 |
| 0 1 0 | 9.9831 | 8.85 | 2 | 202.8 | 100.0 | 11.0 | 6.4 |
| 0 1 1 | 9.0641 | 9.75 | 2 | 191.0 | 72.9 | 17.6 | 13.6 |
| 1 0 1 | 7.9421 | 11.13 | 2 | 68.0 | 7.1 | 20.3 | 14.0 |
| 1 1 0 | 7.8256 | 11.30 | 2 | 119.5 | 21.2 | 4.8 | 0.8 |
| 1 0 −1 | 7.7503 | 11.41 | 2 | 206.5 | 62.1 | 5.1 | 0.8 |
| 1 1 1 | 7.4391 | 11.89 | 2 | 239.9 | 77.1 | 13.3 | 5.2 |
| 0 1 −1 | 6.9007 | 12.82 | 2 | 85.6 | 8.4 | 26.7 | 18.2 |
| 1 −1 0 | 6.5743 | 13.46 | 2 | 190.8 | 38.0 | 14.7 | 5.0 |
| 0 0 2 | 6.1772 | 14.33 | 2 | 310.3 | 88.3 | 22.8 | 10.7 |
| 0 1 2 | 6.0398 | 14.65 | 2 | 223.4 | 43.7 | 7.4 | 1.1 |
| 1 1 −1 | 6.0093 | 14.73 | 2 | 221.9 | 42.7 | 7.9 | 1.2 |
| 1 1 2 | 5.5120 | 16.07 | 2 | 187.5 | 25.5 | 10.7 | 1.9 |
| 1 −1 1 | 5.4469 | 16.26 | 2 | 76.9 | 4.2 | 31.4 | 15.7 |
| 0 2 0 | 4.9916 | 17.75 | 2 | 150.2 | 13.3 | 9.9 | 1.3 |
| 1 2 1 | 4.9780 | 17.80 | 2 | 151.7 | 13.5 | 22.9 | 7.0 |
| −1 1 2 | 4.9201 | 18.01 | 2 | 145.5 | 12.2 | 15.0 | 2.9 |
| 1 2 0 | 4.8209 | 18.39 | 2 | 159.7 | 14.0 | 5.0 | 0.3 |
| 0 1 −2 | 4.7104 | 18.82 | 2 | 261.9 | 36.0 | 39.3 | 18.5 |
| 2 0 −1 | 4.6553 | 19.05 | 2 | 148.2 | 11.2 | 39.8 | 18.5 |
| 2 1 −1 | 4.3120 | 20.58 | 2 | 214.2 | 20.0 | 9.0 | 0.8 |
| −1 2 1 | 4.2732 | 20.77 | 2 | 198.3 | 16.8 | 8.5 | 0.7 |
| 2 −1 0 | 4.2395 | 20.94 | 2 | 313.2 | 41.3 | 40.9 | 16.3 |
| 0 1 3 | 4.2349 | 20.96 | 2 | 335.9 | 47.4 | 13.4 | 1.7 |
| 1 −2 0 | 4.2018 | 21.13 | 2 | 295.3 | 36.0 | 50.0 | 24.0 |
| 2 1 2 | 4.1590 | 21.35 | 2 | 295.5 | 35.3 | 55.9 | 29.3 |
| 1 2 −1 | 4.1238 | 21.53 | 2 | 96.9 | 3.7 | 43.6 | 17.6 |
| 0 0 3 | 4.1181 | 21.56 | 2 | 132.0 | 6.9 | 41.3 | 15.7 |
| 1 1 3 | 4.0535 | 21.91 | 2 | 248.4 | 23.6 | 35.6 | 11.3 |
| 2 2 1 | 4.0081 | 22.16 | 2 | 244.1 | 22.3 | 5.6 | 0.3 |
| 2 2 0 | 3.9128 | 22.71 | 2 | 328.8 | 38.4 | 43.0 | 15.4 |
| −1 2 2 | 3.8929 | 22.83 | 2 | 297.6 | 31.2 | 42.2 | 14.7 |
| 2 0 −2 | 3.8751 | 22.93 | 2 | 201.8 | 14.2 | 11.0 | 1.0 |
| 1 0 3 | 3.8498 | 23.08 | 2 | 221.0 | 16.8 | 32.3 | 8.4 |
| 1 0 −3 | 3.7835 | 23.49 | 2 | 440.4 | 64.2 | 38.0 | 11.3 |
| −1 1 3 | 3.7782 | 23.53 | 2 | 273.6 | 24.7 | 14.9 | 1.7 |
| 1 −2 1 | 3.7365 | 23.79 | 2 | 121.5 | 4.8 | 54.0 | 22.2 |
| 1 2 3 | 3.6682 | 24.24 | 2 | 379.4 | 44.6 | 33.3 | 8.1 |
| 2 1 −2 | 3.5658 | 24.95 | 2 | 263.5 | 20.3 | 32.3 | 7.3 |
| 2 2 −1 | 3.5030 | 25.41 | 2 | 109.2 | 3.4 | 75.7 | 38.5 |
| 0 1 −3 | 3.4870 | 25.52 | 2 | 165.0 | 7.6 | 48.8 | 15.8 |
| 0 3 1 | 3.4583 | 25.74 | 2 | 287.7 | 22.6 | 37.1 | 9.0 |
| 0 2 −2 | 3.4504 | 25.80 | 2 | 257.7 | 18.1 | 36.5 | 8.7 |
| 3 0 0 | 3.3847 | 26.31 | 2 | 224.9 | 13.2 | 32.7 | 6.7 |
| 2 −2 0 | 3.2872 | 27.10 | 2 | 155.5 | 5.9 | 91.1 | 49.2 |
| 3 0 1 | 3.2853 | 27.12 | 2 | 222.2 | 12.1 | 48.0 | 13.7 |
| 2 0 3 | 3.2380 | 27.52 | 2 | 174.5 | 7.2 | 81.8 | 38.5 |
| 2 2 3 | 3.2373 | 27.53 | 2 | 191.3 | 8.7 | 84.6 | 41.2 |
| 3 1 −1 | 3.1739 | 28.09 | 2 | 97.5 | 2.2 | 48.7 | 13.1 |
| 1 −2 2 | 3.1669 | 28.16 | 2 | 27.8 | 0.2 | 50.6 | 14.1 |
| 2 0 −3 | 3.1600 | 28.22 | 2 | 190.4 | 8.2 | 65.8 | 23.8 |
| 2 3 1 | 3.1436 | 28.37 | 2 | 224.5 | 11.2 | 93.2 | 47.2 |
| 3 1 2 | 3.1294 | 28.50 | 2 | 242.2 | 12.9 | 72.4 | 28.2 |
| −2 2 2 | 3.1206 | 28.58 | 2 | 123.3 | 3.3 | 50.5 | 13.6 |
| −2 1 3 | 3.1047 | 28.73 | 2 | 113.6 | 2.8 | 59.1 | 18.5 |
| −1 3 1 | 3.1020 | 28.76 | 2 | 100.7 | 2.2 | 51.9 | 14.3 |
| 2 3 2 | 3.0597 | 29.16 | 2 | 133.9 | 3.8 | 65.5 | 22.1 |
| 2 −2 1 | 3.0552 | 29.21 | 2 | 242.6 | 12.3 | 81.9 | 34.5 |
| 3 −1 0 | 3.0495 | 29.26 | 2 | 375.9 | 29.4 | 139.7 | 100.0 |
| 1 3 3 | 3.0451 | 29.31 | 2 | 219.2 | 10.0 | 55.1 | 15.5 |
| 2 3 0 | 3.0334 | 29.42 | 2 | 182.6 | 6.9 | 63.8 | 20.6 |
| 0 3 3 | 3.0214 | 29.54 | 2 | 76.6 | 1.2 | 104.9 | 55.4 |
| 0 2 4 | 3.0199 | 29.56 | 2 | 334.2 | 22.8 | 79.4 | 31.7 |
| 1 3 −1 | 3.0153 | 29.60 | 2 | 293.9 | 17.6 | 98.5 | 48.6 |
| 0 3 −1 | 3.0138 | 29.62 | 2 | 190.2 | 7.3 | 115.0 | 66.3 |
| 1 −3 0 | 3.0122 | 29.63 | 2 | 271.7 | 15.0 | 40.4 | 8.2 |
| −1 3 2 | 3.0051 | 29.70 | 2 | 208.8 | 8.8 | 59.9 | 17.9 |
| 2 2 −2 | 3.0046 | 29.71 | 2 | 206.1 | 8.6 | 53.7 | 14.3 |
| −3 1 1 | 3.0033 | 29.72 | 2 | 124.0 | 3.1 | 48.8 | 11.9 |
| 3 0 2 | 2.9999 | 29.76 | 2 | 130.3 | 3.4 | 49.0 | 11.9 |
| −1 1 4 | 2.9894 | 29.86 | 2 | 295.1 | 17.4 | 127.8 | 80.5 |
| 3 2 2 | 2.9725 | 30.04 | 2 | 210.6 | 8.7 | 105.0 | 53.8 |
| 3 0 −2 | 2.9376 | 30.40 | 2 | 61.2 | 0.7 | 54.0 | 13.9 |
| 1 0 −4 | 2.9346 | 30.44 | 2 | 241.3 | 11.1 | 116.7 | 64.8 |
| 2 1 −3 | 2.9284 | 30.50 | 2 | 68.6 | 0.9 | 52.0 | 12.8 |
| 3 2 −1 | 2.8447 | 31.42 | 2 | 303.5 | 16.5 | 128.8 | 74.3 |
| 3 1 −2 | 2.8337 | 31.55 | 2 | 234.1 | 9.7 | 56.0 | 14.0 |
| 2 −1 3 | 2.8232 | 31.67 | 2 | 132.9 | 3.1 | 93.2 | 38.3 |
| 2 3 3 | 2.8224 | 31.68 | 2 | 211.2 | 7.8 | 62.2 | 17.1 |
| 2 1 4 | 2.8170 | 31.74 | 2 | 240.8 | 10.1 | 116.5 | 59.8 |
| −3 1 2 | 2.8028 | 31.90 | 2 | 94.2 | 1.5 | 52.9 | 12.2 |
| −2 2 3 | 2.8015 | 31.92 | 2 | 238.4 | 9.8 | 57.3 | 14.3 |
| −1 2 4 | 2.7978 | 31.96 | 2 | 97.2 | 1.6 | 64.5 | 18.0 |
| 3 1 3 | 2.7814 | 32.16 | 2 | 268.9 | 12.3 | 82.1 | 29.0 |
| 2 3 −1 | 2.7814 | 32.16 | 2 | 44.3 | 0.3 | 69.2 | 20.6 |
| −1 3 3 | 2.7666 | 32.33 | 2 | 86.6 | 1.3 | 63.7 | 17.2 |
| 3 2 3 | 2.7125 | 33.00 | 2 | 221.1 | 7.9 | 74.5 | 22.7 |
| 3 3 1 | 2.6814 | 33.39 | 2 | 301.8 | 14.3 | 31.0 | 3.9 |
| 0 3 4 | 2.6522 | 33.77 | 2 | 97.8 | 1.5 | 81.2 | 25.8 |
| 1 3 −2 | 2.6419 | 33.90 | 2 | 299.8 | 13.6 | 47.9 | 8.9 |
| −2 3 1 | 2.6387 | 33.95 | 2 | 91.0 | 1.3 | 76.9 | 23.0 |
| 1 −1 4 | 2.6349 | 34.00 | 2 | 247.1 | 9.2 | 79.6 | 24.5 |
| 3 3 2 | 2.6324 | 34.03 | 2 | 283.5 | 12.1 | 64.3 | 16.0 |
| 1 4 2 | 2.6106 | 34.32 | 2 | 127.8 | 2.4 | 74.7 | 21.2 |
| 2 0 −4 | 2.6100 | 34.33 | 2 | 213.8 | 6.7 | 61.9 | 14.6 |
| 3 3 0 | 2.6085 | 34.35 | 2 | 65.6 | 0.6 | 60.6 | 13.9 |
| 3 0 −3 | 2.5834 | 34.70 | 2 | 148.6 | 3.2 | 73.0 | 19.9 |
| 0 4 2 | 2.5697 | 34.89 | 2 | 281.6 | 11.3 | 96.8 | 34.6 |
| 0 1 5 | 2.5670 | 34.92 | 2 | 224.8 | 7.2 | 60.8 | 13.6 |
| 3 2 −2 | 2.5545 | 35.10 | 2 | 310.6 | 13.6 | 53.9 | 10.6 |
| 4 0 0 | 2.5385 | 35.33 | 2 | 249.5 | 8.6 | 84.1 | 25.5 |
| 1 1 5 | 2.5313 | 35.43 | 2 | 288.6 | 11.5 | 61.1 | 13.4 |
| 1 4 0 | 2.5268 | 35.50 | 2 | 208.1 | 5.9 | 65.7 | 15.4 |
| 1 2 5 | 2.4946 | 35.97 | 2 | 292.7 | 11.4 | 87.6 | 26.7 |
| 3 3 3 | 2.4797 | 36.20 | 2 | 235.1 | 7.3 | 61.0 | 12.8 |
| 2 3 −2 | 2.4772 | 36.23 | 2 | 197.1 | 5.1 | 78.3 | 21.1 |
| 0 0 5 | 2.4709 | 36.33 | 2 | 47.1 | 0.3 | 64.0 | 14.0 |
| 3 2 4 | 2.4129 | 37.23 | 2 | 158.7 | 3.1 | 70.9 | 16.5 |
| −1 4 1 | 2.4032 | 37.39 | 2 | 229.3 | 6.4 | 60.8 | 12.0 |
| 4 −1 0 | 2.3647 | 38.02 | 2 | 340.3 | 13.7 | 20.4 | 1.3 |
| 1 −4 0 | 2.3322 | 38.57 | 2 | 443.9 | 22.5 | 84.0 | 21.7 |
| −3 2 3 | 2.3319 | 38.58 | 2 | 317.3 | 11.5 | 77.4 | 18.4 |
| 4 0 −2 | 2.3277 | 38.65 | 2 | 240.9 | 6.6 | 70.8 | 15.3 |
| 0 4 −1 | 2.3265 | 38.67 | 2 | 394.8 | 17.7 | 107.4 | 35.3 |
| 0 4 4 | 2.2660 | 39.75 | 2 | 263.5 | 7.4 | 66.6 | 12.9 |
| 4 0 3 | 2.1854 | 41.28 | 2 | 221.9 | 4.8 | 81.7 | 18.2 |
| 3 4 3 | 2.1852 | 41.28 | 2 | 192.9 | 3.7 | 71.7 | 14.0 |
| 4 −1 2 | 2.1786 | 41.41 | 2 | 484.0 | 22.9 | 81.9 | 18.2 |
| 4 2 −2 | 2.1560 | 41.87 | 2 | 410.9 | 16.1 | 64.9 | 11.2 |
| 3 4 4 | 2.0566 | 43.99 | 2 | 396.3 | 13.4 | 46.8 | 5.3 |
| 3 0 5 | 2.0198 | 44.84 | 2 | 319.1 | 8.3 | 81.2 | 15.5 |
| 2 5 3 | 2.0163 | 44.92 | 2 | 239.0 | 4.6 | 95.2 | 21.3 |
| 4 4 1 | 2.0057 | 45.17 | 2 | 389.0 | 12.1 | 61.0 | 8.6 |
| 1 2 −5 | 1.9883 | 45.59 | 2 | 275.2 | 6.0 | 98.5 | 22.2 |
| 4 0 4 | 1.9855 | 45.66 | 2 | 307.9 | 7.4 | 80.3 | 14.7 |
| 1 −2 5 | 1.9515 | 46.50 | 2 | 234.5 | 4.1 | 73.2 | 11.8 |
| −2 4 4 | 1.9464 | 46.63 | 2 | 270.0 | 5.4 | 77.6 | 13.3 |
| 4 0 −4 | 1.9376 | 46.85 | 2 | 173.4 | 2.2 | 87.1 | 16.6 |
| 1 −3 4 | 1.9374 | 46.86 | 2 | 306.0 | 6.9 | 74.8 | 12.2 |
| 3 5 2 | 1.9361 | 46.89 | 2 | 185.7 | 2.5 | 102.7 | 23.0 |
| −1 5 3 | 1.9191 | 47.33 | 2 | 230.8 | 3.8 | 86.6 | 16.1 |
| −4 1 4 | 1.9161 | 47.41 | 2 | 297.2 | 6.4 | 99.8 | 21.3 |
| 5 2 3 | 1.9066 | 47.66 | 2 | 285.1 | 5.8 | 105.6 | 23.6 |
| 2 −2 5 | 1.8365 | 49.60 | 2 | 275.0 | 4.9 | 101.0 | 20.2 |
| −4 2 4 | 1.8306 | 49.77 | 2 | 288.5 | 5.4 | 108.3 | 23.1 |
| 3 −3 3 | 1.8156 | 50.21 | 2 | 120.7 | 0.9 | 79.3 | 12.2 |
| 3 3 −4 | 1.7974 | 50.75 | 2 | 218.5 | 2.9 | 81.8 | 12.8 |
| 3 −4 1 | 1.7912 | 50.94 | 2 | 207.1 | 2.6 | 79.6 | 12.0 |
| −2 5 3 | 1.7710 | 51.56 | 2 | 299.1 | 5.3 | 106.3 | 21.0 |
| 1 4 −4 | 1.7312 | 52.84 | 2 | 278.2 | 4.4 | 126.9 | 28.7 |
| 5 4 3 | 1.7278 | 52.95 | 2 | 134.8 | 1.0 | 89.5 | 14.2 |
| 4 1 −5 | 1.7015 | 53.84 | 2 | 125.8 | 0.9 | 88.2 | 13.5 |
| 6 0 0 | 1.6923 | 54.15 | 2 | 186.2 | 1.8 | 96.9 | 16.1 |
| 4 3 −4 | 1.6467 | 55.78 | 2 | 158.2 | 1.2 | 98.7 | 15.9 |
| −1 5 6 | 1.6150 | 56.97 | 2 | 132.4 | 0.8 | 89.8 | 12.8 |
| 1 2 8 | 1.6043 | 57.39 | 2 | 160.8 | 1.2 | 87.6 | 12.0 |
| 3 −5 0 | 1.6029 | 57.44 | 2 | 258.0 | 3.1 | 101.1 | 16.0 |
| 5 5 1 | 1.5998 | 57.57 | 2 | 161.8 | 1.2 | 94.1 | 13.8 |
| 1 3 8 | 1.5811 | 58.31 | 2 | 263.0 | 3.1 | 88.3 | 11.9 |

### Ordering F1-6

DFT's static cell, in P1, has a = 10.189, b = 10.528 and c = 12.798 Å, with α = 72.4°, β = 87.5° and γ = 80.8°. No thermal expansion could be calculated for it, so that cell is used, and a warm sample's lines would shift.

#### Thermal motion

An atom of mass m has U = Σ E·e·e*/(m·ω²), averaged over the mesh's wave vectors and summed over the branches, where E is a mode's energy with its zero-point part and e the atom's part of its eigenvector. These come from the learned potential's harmonic phonons, on a mesh of 8×8×6. A finite mesh misses a little of the longest waves' motion. At 300 K the distinct sites have the following, in Å², with B = 8π²U for the mean.

| Element and Wyckoff letter | x | y | z | Least U | Middle | Greatest | Mean U | B |
| --- | --- | --- | --- | --- | --- | --- | --- | --- |
| Cl a | 0.4001 | 0.1089 | 0.0715 | 0.0257 | 0.0367 | 0.0592 | 0.0405 | 3.20 |
| Cl a | 0.1922 | 0.8846 | 0.0449 | 0.0251 | 0.0383 | 0.0667 | 0.0434 | 3.42 |
| Cl a | 0.3403 | 0.0862 | 0.8016 | 0.0301 | 0.0384 | 0.0726 | 0.0470 | 3.71 |
| Cl a | 0.3789 | 0.5128 | 0.7149 | 0.0292 | 0.0465 | 0.1201 | 0.0653 | 5.15 |
| Cl a | 0.0451 | 0.3169 | 0.6758 | 0.0300 | 0.0386 | 0.0499 | 0.0395 | 3.12 |
| Cl a | 0.0666 | 0.2168 | 0.4239 | 0.0276 | 0.0490 | 0.1018 | 0.0595 | 4.69 |
| Cl a | 0.8855 | 0.5380 | 0.4321 | 0.0282 | 0.0389 | 0.0593 | 0.0421 | 3.33 |
| Cl a | 0.8690 | 0.9383 | 0.4286 | 0.0329 | 0.0339 | 0.0587 | 0.0418 | 3.30 |
| Cl a | 0.8320 | 0.8836 | 0.1757 | 0.0257 | 0.0409 | 0.0535 | 0.0400 | 3.16 |
| Cl a | 0.6089 | 0.7069 | 0.5460 | 0.0278 | 0.0437 | 0.0546 | 0.0420 | 3.32 |
| Cl a | 0.3191 | 0.9202 | 0.4411 | 0.0289 | 0.0382 | 0.1456 | 0.0709 | 5.60 |
| Cl a | 0.5423 | 0.7560 | 0.2643 | 0.0296 | 0.0415 | 0.0973 | 0.0561 | 4.43 |
| Cl a | 0.7046 | 0.2884 | 0.3621 | 0.0345 | 0.0383 | 0.0639 | 0.0455 | 3.59 |
| Cl a | 0.3702 | 0.3043 | 0.2743 | 0.0230 | 0.0405 | 0.0946 | 0.0527 | 4.16 |
| Cl a | 0.4014 | 0.5557 | 0.0149 | 0.0313 | 0.0758 | 0.0850 | 0.0641 | 5.06 |
| Cl a | 0.1913 | 0.7935 | 0.7911 | 0.0285 | 0.0641 | 0.0975 | 0.0634 | 5.00 |
| Cl a | 0.1015 | 0.5659 | 0.1894 | 0.0275 | 0.0395 | 0.0789 | 0.0486 | 3.84 |
| Cl a | 0.0580 | 0.6651 | 0.6023 | 0.0225 | 0.0422 | 0.0513 | 0.0387 | 3.05 |
| Cl a | 0.0557 | 0.1107 | 0.1991 | 0.0236 | 0.0425 | 0.0589 | 0.0417 | 3.29 |
| Cl a | 0.6996 | 0.2277 | 0.0849 | 0.0221 | 0.0470 | 0.0740 | 0.0477 | 3.77 |
| Cl a | 0.6949 | 0.4750 | 0.8311 | 0.0269 | 0.0299 | 0.0465 | 0.0344 | 2.72 |
| Cl a | 0.7391 | 0.5508 | 0.0963 | 0.0348 | 0.0396 | 0.0655 | 0.0466 | 3.68 |
| Cl a | 0.6215 | 0.8804 | 0.9618 | 0.0259 | 0.0358 | 0.0477 | 0.0365 | 2.88 |
| Cl a | 0.8317 | 0.7675 | 0.7763 | 0.0299 | 0.0347 | 0.0868 | 0.0505 | 3.99 |
| Cl a | 0.8983 | 0.0567 | 0.8765 | 0.0304 | 0.0394 | 0.0433 | 0.0377 | 2.98 |
| Cl a | 0.5726 | 0.0390 | 0.5757 | 0.0264 | 0.0559 | 0.0954 | 0.0592 | 4.68 |
| Cl a | 0.7172 | 0.2904 | 0.6418 | 0.0242 | 0.0471 | 0.0611 | 0.0441 | 3.48 |
| K a | 0.5898 | 0.1929 | 0.8721 | 0.0295 | 0.0458 | 0.0655 | 0.0469 | 3.70 |
| K a | 0.5107 | 0.7767 | 0.7759 | 0.0443 | 0.0618 | 0.0774 | 0.0612 | 4.83 |
| Ag a | 0.8339 | 0.5449 | 0.6474 | 0.0341 | 0.0559 | 0.0909 | 0.0603 | 4.76 |
| Ag a | 0.4375 | 0.7547 | 0.0850 | 0.0457 | 0.0549 | 0.1056 | 0.0687 | 5.43 |
| Sn a | 0.2047 | 0.1255 | 0.9558 | 0.0215 | 0.0293 | 0.0384 | 0.0297 | 2.35 |
| Sn a | 0.1006 | 0.4020 | 0.4818 | 0.0192 | 0.0330 | 0.0435 | 0.0319 | 2.52 |
| Sn a | 0.0138 | 0.8874 | 0.2879 | 0.0184 | 0.0265 | 0.0347 | 0.0265 | 2.09 |
| Sn a | 0.4195 | 0.7003 | 0.4360 | 0.0207 | 0.0297 | 0.0404 | 0.0303 | 2.39 |
| Sn a | 0.2374 | 0.4051 | 0.1088 | 0.0178 | 0.0304 | 0.0352 | 0.0278 | 2.19 |
| Sn a | 0.1575 | 0.5729 | 0.7837 | 0.0189 | 0.0306 | 0.0412 | 0.0302 | 2.39 |
| Sn a | 0.8358 | 0.3964 | 0.0001 | 0.0197 | 0.0293 | 0.0363 | 0.0285 | 2.25 |
| Sn a | 0.8774 | 0.8055 | 0.9653 | 0.0276 | 0.0304 | 0.0415 | 0.0332 | 2.62 |
| Sn a | 0.5584 | 0.2804 | 0.5117 | 0.0194 | 0.0261 | 0.0401 | 0.0285 | 2.25 |
| Au a | 0.0880 | 0.3773 | 0.9493 | 0.0219 | 0.0246 | 0.0273 | 0.0246 | 1.94 |
| Au a | 0.3466 | 0.4580 | 0.4697 | 0.0189 | 0.0231 | 0.0334 | 0.0251 | 1.98 |
| Au a | 0.1799 | 0.6698 | 0.3569 | 0.0187 | 0.0270 | 0.0629 | 0.0362 | 2.86 |
| Tl a | 0.9497 | 0.0227 | 0.6407 | 0.0397 | 0.0523 | 0.1219 | 0.0713 | 5.63 |
| Tl a | 0.5895 | 0.0412 | 0.3058 | 0.0375 | 0.0388 | 0.0468 | 0.0411 | 3.24 |

| T (K) | Mean U of Cl | Mean U of K | Mean U of Ag | Mean U of Sn | Mean U of Au | Mean U of Tl |
| --- | --- | --- | --- | --- | --- | --- |
| 0 | 0.0052 | 0.0060 | 0.0041 | 0.0022 | 0.0018 | 0.0029 |
| 100 | 0.0170 | 0.0189 | 0.0218 | 0.0102 | 0.0097 | 0.0189 |
| 200 | 0.0324 | 0.0363 | 0.0431 | 0.0198 | 0.0192 | 0.0375 |
| 300 | 0.0481 | 0.0540 | 0.0645 | 0.0296 | 0.0287 | 0.0562 |
| 400 | 0.0640 | 0.0718 | 0.0859 | 0.0394 | 0.0382 | 0.0749 |
| 600 | 0.0957 | 0.1076 | 0.1288 | 0.0591 | 0.0572 | 0.1122 |
| 900 | 0.1434 | 0.1612 | 0.1932 | 0.0886 | 0.0858 | 0.1683 |

#### The strongest X-ray line, worked through

For 1 1 −1, d = 5.9166 Å, so 2θ = 14.96° and sin θ/λ = 0.0845 per Å. Each element's sum is over its atoms in the calculated cell of 45, and holds their phases and thermal factors.

| Element | f (electrons) | Sum, real part | Imaginary part |
| --- | --- | --- | --- |
| Cl | 15.69 | 2.282 | 0.032 |
| K | 17.19 | −0.130 | −0.592 |
| Ag | 44.73 | 0.643 | −0.360 |
| Sn | 47.25 | −1.427 | −0.365 |
| Au | 76.18 | −2.465 | 0.794 |
| Tl | 77.90 | −0.919 | 1.718 |

Adding f times each sum gives |F| = 304.7 electrons. The line's strength is |F|² times the number of equivalent reflections, 2, times the Lorentz and polarisation factor (1 + cos²2θ)/(sin²θ·cos θ) = 115.0. Neutrons have the same form without the factor 1 + cos²2θ.

#### Lines

From 2θ = 3.1° to 70°, 849 distinct reflections reach 1% of the strongest for X-rays or for neutrons. These are the 150 strongest. Reflections that overlap are listed apart.

| h k l | d (Å) | 2θ (°) | Equivalents | X-ray F (electrons) | X-ray strength (strongest = 100) | Neutron F (fm) | Neutron strength (strongest = 100) |
| --- | --- | --- | --- | --- | --- | --- | --- |
| 0 0 1 | 12.1962 | 7.24 | 2 | 81.0 | 30.7 | 6.2 | 2.6 |
| 1 0 0 | 10.0570 | 8.79 | 2 | 175.7 | 97.6 | 11.0 | 5.7 |
| 0 1 0 | 9.9128 | 8.91 | 2 | 122.9 | 46.4 | 8.1 | 3.0 |
| 0 1 1 | 9.1536 | 9.65 | 2 | 129.9 | 44.1 | 13.4 | 7.0 |
| 1 0 −1 | 7.7786 | 11.37 | 2 | 201.2 | 76.2 | 15.7 | 7.0 |
| 1 0 1 | 7.7401 | 11.42 | 2 | 136.6 | 34.8 | 14.4 | 5.8 |
| 1 1 0 | 7.6784 | 11.52 | 2 | 174.7 | 56.0 | 9.7 | 2.6 |
| 1 1 1 | 7.2929 | 12.13 | 2 | 202.2 | 67.5 | 9.6 | 2.3 |
| 1 −1 0 | 6.5701 | 13.47 | 2 | 193.7 | 50.1 | 13.3 | 3.6 |
| −1 1 1 | 6.3447 | 13.95 | 2 | 99.2 | 12.2 | 10.7 | 2.1 |
| 0 0 2 | 6.0981 | 14.51 | 2 | 228.3 | 59.7 | 18.1 | 5.7 |
| 0 1 2 | 6.0703 | 14.58 | 2 | 271.3 | 83.5 | 10.7 | 2.0 |
| 1 1 −1 | 5.9166 | 14.96 | 2 | 304.7 | 100.0 | 18.2 | 5.5 |
| 1 1 2 | 5.4163 | 16.35 | 2 | 219.4 | 43.3 | 22.4 | 6.9 |
| 1 −1 1 | 5.3501 | 16.56 | 2 | 90.3 | 7.1 | 30.6 | 12.6 |
| 1 0 −2 | 5.2262 | 16.95 | 2 | 152.8 | 19.5 | 23.6 | 7.2 |
| 1 0 2 | 5.2028 | 17.03 | 2 | 128.4 | 13.6 | 7.9 | 0.8 |
| 0 2 1 | 5.1640 | 17.16 | 2 | 160.8 | 21.1 | 23.1 | 6.7 |
| −1 1 2 | 5.0023 | 17.72 | 2 | 225.5 | 38.8 | 11.5 | 1.6 |
| 1 2 0 | 4.7464 | 18.68 | 2 | 141.9 | 13.8 | 3.9 | 0.2 |
| 2 1 1 | 4.6910 | 18.90 | 2 | 174.2 | 20.2 | 14.6 | 2.2 |
| 2 0 −1 | 4.6572 | 19.04 | 2 | 58.9 | 2.3 | 35.9 | 13.2 |
| 2 0 1 | 4.6406 | 19.11 | 2 | 197.0 | 25.3 | 43.7 | 19.4 |
| 0 1 −2 | 4.6128 | 19.23 | 2 | 191.1 | 23.5 | 26.5 | 7.1 |
| 0 2 2 | 4.5768 | 19.38 | 2 | 135.6 | 11.7 | 13.7 | 1.9 |
| 1 2 2 | 4.4028 | 20.15 | 2 | 237.9 | 33.1 | 4.2 | 0.2 |
| −1 2 1 | 4.3230 | 20.53 | 2 | 203.9 | 23.4 | 4.2 | 0.2 |
| 2 1 −1 | 4.2624 | 20.82 | 2 | 202.3 | 22.4 | 13.8 | 1.6 |
| 0 1 3 | 4.2338 | 20.97 | 2 | 372.2 | 74.6 | 15.3 | 2.0 |
| 2 −1 0 | 4.2284 | 20.99 | 2 | 323.6 | 56.2 | 42.1 | 15.0 |
| 1 −2 0 | 4.1960 | 21.16 | 2 | 186.8 | 18.4 | 39.2 | 12.8 |
| 0 0 3 | 4.0654 | 21.84 | 2 | 164.1 | 13.3 | 35.2 | 9.7 |
| 2 1 2 | 4.0552 | 21.90 | 2 | 226.7 | 25.3 | 46.6 | 16.9 |
| 1 2 −1 | 4.0503 | 21.93 | 2 | 202.5 | 20.1 | 46.1 | 16.6 |
| 1 1 3 | 3.9898 | 22.26 | 2 | 165.2 | 13.0 | 27.8 | 5.8 |
| −1 2 2 | 3.9632 | 22.42 | 2 | 152.3 | 10.9 | 32.3 | 7.8 |
| 2 0 −2 | 3.8893 | 22.85 | 2 | 228.7 | 23.5 | 17.6 | 2.2 |
| 2 −1 1 | 3.8410 | 23.14 | 2 | 180.4 | 14.3 | 36.3 | 9.2 |
| −1 1 3 | 3.8200 | 23.27 | 2 | 235.9 | 24.1 | 10.1 | 0.7 |
| 1 0 −3 | 3.7757 | 23.54 | 2 | 359.8 | 54.7 | 29.7 | 6.0 |
| 1 0 3 | 3.7625 | 23.63 | 2 | 252.6 | 26.8 | 33.3 | 7.5 |
| 1 −2 1 | 3.6877 | 24.11 | 2 | 46.5 | 0.9 | 47.1 | 14.4 |
| 1 2 3 | 3.6429 | 24.41 | 2 | 328.4 | 42.3 | 33.2 | 7.0 |
| 2 1 −2 | 3.5353 | 25.17 | 2 | 317.6 | 37.1 | 38.6 | 8.9 |
| 0 3 1 | 3.4623 | 25.71 | 2 | 264.9 | 24.7 | 38.8 | 8.6 |
| 2 2 −1 | 3.4435 | 25.85 | 2 | 259.0 | 23.3 | 94.4 | 50.5 |
| 0 1 −3 | 3.4184 | 26.05 | 2 | 160.3 | 8.8 | 45.1 | 11.3 |
| −1 2 3 | 3.3851 | 26.31 | 2 | 72.5 | 1.8 | 46.9 | 12.1 |
| 0 2 −2 | 3.3815 | 26.34 | 2 | 263.9 | 23.3 | 35.2 | 6.8 |
| 3 1 0 | 3.3361 | 26.70 | 2 | 171.5 | 9.5 | 45.1 | 10.8 |
| 1 2 −2 | 3.3154 | 26.87 | 2 | 247.7 | 19.6 | 38.2 | 7.7 |
| 0 3 0 | 3.3043 | 26.96 | 2 | 243.4 | 18.8 | 9.0 | 0.4 |
| 2 −2 0 | 3.2851 | 27.12 | 2 | 61.0 | 1.2 | 80.6 | 33.6 |
| 1 −1 3 | 3.1812 | 28.03 | 2 | 34.3 | 0.3 | 49.9 | 12.1 |
| 2 2 3 | 3.1773 | 28.06 | 2 | 186.1 | 10.1 | 72.0 | 25.1 |
| −2 2 2 | 3.1723 | 28.11 | 2 | 321.6 | 30.1 | 66.4 | 21.3 |
| 2 0 −3 | 3.1693 | 28.13 | 2 | 202.2 | 11.9 | 77.4 | 28.8 |
| 2 0 3 | 3.1537 | 28.28 | 2 | 229.5 | 15.1 | 89.2 | 38.0 |
| −2 1 3 | 3.1459 | 28.35 | 2 | 121.0 | 4.2 | 52.5 | 13.1 |
| −1 3 1 | 3.1230 | 28.56 | 2 | 153.9 | 6.7 | 62.9 | 18.5 |
| 2 3 1 | 3.0932 | 28.84 | 2 | 281.6 | 21.8 | 99.4 | 45.5 |
| 3 1 2 | 3.0527 | 29.23 | 2 | 161.1 | 7.0 | 53.2 | 12.7 |
| 0 3 3 | 3.0512 | 29.25 | 2 | 175.4 | 8.2 | 110.5 | 54.7 |
| −1 3 2 | 3.0468 | 29.29 | 2 | 308.9 | 25.4 | 61.9 | 17.1 |
| 1 3 3 | 3.0395 | 29.36 | 2 | 224.8 | 13.4 | 62.1 | 17.2 |
| 3 −1 0 | 3.0364 | 29.39 | 2 | 421.8 | 47.1 | 150.1 | 100.0 |
| 0 2 4 | 3.0351 | 29.40 | 2 | 273.6 | 19.8 | 77.6 | 26.7 |
| 2 −2 1 | 3.0222 | 29.53 | 2 | 272.3 | 19.4 | 85.0 | 31.8 |
| 2 3 2 | 3.0157 | 29.60 | 2 | 178.6 | 8.3 | 62.5 | 17.1 |
| −1 1 4 | 3.0077 | 29.68 | 2 | 280.2 | 20.4 | 108.6 | 51.4 |
| 3 2 0 | 3.0005 | 29.75 | 2 | 256.1 | 16.9 | 14.8 | 1.0 |
| 2 3 0 | 2.9811 | 29.95 | 2 | 265.4 | 17.9 | 73.7 | 23.2 |
| 0 3 −1 | 2.9721 | 30.04 | 2 | 167.1 | 7.0 | 113.5 | 54.9 |
| 1 3 −1 | 2.9656 | 30.11 | 2 | 283.0 | 20.1 | 102.9 | 44.9 |
| 1 0 −4 | 2.9220 | 30.57 | 2 | 277.3 | 18.7 | 127.2 | 66.7 |
| 2 1 −3 | 2.9059 | 30.74 | 2 | 78.0 | 1.5 | 67.0 | 18.3 |
| 3 2 2 | 2.9037 | 30.77 | 2 | 76.0 | 1.4 | 94.3 | 36.2 |
| −1 2 4 | 2.8362 | 31.52 | 2 | 269.2 | 16.5 | 73.3 | 20.9 |
| −3 1 2 | 2.8292 | 31.60 | 2 | 86.5 | 1.7 | 55.4 | 11.9 |
| 3 1 −2 | 2.8152 | 31.76 | 2 | 253.7 | 14.4 | 64.1 | 15.8 |
| −1 3 3 | 2.8132 | 31.78 | 2 | 95.6 | 2.0 | 61.7 | 14.6 |
| 3 2 −1 | 2.8008 | 31.93 | 2 | 265.4 | 15.6 | 119.8 | 54.6 |
| 2 3 3 | 2.7859 | 32.10 | 2 | 208.2 | 9.5 | 60.3 | 13.7 |
| 2 −1 3 | 2.7543 | 32.48 | 2 | 108.9 | 2.5 | 95.3 | 33.4 |
| 2 1 4 | 2.7536 | 32.49 | 2 | 365.9 | 28.5 | 130.5 | 62.6 |
| 2 3 −1 | 2.7320 | 32.75 | 2 | 93.9 | 1.8 | 68.1 | 16.8 |
| 3 1 3 | 2.7096 | 33.03 | 2 | 190.4 | 7.5 | 78.9 | 22.2 |
| 0 3 4 | 2.6766 | 33.45 | 2 | 151.9 | 4.6 | 95.9 | 32.1 |
| −2 3 1 | 2.6592 | 33.68 | 2 | 16.8 | 0.1 | 76.4 | 20.1 |
| 3 2 3 | 2.6488 | 33.81 | 2 | 305.3 | 18.2 | 82.1 | 23.0 |
| −2 1 4 | 2.6447 | 33.87 | 2 | 134.5 | 3.5 | 58.4 | 11.6 |
| 3 3 1 | 2.6286 | 34.08 | 2 | 268.7 | 13.9 | 24.5 | 2.0 |
| 2 0 −4 | 2.6131 | 34.29 | 2 | 220.3 | 9.2 | 58.4 | 11.3 |
| 1 4 2 | 2.6025 | 34.43 | 2 | 74.7 | 1.0 | 57.4 | 10.9 |
| 3 0 −3 | 2.5929 | 34.57 | 2 | 68.8 | 0.9 | 61.9 | 12.6 |
| 0 4 2 | 2.5820 | 34.72 | 2 | 224.1 | 9.3 | 89.1 | 25.8 |
| 3 3 2 | 2.5799 | 34.75 | 2 | 294.7 | 16.0 | 62.9 | 12.8 |
| 1 −1 4 | 2.5741 | 34.82 | 2 | 215.6 | 8.5 | 67.3 | 14.7 |
| 3 2 −2 | 2.5211 | 35.58 | 2 | 338.3 | 20.0 | 53.5 | 8.9 |
| 4 0 0 | 2.5143 | 35.68 | 2 | 258.8 | 11.7 | 87.1 | 23.5 |
| 0 2 5 | 2.5068 | 35.79 | 2 | 257.2 | 11.4 | 47.5 | 6.9 |
| 1 4 0 | 2.4976 | 35.93 | 2 | 182.2 | 5.7 | 67.3 | 13.8 |
| 1 1 5 | 2.4952 | 35.96 | 2 | 289.7 | 14.3 | 59.6 | 10.8 |
| 1 2 5 | 2.4752 | 36.26 | 2 | 337.1 | 19.1 | 89.9 | 24.3 |
| 3 1 −3 | 2.4655 | 36.41 | 2 | 294.6 | 14.4 | 52.3 | 8.2 |
| 4 0 −1 | 2.4649 | 36.42 | 2 | 131.5 | 2.9 | 62.9 | 11.8 |
| 2 3 −2 | 2.4334 | 36.91 | 2 | 111.7 | 2.0 | 63.9 | 11.9 |
| 3 3 3 | 2.4310 | 36.95 | 2 | 296.1 | 14.1 | 67.2 | 13.1 |
| −1 4 1 | 2.4119 | 37.25 | 2 | 304.6 | 14.7 | 71.4 | 14.6 |
| −3 2 3 | 2.3684 | 37.96 | 2 | 285.2 | 12.3 | 79.9 | 17.7 |
| 3 2 4 | 2.3576 | 38.14 | 2 | 187.7 | 5.3 | 78.0 | 16.7 |
| 4 −1 0 | 2.3520 | 38.24 | 2 | 300.0 | 13.4 | 11.0 | 0.3 |
| 4 2 2 | 2.3455 | 38.34 | 2 | 302.9 | 13.6 | 48.1 | 6.3 |
| 1 −4 0 | 2.3242 | 38.71 | 2 | 453.6 | 29.9 | 88.8 | 21.0 |
| 1 3 5 | 2.3176 | 38.83 | 2 | 292.8 | 12.4 | 27.1 | 2.0 |
| 1 4 −1 | 2.3137 | 38.89 | 2 | 284.3 | 11.6 | 57.4 | 8.7 |
| 0 4 −1 | 2.2977 | 39.17 | 2 | 384.6 | 20.9 | 101.9 | 27.1 |
| −3 3 1 | 2.2356 | 40.31 | 2 | 362.8 | 17.5 | 32.2 | 2.6 |
| 2 4 4 | 2.2014 | 40.96 | 2 | 329.6 | 13.9 | 30.2 | 2.2 |
| 2 0 −5 | 2.1990 | 41.01 | 2 | 367.4 | 17.3 | 64.9 | 10.1 |
| 4 −1 2 | 2.1405 | 42.18 | 2 | 447.5 | 24.0 | 85.2 | 16.6 |
| 4 0 3 | 2.1335 | 42.33 | 2 | 188.7 | 4.2 | 75.5 | 12.9 |
| 4 2 −2 | 2.1312 | 42.38 | 2 | 305.1 | 11.1 | 54.2 | 6.7 |
| −4 2 2 | 2.0847 | 43.37 | 2 | 326.8 | 12.0 | 49.1 | 5.2 |
| 0 5 1 | 2.0571 | 43.98 | 2 | 317.0 | 11.0 | 56.4 | 6.8 |
| 0 0 6 | 2.0327 | 44.54 | 2 | 365.5 | 14.2 | 57.9 | 7.0 |
| 2 5 3 | 2.0021 | 45.26 | 2 | 203.2 | 4.2 | 93.4 | 17.6 |
| 3 0 5 | 1.9676 | 46.09 | 2 | 301.4 | 8.9 | 74.3 | 10.8 |
| 4 4 1 | 1.9666 | 46.12 | 2 | 363.5 | 13.0 | 59.9 | 7.0 |
| 1 2 −5 | 1.9548 | 46.41 | 2 | 248.6 | 6.0 | 99.2 | 19.1 |
| 4 0 −4 | 1.9446 | 46.67 | 2 | 218.5 | 4.6 | 84.6 | 13.7 |
| −1 5 3 | 1.9404 | 46.78 | 2 | 285.8 | 7.8 | 87.6 | 14.7 |
| −4 1 4 | 1.9347 | 46.93 | 2 | 378.3 | 13.5 | 113.2 | 24.3 |
| 3 5 2 | 1.9083 | 47.61 | 2 | 177.3 | 2.9 | 102.1 | 19.3 |
| 1 −3 4 | 1.8957 | 47.95 | 2 | 357.4 | 11.5 | 83.3 | 12.7 |
| 5 2 3 | 1.8608 | 48.91 | 2 | 298.8 | 7.7 | 96.5 | 16.5 |
| −4 2 4 | 1.8562 | 49.04 | 2 | 219.5 | 4.1 | 93.6 | 15.4 |
| −2 5 3 | 1.7945 | 50.84 | 2 | 346.7 | 9.5 | 110.1 | 20.1 |
| 2 −2 5 | 1.7926 | 50.90 | 2 | 284.9 | 6.4 | 101.4 | 17.0 |
| 2 2 7 | 1.7437 | 52.43 | 2 | 168.2 | 2.1 | 86.2 | 11.7 |
| −4 3 4 | 1.7312 | 52.84 | 2 | 277.5 | 5.5 | 97.1 | 14.7 |
| −1 3 7 | 1.7268 | 52.99 | 2 | 225.8 | 3.7 | 93.1 | 13.5 |
| 1 4 −4 | 1.6977 | 53.97 | 2 | 345.5 | 8.2 | 129.5 | 25.3 |
| 5 4 3 | 1.6900 | 54.23 | 2 | 151.5 | 1.6 | 89.4 | 11.9 |
| 6 0 0 | 1.6762 | 54.72 | 2 | 163.4 | 1.8 | 103.2 | 15.7 |
| 5 0 4 | 1.6751 | 54.76 | 2 | 122.6 | 1.0 | 92.9 | 12.7 |
| 2 5 6 | 1.6736 | 54.81 | 2 | 228.4 | 3.5 | 92.2 | 12.5 |
| 4 3 −4 | 1.6257 | 56.57 | 2 | 149.6 | 1.4 | 95.9 | 12.9 |
| 3 −5 0 | 1.6014 | 57.50 | 2 | 250.4 | 3.7 | 93.3 | 11.9 |
| 5 5 1 | 1.5688 | 58.82 | 2 | 218.5 | 2.7 | 92.6 | 11.3 |

### Limits

As a test, six supercells were drawn from the harmonic phonons' own distribution of displacements, with zero-point motion. This is the rms force that the harmonic constants miss in them, as a share of the whole, at the first of 100, 300 and 600 K where it passes 40%. The test's supercell is smaller than the phonons', and has harmonic constants of its own. A large share need not shift an element's mean frequency much.

| T (K) | All atoms of ordering F1-1 | Cl | K | Ag | Sn | Au | Tl |
| --- | --- | --- | --- | --- | --- | --- | --- |
| 300 | 41% | 45% | 62% | 69% | 33% | 33% | 52% |

| T (K) | All atoms of ordering F1-6 | Cl | K | Ag | Sn | Au | Tl |
| --- | --- | --- | --- | --- | --- | --- | --- |
| 300 | 43% | 47% | 61% | 60% | 37% | 33% | 52% |

Texture, absorption, anomalous scattering and diffuse scattering are left out. No thermal expansion could be calculated for ordering F1-6, so its cell is the static one, and a warm sample's lines would shift. Each ordering is periodic, so lines that come only from its order would be weaker, broader or absent in a disordered sample. For these phonons DFT's structure of ordering F1-6 was relaxed afresh in the learned potential, which changed it by 1.0% in volume and up to 0.32 Å in an atom's place. Only the thermal motion and expansion come from the result, which can differ from the search's structure too. In ordering F1-1 41% of the rms force at 300 K isn't harmonic, so its values at that temperature and above are rough. In ordering F1-6 43% of the rms force at 300 K isn't harmonic, so its values at that temperature and above are rough. No separate long-range electric term is added to the phonons, so the splitting of longitudinal from transverse optical modes is missing at Γ and rough near it.

DFT did not finish relaxing ordering F1-1, so its peaks' angles, and their shifts in the learned potential's cell, are for a cell that isn't at DFT's minimum.

## Local structure and the atoms' vibrations of polymorph F1

The phonons here are calculated in the learned interatomic potential that was used for the structure search.

Total scattering and X-ray absorption fine structure see distances between atoms, blurred by vibration. Neighbours tend to move together, so the blur is less than their separate motions would give. For two atoms joined by the unit vector d, the mean square relative displacement is σ² = d·U₁·d + d·U₂·d − 2⟨(d·u₁)(d·u₂)⟩, where U is an atom's own mean square displacement and the last term is summed over all the phonons with their phases.

Polymorph F1 is an ensemble of orderings. This covers ordering F1-1 (P1, 45 atoms) and ordering F1-6 (P1, 45 atoms), which stand for 82% and 16% of its weight at 300 K, each for itself and for any uncalculated orderings that are assigned to it.

### Ordering F1-1

The phonons are the learned potential's, from a supercell of 1485 atoms and a mesh of 8×8×6 wave vectors. Distances are those of its static structure, with no thermal expansion.

#### Near contacts

Each row is a set of contacts that symmetry makes equal, in the first shell of its two elements. Two elements are listed if their shortest distance is within 1.25 times the larger of their nearest-neighbour distances. A shell ends at the widest gap in their distances that begins within 1.35 times the shortest. σ² is in Å². The last column is the share of the two atoms' separate motion at 300 K that their moving together removes.

| Pair | Length (Å) | In the primitive cell | σ² at 20 K | σ² at 100 K | σ² at 200 K | σ² at 300 K | σ² at 450 K | σ² at 600 K | Correlation |
| --- | --- | --- | --- | --- | --- | --- | --- | --- | --- |
| K–Cl | 3.103 | 1 | 0.0068 | 0.0100 | 0.0170 | 0.0246 | 0.0364 | 0.0482 | 77% |
| K–Cl | 3.124 | 1 | 0.0067 | 0.0101 | 0.0172 | 0.0249 | 0.0368 | 0.0488 | 75% |
| K–Cl | 3.141 | 1 | 0.0068 | 0.0106 | 0.0183 | 0.0266 | 0.0393 | 0.0521 | 61% |
| K–Cl | 3.149 | 1 | 0.0071 | 0.0107 | 0.0184 | 0.0267 | 0.0395 | 0.0524 | 62% |
| K–Cl | 3.171 | 1 | 0.0078 | 0.0126 | 0.0221 | 0.0323 | 0.0478 | 0.0635 | 62% |
| K–Cl | 3.176 | 1 | 0.0072 | 0.0126 | 0.0223 | 0.0325 | 0.0482 | 0.0640 | 57% |
| K–Cl | 3.213 | 1 | 0.0091 | 0.0182 | 0.0333 | 0.0491 | 0.0730 | 0.0971 | 62% |
| K–Cl | 3.254 | 1 | 0.0085 | 0.0157 | 0.0285 | 0.0418 | 0.0621 | 0.0826 | 58% |
| K–Cl | 3.268 | 1 | 0.0085 | 0.0155 | 0.0280 | 0.0412 | 0.0612 | 0.0813 | 48% |
| K–Cl | 3.269 | 1 | 0.0080 | 0.0154 | 0.0278 | 0.0409 | 0.0608 | 0.0807 | 41% |
| K–Cl | 3.274 | 1 | 0.0089 | 0.0159 | 0.0286 | 0.0421 | 0.0625 | 0.0831 | 49% |
| K–Cl | 3.297 | 1 | 0.0096 | 0.0179 | 0.0327 | 0.0481 | 0.0716 | 0.0952 | 58% |
| K–Cl | 3.299 | 1 | 0.0096 | 0.0189 | 0.0347 | 0.0511 | 0.0761 | 0.1012 | 55% |
| K–Cl | 3.365 | 1 | 0.0120 | 0.0289 | 0.0547 | 0.0812 | 0.1212 | 0.1613 | 26% |
| K–Cl | 3.454 | 1 | 0.0125 | 0.0304 | 0.0576 | 0.0855 | 0.1276 | 0.1699 | 21% |
| K–Cl | 3.498 | 1 | 0.0136 | 0.0340 | 0.0648 | 0.0964 | 0.1440 | 0.1917 | 19% |
| Ag–Cl | 2.612 | 1 | 0.0042 | 0.0062 | 0.0104 | 0.0150 | 0.0220 | 0.0292 | 83% |
| Ag–Cl | 2.614 | 1 | 0.0044 | 0.0068 | 0.0117 | 0.0169 | 0.0249 | 0.0330 | 89% |
| Ag–Cl | 2.635 | 1 | 0.0044 | 0.0069 | 0.0118 | 0.0171 | 0.0253 | 0.0335 | 84% |
| Ag–Cl | 2.645 | 1 | 0.0046 | 0.0073 | 0.0125 | 0.0181 | 0.0268 | 0.0355 | 77% |
| Ag–Cl | 2.645 | 1 | 0.0046 | 0.0078 | 0.0135 | 0.0197 | 0.0291 | 0.0387 | 76% |
| Ag–Cl | 2.734 | 1 | 0.0058 | 0.0108 | 0.0195 | 0.0286 | 0.0425 | 0.0565 | 75% |
| Ag–Cl | 2.747 | 1 | 0.0052 | 0.0100 | 0.0180 | 0.0264 | 0.0391 | 0.0520 | 69% |
| Ag–Cl | 2.793 | 1 | 0.0061 | 0.0117 | 0.0212 | 0.0313 | 0.0465 | 0.0618 | 67% |
| Ag–Cl | 2.832 | 1 | 0.0066 | 0.0135 | 0.0250 | 0.0369 | 0.0549 | 0.0729 | 57% |
| Ag–Cl | 2.902 | 1 | 0.0075 | 0.0184 | 0.0347 | 0.0514 | 0.0767 | 0.1020 | 60% |
| Sn–Cl | 2.340 | 1 | 0.0018 | 0.0018 | 0.0021 | 0.0026 | 0.0036 | 0.0046 | 96% |
| Sn–Cl | 2.345 | 1 | 0.0018 | 0.0018 | 0.0022 | 0.0027 | 0.0037 | 0.0047 | 95% |
| Sn–Cl | 2.353 | 1 | 0.0018 | 0.0019 | 0.0023 | 0.0028 | 0.0039 | 0.0050 | 94% |
| Sn–Cl | 2.368 | 1 | 0.0019 | 0.0019 | 0.0023 | 0.0029 | 0.0040 | 0.0052 | 94% |
| Sn–Cl | 2.370 | 1 | 0.0019 | 0.0020 | 0.0024 | 0.0031 | 0.0043 | 0.0055 | 95% |
| Sn–Cl | 2.373 | 1 | 0.0019 | 0.0020 | 0.0024 | 0.0031 | 0.0042 | 0.0055 | 94% |
| Sn–Cl | 2.376 | 1 | 0.0019 | 0.0020 | 0.0024 | 0.0031 | 0.0043 | 0.0055 | 94% |
| Sn–Cl | 2.384 | 1 | 0.0020 | 0.0021 | 0.0025 | 0.0032 | 0.0045 | 0.0058 | 93% |
| Sn–Cl | 2.388 | 1 | 0.0020 | 0.0021 | 0.0026 | 0.0034 | 0.0047 | 0.0061 | 95% |
| Sn–Cl | 2.389 | 1 | 0.0020 | 0.0021 | 0.0027 | 0.0035 | 0.0048 | 0.0062 | 92% |
| Sn–Cl | 2.390 | 1 | 0.0020 | 0.0020 | 0.0025 | 0.0032 | 0.0044 | 0.0057 | 95% |
| Sn–Cl | 2.395 | 1 | 0.0020 | 0.0021 | 0.0026 | 0.0034 | 0.0047 | 0.0061 | 95% |
| Sn–Cl | 2.402 | 1 | 0.0021 | 0.0022 | 0.0028 | 0.0036 | 0.0051 | 0.0066 | 93% |
| Sn–Cl | 2.406 | 1 | 0.0020 | 0.0022 | 0.0028 | 0.0036 | 0.0050 | 0.0065 | 93% |
| Sn–Cl | 2.410 | 1 | 0.0021 | 0.0022 | 0.0028 | 0.0037 | 0.0051 | 0.0067 | 92% |
| Sn–Cl | 2.411 | 1 | 0.0021 | 0.0022 | 0.0028 | 0.0036 | 0.0050 | 0.0065 | 94% |
| Sn–Cl | 2.413 | 1 | 0.0021 | 0.0023 | 0.0029 | 0.0038 | 0.0053 | 0.0069 | 93% |
| Sn–Cl | 2.417 | 1 | 0.0021 | 0.0023 | 0.0029 | 0.0038 | 0.0053 | 0.0069 | 93% |
| Sn–Cl | 2.419 | 1 | 0.0021 | 0.0023 | 0.0030 | 0.0040 | 0.0056 | 0.0072 | 95% |
| Sn–Cl | 2.430 | 1 | 0.0023 | 0.0025 | 0.0032 | 0.0043 | 0.0060 | 0.0078 | 93% |
| Sn–Cl | 2.440 | 1 | 0.0022 | 0.0024 | 0.0032 | 0.0042 | 0.0059 | 0.0077 | 92% |
| Sn–Cl | 2.461 | 1 | 0.0024 | 0.0027 | 0.0037 | 0.0049 | 0.0070 | 0.0091 | 91% |
| Sn–Cl | 2.462 | 1 | 0.0024 | 0.0027 | 0.0037 | 0.0050 | 0.0072 | 0.0094 | 92% |
| Sn–Cl | 2.475 | 1 | 0.0024 | 0.0027 | 0.0037 | 0.0049 | 0.0070 | 0.0092 | 91% |
| Sn–Cl | 2.562 | 1 | 0.0029 | 0.0034 | 0.0050 | 0.0069 | 0.0099 | 0.0130 | 89% |
| Sn–Cl | 2.567 | 1 | 0.0029 | 0.0033 | 0.0048 | 0.0066 | 0.0095 | 0.0125 | 91% |
| Sn–Cl | 2.610 | 1 | 0.0030 | 0.0037 | 0.0055 | 0.0077 | 0.0112 | 0.0147 | 85% |
| Au–Cl | 3.122 | 1 | 0.0067 | 0.0168 | 0.0317 | 0.0470 | 0.0702 | 0.0934 | 48% |
| Au–Cl | 3.193 | 1 | 0.0067 | 0.0168 | 0.0317 | 0.0470 | 0.0701 | 0.0934 | 44% |
| Au–Cl | 3.296 | 1 | 0.0077 | 0.0186 | 0.0354 | 0.0525 | 0.0784 | 0.1044 | 34% |
| Au–Cl | 3.416 | 1 | 0.0056 | 0.0108 | 0.0197 | 0.0290 | 0.0431 | 0.0573 | 51% |
| Au–Cl | 3.477 | 1 | 0.0047 | 0.0085 | 0.0152 | 0.0223 | 0.0330 | 0.0439 | 67% |
| Au–Cl | 3.614 | 1 | 0.0045 | 0.0095 | 0.0174 | 0.0256 | 0.0380 | 0.0505 | 47% |
| Au–Cl | 3.621 | 1 | 0.0074 | 0.0179 | 0.0340 | 0.0504 | 0.0753 | 0.1002 | 26% |
| Tl–Cl | 3.084 | 1 | 0.0048 | 0.0089 | 0.0159 | 0.0233 | 0.0346 | 0.0459 | 70% |
| Tl–Cl | 3.128 | 1 | 0.0063 | 0.0137 | 0.0255 | 0.0378 | 0.0563 | 0.0749 | 54% |
| Tl–Cl | 3.144 | 1 | 0.0054 | 0.0095 | 0.0172 | 0.0252 | 0.0375 | 0.0498 | 73% |
| Tl–Cl | 3.190 | 1 | 0.0060 | 0.0119 | 0.0219 | 0.0323 | 0.0481 | 0.0640 | 63% |
| Tl–Cl | 3.200 | 1 | 0.0064 | 0.0133 | 0.0246 | 0.0364 | 0.0542 | 0.0721 | 59% |
| Tl–Cl | 3.263 | 1 | 0.0057 | 0.0107 | 0.0195 | 0.0287 | 0.0427 | 0.0568 | 68% |
| Tl–Cl | 3.284 | 1 | 0.0085 | 0.0223 | 0.0426 | 0.0634 | 0.0947 | 0.1261 | 35% |
| Tl–Cl | 3.286 | 1 | 0.0064 | 0.0130 | 0.0240 | 0.0355 | 0.0529 | 0.0704 | 59% |
| Tl–Cl | 3.286 | 1 | 0.0068 | 0.0161 | 0.0303 | 0.0449 | 0.0670 | 0.0891 | 55% |
| Tl–Cl | 3.309 | 1 | 0.0060 | 0.0124 | 0.0229 | 0.0338 | 0.0504 | 0.0670 | 50% |
| Tl–Cl | 3.434 | 1 | 0.0081 | 0.0206 | 0.0393 | 0.0584 | 0.0873 | 0.1162 | 38% |
| Tl–Cl | 3.436 | 1 | 0.0091 | 0.0293 | 0.0569 | 0.0848 | 0.1268 | 0.1690 | 32% |
| Tl–Cl | 3.449 | 1 | 0.0079 | 0.0205 | 0.0392 | 0.0582 | 0.0870 | 0.1158 | 43% |
| Tl–Cl | 3.566 | 1 | 0.0087 | 0.0258 | 0.0497 | 0.0740 | 0.1107 | 0.1474 | 15% |
| Tl–Cl | 3.620 | 1 | 0.0108 | 0.0366 | 0.0714 | 0.1066 | 0.1595 | 0.2125 | 14% |
| Tl–Cl | 3.668 | 1 | 0.0127 | 0.0402 | 0.0786 | 0.1173 | 0.1755 | 0.2339 | 6% |
| Tl–Cl | 3.778 | 1 | 0.0111 | 0.0344 | 0.0670 | 0.0999 | 0.1495 | 0.1992 | 8% |
| Sn–Au | 2.536 | 1 | 0.0011 | 0.0014 | 0.0020 | 0.0028 | 0.0041 | 0.0054 | 92% |
| Sn–Au | 2.567 | 1 | 0.0012 | 0.0015 | 0.0022 | 0.0032 | 0.0046 | 0.0061 | 92% |
| Sn–Au | 2.600 | 1 | 0.0014 | 0.0018 | 0.0030 | 0.0042 | 0.0062 | 0.0082 | 90% |
| Sn–Au | 2.613 | 1 | 0.0015 | 0.0020 | 0.0033 | 0.0047 | 0.0070 | 0.0092 | 89% |
| Sn–Au | 2.624 | 1 | 0.0014 | 0.0020 | 0.0032 | 0.0046 | 0.0067 | 0.0089 | 89% |
| Sn–Au | 2.638 | 1 | 0.0014 | 0.0020 | 0.0033 | 0.0048 | 0.0070 | 0.0093 | 89% |
| Sn–Au | 2.657 | 1 | 0.0017 | 0.0026 | 0.0044 | 0.0064 | 0.0095 | 0.0126 | 85% |
| Sn–Au | 2.668 | 1 | 0.0017 | 0.0027 | 0.0046 | 0.0068 | 0.0100 | 0.0132 | 85% |
| Sn–Au | 2.780 | 1 | 0.0022 | 0.0040 | 0.0073 | 0.0107 | 0.0159 | 0.0212 | 77% |
| Sn–Au | 3.026 | 1 | 0.0035 | 0.0098 | 0.0189 | 0.0281 | 0.0420 | 0.0559 | 53% |
| Au–Au | 2.616 | 1 | 0.0011 | 0.0015 | 0.0025 | 0.0035 | 0.0052 | 0.0069 | 91% |

Where a shell is narrow, a measurement sees its thermal σ² and the static variance of its lengths added together. By kind, and split at any gap of over 0.2 Å, these are:

| Pair | Contacts in the primitive cell | Mean length (Å) | Static variance (Å²) | Thermal σ² at 20 K (Å²) | At 300 K | Range of lengths (Å) | Range of σ² at 300 K |
| --- | --- | --- | --- | --- | --- | --- | --- |
| K–Cl | 16 | 3.253 | 0.0122 | 0.0089 | 0.0466 | 3.103 to 3.498 | 0.0246 to 0.0964 |
| Ag–Cl | 10 | 2.716 | 0.0093 | 0.0053 | 0.0261 | 2.612 to 2.902 | 0.0150 to 0.0514 |
| Sn–Cl | 27 | 2.421 | 0.0043 | 0.0022 | 0.0040 | 2.340 to 2.610 | 0.0026 to 0.0077 |
| Au–Cl | 7 | 3.391 | 0.0330 | 0.0062 | 0.0391 | 3.122 to 3.621 | 0.0223 to 0.0525 |
| Tl–Cl | 17 | 3.360 | 0.0387 | 0.0077 | 0.0565 | 3.084 to 3.778 | 0.0233 to 0.1173 |
| Sn–Au from 2.54 Å | 9 | 2.631 | 0.0043 | 0.0015 | 0.0054 | 2.536 to 2.780 | 0.0028 to 0.0107 |
| Sn–Au from 3.03 Å | 1 | 3.026 | 0.0000 | 0.0035 | 0.0281 | 3.026 to 3.026 | 0.0281 to 0.0281 |
| Au–Au | 1 | 2.616 | 0.0000 | 0.0011 | 0.0035 | 2.616 to 2.616 | 0.0035 to 0.0035 |

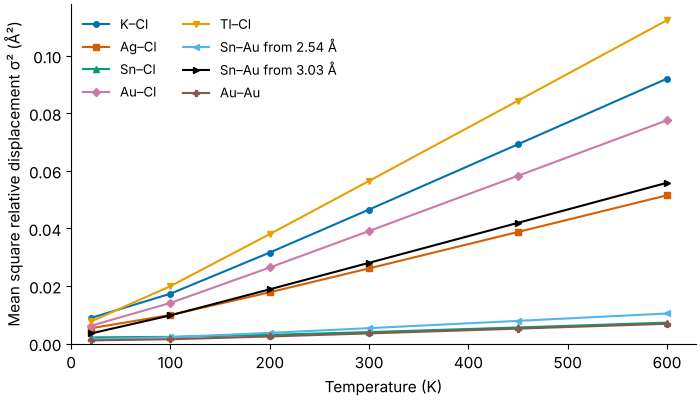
The mean σ² of each kind of near contact in ordering F1-1. A stiff bond has a small value that rises slowly.

#### Pair distribution

Every pair within 13.5 Å adds a Gaussian of variance σ² at its distance. With ρᵢⱼ(r) the pairs of two elements per Å and per atom, each counted from both of its atoms, ρ the atoms per Å³ and w an element's weight, G(r) = Σ wᵢ·wⱼ·ρᵢⱼ(r)/(⟨w⟩²·r) − 4πr·ρ. Here ρ = 1/28.936. For X-rays w is taken as the atomic number, and for neutrons it is the natural element's scattering length in pymatgen's table. At 300 K, in 1/Å²:

| r (Å) | X-rays | neutrons |
| --- | --- | --- |
| 1.20 | −0.52 | −0.52 |
| 1.30 | −0.56 | −0.56 |
| 1.40 | −0.61 | −0.61 |
| 1.50 | −0.65 | −0.65 |
| 1.60 | −0.69 | −0.69 |
| 1.70 | −0.74 | −0.74 |
| 1.80 | −0.78 | −0.78 |
| 1.90 | −0.83 | −0.83 |
| 2.00 | −0.87 | −0.87 |
| 2.10 | −0.91 | −0.91 |
| 2.20 | −0.94 | −0.94 |
| 2.30 | −0.18 | −0.15 |
| 2.40 | 1.22 | 1.27 |
| 2.50 | 1.13 | 0.16 |
| 2.60 | 2.73 | 0.00 |
| 2.70 | 1.00 | −0.45 |
| 2.80 | −0.40 | −0.79 |
| 2.90 | −0.65 | −0.82 |
| 3.00 | −0.59 | −0.67 |
| 3.10 | −0.46 | −0.41 |
| 3.20 | −0.36 | −0.08 |
| 3.30 | −0.30 | 0.45 |
| 3.40 | −0.21 | 1.21 |
| 3.50 | −0.14 | 1.80 |
| 3.60 | −0.19 | 1.73 |
| 3.70 | −0.33 | 1.13 |
| 3.80 | −0.45 | 0.52 |
| 3.90 | −0.45 | 0.15 |
| 4.00 | −0.27 | 0.01 |
| 4.10 | 0.01 | 0.02 |
| 4.20 | 0.28 | 0.05 |
| 4.30 | 0.43 | 0.02 |
| 4.40 | 0.45 | −0.07 |
| 4.50 | 0.37 | −0.20 |
| 4.60 | 0.30 | −0.30 |
| 4.70 | 0.31 | −0.38 |
| 4.80 | 0.35 | −0.45 |
| 4.90 | 0.27 | −0.53 |
| 5.00 | 0.17 | −0.58 |
| 5.10 | 0.20 | −0.56 |
| 5.20 | −0.01 | −0.54 |
| 5.30 | −0.29 | −0.49 |
| 5.40 | −0.31 | −0.35 |
| 5.50 | −0.23 | −0.17 |
| 5.60 | −0.13 | 0.01 |
| 5.70 | −0.07 | 0.13 |
| 5.80 | −0.06 | 0.19 |
| 5.90 | −0.10 | 0.21 |
| 6.00 | −0.14 | 0.21 |
| 6.10 | −0.18 | 0.20 |
| 6.20 | −0.17 | 0.20 |
| 6.30 | −0.11 | 0.21 |
| 6.40 | −0.04 | 0.23 |
| 6.50 | 0.00 | 0.26 |
| 6.60 | −0.01 | 0.28 |
| 6.70 | −0.07 | 0.31 |
| 6.80 | −0.14 | 0.33 |
| 6.90 | −0.21 | 0.33 |
| 7.00 | −0.26 | 0.29 |
| 7.10 | −0.30 | 0.21 |
| 7.20 | −0.32 | 0.12 |
| 7.30 | −0.30 | 0.04 |
| 7.40 | −0.23 | −0.03 |
| 7.50 | −0.12 | −0.10 |
| 7.60 | −0.03 | −0.17 |
| 7.70 | −0.04 | −0.26 |
| 7.80 | −0.09 | −0.34 |
| 7.90 | −0.08 | −0.38 |
| 8.00 | −0.01 | −0.37 |

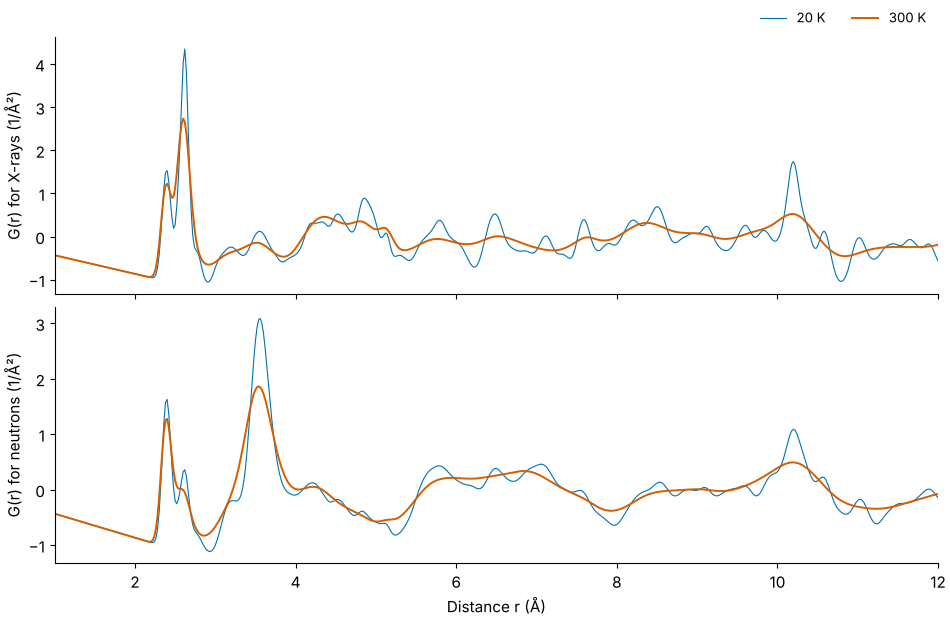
The reduced pair distribution function of ordering F1-1 at 20 and 300 K, weighted for X-rays and for neutrons. The peaks' widths come from harmonic vibration alone, with no instrument's blur.

#### Kinetic energies and isotopes

An atom's kinetic energy K is half of its share of every mode's energy, and its mean force constant is its mass times its mean square angular frequency. K exceeds the classical 3kT/2 by an amount that, when hot, goes as the force constant over the mass, so among one element's sites the stiffest draws the heavy isotopes most. Modes too soft to count elsewhere are given their classical energy here. For a nominal isotope one unit heavier than the element's mean mass m, whether or not it has one, ln β = (K/kT − 3/2)/(m + 1), to first order in the mass. For the first site below at 300 K that is (40.907/25.852 − 1.5)/(35.45 + 1) = 2.26×10⁻³. Between two phases at equilibrium the difference of their 1000 ln β is the vibrational part of the fractionation, per thousand. In the heaviest elements the nucleus's size matters more.

| Element | Atoms | Nearest neighbour (Å) | K at 20 K (meV) | K at 300 K | K at 600 K | Force constant (N/m) | 1000 ln β at 300 K | At 600 K |
| --- | --- | --- | --- | --- | --- | --- | --- | --- |
| Cl | 1 | 2.461 | 13.882 | 40.907 | 78.638 | 61 | 2.26 | 0.57 |
| Cl | 1 | 2.440 | 15.438 | 41.287 | 78.832 | 72 | 2.66 | 0.68 |
| Cl | 1 | 2.430 | 13.585 | 40.849 | 78.609 | 60 | 2.20 | 0.56 |
| Cl | 1 | 2.417 | 13.041 | 40.856 | 78.616 | 60 | 2.21 | 0.56 |
| Cl | 1 | 2.419 | 15.050 | 41.262 | 78.822 | 72 | 2.64 | 0.67 |
| Cl | 1 | 2.345 | 14.994 | 41.637 | 79.026 | 83 | 3.03 | 0.78 |
| Cl | 1 | 2.388 | 15.325 | 41.432 | 78.912 | 77 | 2.82 | 0.72 |
| Cl | 1 | 2.390 | 15.057 | 41.392 | 78.892 | 76 | 2.77 | 0.71 |
| Cl | 1 | 2.373 | 15.359 | 41.510 | 78.955 | 79 | 2.90 | 0.74 |
| Cl | 1 | 2.413 | 14.305 | 41.103 | 78.741 | 67 | 2.47 | 0.63 |
| Cl | 1 | 2.368 | 14.868 | 41.494 | 78.949 | 79 | 2.88 | 0.74 |
| Cl | 1 | 2.395 | 15.308 | 41.495 | 78.945 | 79 | 2.88 | 0.74 |
| Cl | 1 | 2.340 | 15.081 | 41.651 | 79.034 | 84 | 3.05 | 0.78 |
| Cl | 1 | 2.389 | 14.011 | 41.109 | 78.746 | 67 | 2.47 | 0.63 |
| Cl | 1 | 2.462 | 13.628 | 40.830 | 78.598 | 59 | 2.18 | 0.55 |
| Cl | 1 | 2.411 | 13.858 | 41.064 | 78.723 | 66 | 2.43 | 0.62 |
| Cl | 1 | 2.402 | 13.429 | 40.976 | 78.678 | 64 | 2.33 | 0.60 |
| Cl | 1 | 2.410 | 15.556 | 41.373 | 78.879 | 75 | 2.75 | 0.70 |
| Cl | 1 | 2.353 | 14.907 | 41.464 | 78.934 | 78 | 2.85 | 0.73 |
| Cl | 1 | 2.384 | 14.584 | 41.310 | 78.851 | 73 | 2.69 | 0.69 |
| Cl | 1 | 2.475 | 14.967 | 41.046 | 78.707 | 65 | 2.41 | 0.61 |
| Cl | 1 | 2.370 | 14.449 | 41.335 | 78.865 | 74 | 2.71 | 0.69 |
| Cl | 1 | 2.610 | 14.257 | 40.759 | 78.558 | 57 | 2.10 | 0.53 |
| Cl | 1 | 2.567 | 13.034 | 40.557 | 78.456 | 51 | 1.89 | 0.48 |
| Cl | 1 | 2.562 | 12.338 | 40.364 | 78.358 | 45 | 1.68 | 0.43 |
| Cl | 1 | 2.376 | 13.652 | 41.202 | 78.799 | 70 | 2.57 | 0.66 |
| Cl | 1 | 2.406 | 15.113 | 41.342 | 78.865 | 74 | 2.72 | 0.69 |
| K | 1 | 3.103 | 8.644 | 39.526 | 77.932 | 23 | 0.72 | 0.18 |
| K | 1 | 3.141 | 9.380 | 39.597 | 77.967 | 26 | 0.79 | 0.20 |
| Ag | 1 | 2.645 | 5.873 | 39.150 | 77.743 | 32 | 0.13 | 0.03 |
| Ag | 1 | 2.612 | 6.030 | 39.192 | 77.764 | 36 | 0.15 | 0.04 |
| Sn | 1 | 2.430 | 11.743 | 40.542 | 78.454 | 170 | 0.57 | 0.15 |
| Sn | 1 | 2.345 | 12.999 | 41.045 | 78.717 | 220 | 0.73 | 0.19 |
| Sn | 1 | 2.353 | 13.796 | 41.260 | 78.828 | 241 | 0.80 | 0.21 |
| Sn | 1 | 2.368 | 13.280 | 41.034 | 78.710 | 219 | 0.73 | 0.19 |
| Sn | 1 | 2.389 | 12.289 | 40.721 | 78.547 | 188 | 0.63 | 0.16 |
| Sn | 1 | 2.410 | 12.528 | 40.811 | 78.593 | 197 | 0.66 | 0.17 |
| Sn | 1 | 2.370 | 12.585 | 40.857 | 78.618 | 201 | 0.67 | 0.17 |
| Sn | 1 | 2.562 | 9.099 | 39.789 | 78.067 | 97 | 0.33 | 0.08 |
| Sn | 1 | 2.340 | 13.645 | 41.234 | 78.816 | 239 | 0.79 | 0.20 |
| Au | 1 | 2.600 | 7.785 | 39.446 | 77.892 | 105 | 0.13 | 0.03 |
| Au | 1 | 2.567 | 9.019 | 39.720 | 78.031 | 149 | 0.18 | 0.05 |
| Au | 1 | 2.536 | 7.432 | 39.473 | 77.907 | 110 | 0.14 | 0.03 |
| Tl | 1 | 3.084 | 4.427 | 38.948 | 77.641 | 28 | 0.03 | 0.01 |
| Tl | 1 | 3.128 | 3.782 | 38.880 | 77.607 | 17 | 0.02 | 0.00 |

### Ordering F1-6

The phonons are the learned potential's, from a supercell of 1485 atoms and a mesh of 8×8×6 wave vectors. Distances are those of its static structure, with no thermal expansion.

#### Near contacts

Each row is a set of contacts that symmetry makes equal, in the first shell of its two elements. Two elements are listed if their shortest distance is within 1.25 times the larger of their nearest-neighbour distances. A shell ends at the widest gap in their distances that begins within 1.35 times the shortest. σ² is in Å². The last column is the share of the two atoms' separate motion at 300 K that their moving together removes.

| Pair | Length (Å) | In the primitive cell | σ² at 20 K | σ² at 100 K | σ² at 200 K | σ² at 300 K | σ² at 450 K | σ² at 600 K | Correlation |
| --- | --- | --- | --- | --- | --- | --- | --- | --- | --- |
| K–Cl | 3.092 | 1 | 0.0065 | 0.0096 | 0.0162 | 0.0234 | 0.0345 | 0.0458 | 70% |
| K–Cl | 3.116 | 1 | 0.0068 | 0.0100 | 0.0170 | 0.0246 | 0.0362 | 0.0480 | 75% |
| K–Cl | 3.119 | 1 | 0.0066 | 0.0096 | 0.0163 | 0.0235 | 0.0347 | 0.0459 | 73% |
| K–Cl | 3.137 | 1 | 0.0071 | 0.0109 | 0.0188 | 0.0274 | 0.0405 | 0.0537 | 66% |
| K–Cl | 3.190 | 1 | 0.0077 | 0.0124 | 0.0218 | 0.0318 | 0.0472 | 0.0626 | 66% |
| K–Cl | 3.203 | 1 | 0.0073 | 0.0119 | 0.0208 | 0.0303 | 0.0448 | 0.0594 | 52% |
| K–Cl | 3.207 | 1 | 0.0085 | 0.0142 | 0.0253 | 0.0370 | 0.0549 | 0.0730 | 63% |
| K–Cl | 3.218 | 1 | 0.0092 | 0.0175 | 0.0320 | 0.0471 | 0.0701 | 0.0931 | 53% |
| K–Cl | 3.229 | 1 | 0.0091 | 0.0171 | 0.0312 | 0.0459 | 0.0682 | 0.0907 | 51% |
| K–Cl | 3.249 | 1 | 0.0087 | 0.0159 | 0.0287 | 0.0421 | 0.0626 | 0.0832 | 62% |
| K–Cl | 3.283 | 1 | 0.0096 | 0.0188 | 0.0346 | 0.0509 | 0.0758 | 0.1008 | 54% |
| K–Cl | 3.355 | 1 | 0.0108 | 0.0252 | 0.0474 | 0.0702 | 0.1047 | 0.1394 | 39% |
| K–Cl | 3.387 | 1 | 0.0108 | 0.0233 | 0.0436 | 0.0645 | 0.0961 | 0.1279 | 42% |
| K–Cl | 3.552 | 1 | 0.0138 | 0.0374 | 0.0717 | 0.1067 | 0.1594 | 0.2123 | 12% |
| K–Cl | 3.602 | 1 | 0.0192 | 0.0590 | 0.1148 | 0.1714 | 0.2564 | 0.3416 | −9% |
| K–Cl | 3.732 | 1 | 0.0147 | 0.0400 | 0.0770 | 0.1146 | 0.1712 | 0.2280 | −3% |
| K–Cl | 3.804 | 1 | 0.0178 | 0.0555 | 0.1079 | 0.1609 | 0.2407 | 0.3207 | −15% |
| Ag–Cl | 2.605 | 1 | 0.0041 | 0.0060 | 0.0101 | 0.0146 | 0.0214 | 0.0284 | 86% |
| Ag–Cl | 2.607 | 1 | 0.0042 | 0.0062 | 0.0103 | 0.0149 | 0.0219 | 0.0290 | 83% |
| Ag–Cl | 2.635 | 1 | 0.0048 | 0.0082 | 0.0143 | 0.0208 | 0.0308 | 0.0408 | 88% |
| Ag–Cl | 2.636 | 1 | 0.0045 | 0.0074 | 0.0127 | 0.0185 | 0.0273 | 0.0362 | 78% |
| Ag–Cl | 2.651 | 1 | 0.0047 | 0.0075 | 0.0130 | 0.0189 | 0.0279 | 0.0370 | 76% |
| Ag–Cl | 2.744 | 1 | 0.0061 | 0.0116 | 0.0212 | 0.0311 | 0.0463 | 0.0615 | 73% |
| Ag–Cl | 2.763 | 1 | 0.0055 | 0.0109 | 0.0198 | 0.0291 | 0.0432 | 0.0574 | 66% |
| Ag–Cl | 2.796 | 1 | 0.0062 | 0.0120 | 0.0219 | 0.0323 | 0.0480 | 0.0638 | 66% |
| Ag–Cl | 2.822 | 1 | 0.0066 | 0.0133 | 0.0245 | 0.0362 | 0.0539 | 0.0716 | 61% |
| Ag–Cl | 2.968 | 1 | 0.0088 | 0.0238 | 0.0455 | 0.0677 | 0.1011 | 0.1346 | 49% |
| Sn–Cl | 2.337 | 1 | 0.0018 | 0.0018 | 0.0021 | 0.0027 | 0.0036 | 0.0047 | 95% |
| Sn–Cl | 2.344 | 1 | 0.0018 | 0.0018 | 0.0022 | 0.0027 | 0.0037 | 0.0047 | 96% |
| Sn–Cl | 2.351 | 1 | 0.0018 | 0.0019 | 0.0023 | 0.0028 | 0.0039 | 0.0050 | 94% |
| Sn–Cl | 2.369 | 1 | 0.0019 | 0.0020 | 0.0024 | 0.0031 | 0.0043 | 0.0056 | 96% |
| Sn–Cl | 2.372 | 1 | 0.0019 | 0.0020 | 0.0024 | 0.0031 | 0.0042 | 0.0054 | 95% |
| Sn–Cl | 2.376 | 1 | 0.0019 | 0.0020 | 0.0025 | 0.0032 | 0.0044 | 0.0056 | 94% |
| Sn–Cl | 2.378 | 1 | 0.0019 | 0.0020 | 0.0024 | 0.0031 | 0.0043 | 0.0055 | 94% |
| Sn–Cl | 2.379 | 1 | 0.0019 | 0.0020 | 0.0025 | 0.0032 | 0.0044 | 0.0056 | 93% |
| Sn–Cl | 2.387 | 1 | 0.0020 | 0.0021 | 0.0026 | 0.0033 | 0.0046 | 0.0059 | 95% |
| Sn–Cl | 2.389 | 1 | 0.0020 | 0.0021 | 0.0026 | 0.0034 | 0.0047 | 0.0061 | 95% |
| Sn–Cl | 2.392 | 1 | 0.0021 | 0.0022 | 0.0028 | 0.0037 | 0.0051 | 0.0066 | 92% |
| Sn–Cl | 2.403 | 1 | 0.0020 | 0.0022 | 0.0028 | 0.0036 | 0.0050 | 0.0065 | 95% |
| Sn–Cl | 2.403 | 1 | 0.0020 | 0.0022 | 0.0027 | 0.0036 | 0.0049 | 0.0064 | 93% |
| Sn–Cl | 2.407 | 1 | 0.0021 | 0.0023 | 0.0029 | 0.0038 | 0.0053 | 0.0068 | 94% |
| Sn–Cl | 2.408 | 1 | 0.0021 | 0.0022 | 0.0028 | 0.0037 | 0.0051 | 0.0067 | 93% |
| Sn–Cl | 2.415 | 1 | 0.0021 | 0.0022 | 0.0028 | 0.0037 | 0.0052 | 0.0067 | 95% |
| Sn–Cl | 2.417 | 1 | 0.0022 | 0.0023 | 0.0029 | 0.0039 | 0.0054 | 0.0070 | 93% |
| Sn–Cl | 2.421 | 1 | 0.0022 | 0.0023 | 0.0031 | 0.0040 | 0.0056 | 0.0073 | 94% |
| Sn–Cl | 2.424 | 1 | 0.0022 | 0.0023 | 0.0030 | 0.0039 | 0.0055 | 0.0071 | 94% |
| Sn–Cl | 2.430 | 1 | 0.0022 | 0.0024 | 0.0031 | 0.0041 | 0.0058 | 0.0076 | 94% |
| Sn–Cl | 2.438 | 1 | 0.0022 | 0.0025 | 0.0032 | 0.0043 | 0.0060 | 0.0078 | 92% |
| Sn–Cl | 2.454 | 1 | 0.0023 | 0.0026 | 0.0035 | 0.0047 | 0.0067 | 0.0087 | 92% |
| Sn–Cl | 2.462 | 1 | 0.0024 | 0.0028 | 0.0039 | 0.0052 | 0.0074 | 0.0097 | 92% |
| Sn–Cl | 2.480 | 1 | 0.0024 | 0.0027 | 0.0037 | 0.0049 | 0.0070 | 0.0092 | 91% |
| Sn–Cl | 2.574 | 1 | 0.0030 | 0.0036 | 0.0053 | 0.0073 | 0.0105 | 0.0139 | 88% |
| Sn–Cl | 2.578 | 1 | 0.0029 | 0.0034 | 0.0050 | 0.0069 | 0.0100 | 0.0131 | 91% |
| Sn–Cl | 2.586 | 1 | 0.0028 | 0.0033 | 0.0048 | 0.0066 | 0.0095 | 0.0124 | 88% |
| Au–Cl | 3.076 | 1 | 0.0067 | 0.0164 | 0.0310 | 0.0459 | 0.0685 | 0.0912 | 50% |
| Au–Cl | 3.222 | 1 | 0.0066 | 0.0167 | 0.0316 | 0.0468 | 0.0699 | 0.0930 | 46% |
| Au–Cl | 3.338 | 1 | 0.0083 | 0.0213 | 0.0407 | 0.0604 | 0.0903 | 0.1202 | 31% |
| Au–Cl | 3.418 | 1 | 0.0055 | 0.0103 | 0.0188 | 0.0276 | 0.0411 | 0.0546 | 53% |
| Au–Cl | 3.478 | 1 | 0.0048 | 0.0091 | 0.0165 | 0.0242 | 0.0359 | 0.0477 | 66% |
| Au–Cl | 3.562 | 1 | 0.0078 | 0.0196 | 0.0374 | 0.0555 | 0.0829 | 0.1103 | 23% |
| Au–Cl | 3.617 | 1 | 0.0046 | 0.0099 | 0.0182 | 0.0268 | 0.0399 | 0.0530 | 46% |
| Tl–Cl | 3.105 | 1 | 0.0055 | 0.0101 | 0.0184 | 0.0270 | 0.0401 | 0.0533 | 72% |
| Tl–Cl | 3.130 | 1 | 0.0059 | 0.0113 | 0.0207 | 0.0305 | 0.0454 | 0.0604 | 65% |
| Tl–Cl | 3.174 | 1 | 0.0052 | 0.0101 | 0.0184 | 0.0271 | 0.0403 | 0.0536 | 63% |
| Tl–Cl | 3.183 | 1 | 0.0048 | 0.0105 | 0.0194 | 0.0286 | 0.0425 | 0.0565 | 62% |
| Tl–Cl | 3.185 | 1 | 0.0054 | 0.0103 | 0.0188 | 0.0277 | 0.0411 | 0.0547 | 63% |
| Tl–Cl | 3.257 | 1 | 0.0060 | 0.0119 | 0.0219 | 0.0323 | 0.0480 | 0.0638 | 67% |
| Tl–Cl | 3.284 | 1 | 0.0067 | 0.0143 | 0.0266 | 0.0394 | 0.0587 | 0.0781 | 48% |
| Tl–Cl | 3.305 | 1 | 0.0060 | 0.0143 | 0.0267 | 0.0396 | 0.0590 | 0.0785 | 59% |
| Tl–Cl | 3.312 | 1 | 0.0079 | 0.0195 | 0.0370 | 0.0549 | 0.0820 | 0.1092 | 55% |
| Tl–Cl | 3.333 | 1 | 0.0059 | 0.0153 | 0.0290 | 0.0429 | 0.0640 | 0.0852 | 39% |
| Tl–Cl | 3.343 | 1 | 0.0077 | 0.0202 | 0.0386 | 0.0573 | 0.0856 | 0.1139 | 65% |
| Tl–Cl | 3.357 | 1 | 0.0067 | 0.0156 | 0.0293 | 0.0435 | 0.0648 | 0.0863 | 47% |
| Tl–Cl | 3.378 | 1 | 0.0079 | 0.0195 | 0.0372 | 0.0552 | 0.0824 | 0.1097 | 42% |
| Tl–Cl | 3.405 | 1 | 0.0087 | 0.0234 | 0.0450 | 0.0669 | 0.1000 | 0.1331 | 55% |
| Tl–Cl | 3.434 | 1 | 0.0085 | 0.0228 | 0.0436 | 0.0649 | 0.0970 | 0.1291 | 35% |
| Tl–Cl | 3.498 | 1 | 0.0098 | 0.0272 | 0.0524 | 0.0780 | 0.1167 | 0.1554 | 27% |
| Sn–Au | 2.535 | 1 | 0.0011 | 0.0014 | 0.0020 | 0.0028 | 0.0041 | 0.0054 | 93% |
| Sn–Au | 2.567 | 1 | 0.0012 | 0.0015 | 0.0023 | 0.0032 | 0.0046 | 0.0061 | 92% |
| Sn–Au | 2.596 | 1 | 0.0014 | 0.0018 | 0.0029 | 0.0042 | 0.0061 | 0.0081 | 91% |
| Sn–Au | 2.611 | 1 | 0.0015 | 0.0020 | 0.0033 | 0.0048 | 0.0070 | 0.0093 | 89% |
| Sn–Au | 2.628 | 1 | 0.0014 | 0.0020 | 0.0033 | 0.0048 | 0.0070 | 0.0093 | 88% |
| Sn–Au | 2.643 | 1 | 0.0015 | 0.0021 | 0.0035 | 0.0050 | 0.0074 | 0.0098 | 89% |
| Sn–Au | 2.659 | 1 | 0.0017 | 0.0027 | 0.0046 | 0.0067 | 0.0098 | 0.0131 | 85% |
| Sn–Au | 2.664 | 1 | 0.0017 | 0.0026 | 0.0045 | 0.0065 | 0.0097 | 0.0128 | 86% |
| Sn–Au | 2.797 | 1 | 0.0023 | 0.0044 | 0.0080 | 0.0118 | 0.0176 | 0.0234 | 75% |
| Sn–Au | 2.976 | 1 | 0.0033 | 0.0090 | 0.0173 | 0.0257 | 0.0384 | 0.0512 | 55% |
| Au–Au | 2.614 | 1 | 0.0011 | 0.0015 | 0.0025 | 0.0035 | 0.0052 | 0.0068 | 91% |

Where a shell is narrow, a measurement sees its thermal σ² and the static variance of its lengths added together. By kind, and split at any gap of over 0.2 Å, these are:

| Pair | Contacts in the primitive cell | Mean length (Å) | Static variance (Å²) | Thermal σ² at 20 K (Å²) | At 300 K | Range of lengths (Å) | Range of σ² at 300 K |
| --- | --- | --- | --- | --- | --- | --- | --- |
| K–Cl | 17 | 3.322 | 0.0458 | 0.0103 | 0.0631 | 3.092 to 3.804 | 0.0234 to 0.1714 |
| Ag–Cl | 10 | 2.723 | 0.0125 | 0.0055 | 0.0284 | 2.605 to 2.968 | 0.0146 to 0.0677 |
| Sn–Cl | 27 | 2.421 | 0.0042 | 0.0022 | 0.0040 | 2.337 to 2.586 | 0.0027 to 0.0073 |
| Au–Cl | 7 | 3.387 | 0.0313 | 0.0063 | 0.0410 | 3.076 to 3.617 | 0.0242 to 0.0604 |
| Tl–Cl | 16 | 3.293 | 0.0120 | 0.0068 | 0.0447 | 3.105 to 3.498 | 0.0270 to 0.0780 |
| Sn–Au | 10 | 2.668 | 0.0150 | 0.0017 | 0.0075 | 2.535 to 2.976 | 0.0028 to 0.0257 |
| Au–Au | 1 | 2.614 | 0.0000 | 0.0011 | 0.0035 | 2.614 to 2.614 | 0.0035 to 0.0035 |

#### Pair distribution

Every pair within 13.5 Å adds a Gaussian of variance σ² at its distance. With ρᵢⱼ(r) the pairs of two elements per Å and per atom, each counted from both of its atoms, ρ the atoms per Å³ and w an element's weight, G(r) = Σ wᵢ·wⱼ·ρᵢⱼ(r)/(⟨w⟩²·r) − 4πr·ρ. Here ρ = 1/28.985. For X-rays w is taken as the atomic number, and for neutrons it is the natural element's scattering length in pymatgen's table. At 300 K, in 1/Å²:

| r (Å) | X-rays | neutrons |
| --- | --- | --- |
| 1.20 | −0.52 | −0.52 |
| 1.30 | −0.56 | −0.56 |
| 1.40 | −0.61 | −0.61 |
| 1.50 | −0.65 | −0.65 |
| 1.60 | −0.69 | −0.69 |
| 1.70 | −0.74 | −0.74 |
| 1.80 | −0.78 | −0.78 |
| 1.90 | −0.82 | −0.82 |
| 2.00 | −0.87 | −0.87 |
| 2.10 | −0.91 | −0.91 |
| 2.20 | −0.93 | −0.93 |
| 2.30 | −0.19 | −0.15 |
| 2.40 | 1.21 | 1.26 |
| 2.50 | 1.17 | 0.19 |
| 2.60 | 2.71 | 0.00 |
| 2.70 | 0.97 | −0.46 |
| 2.80 | −0.39 | −0.79 |
| 2.90 | −0.60 | −0.80 |
| 3.00 | −0.55 | −0.64 |
| 3.10 | −0.44 | −0.39 |
| 3.20 | −0.35 | −0.07 |
| 3.30 | −0.29 | 0.43 |
| 3.40 | −0.22 | 1.15 |
| 3.50 | −0.18 | 1.72 |
| 3.60 | −0.25 | 1.66 |
| 3.70 | −0.39 | 1.12 |
| 3.80 | −0.49 | 0.56 |
| 3.90 | −0.43 | 0.22 |
| 4.00 | −0.18 | 0.09 |
| 4.10 | 0.17 | 0.09 |
| 4.20 | 0.43 | 0.09 |
| 4.30 | 0.49 | 0.03 |
| 4.40 | 0.38 | −0.08 |
| 4.50 | 0.19 | −0.21 |
| 4.60 | 0.07 | −0.31 |
| 4.70 | 0.09 | −0.38 |
| 4.80 | 0.16 | −0.45 |
| 4.90 | 0.11 | −0.53 |
| 5.00 | 0.06 | −0.57 |
| 5.10 | 0.12 | −0.54 |
| 5.20 | −0.11 | −0.53 |
| 5.30 | −0.39 | −0.48 |
| 5.40 | −0.41 | −0.36 |
| 5.50 | −0.32 | −0.20 |
| 5.60 | −0.20 | −0.05 |
| 5.70 | −0.09 | 0.06 |
| 5.80 | −0.03 | 0.12 |
| 5.90 | −0.02 | 0.15 |
| 6.00 | −0.04 | 0.17 |
| 6.10 | −0.06 | 0.19 |
| 6.20 | −0.06 | 0.20 |
| 6.30 | 0.00 | 0.23 |
| 6.40 | 0.07 | 0.26 |
| 6.50 | 0.13 | 0.29 |
| 6.60 | 0.14 | 0.31 |
| 6.70 | 0.08 | 0.34 |
| 6.80 | −0.01 | 0.36 |
| 6.90 | −0.11 | 0.35 |
| 7.00 | −0.17 | 0.31 |
| 7.10 | −0.19 | 0.24 |
| 7.20 | −0.17 | 0.16 |
| 7.30 | −0.10 | 0.09 |
| 7.40 | 0.00 | 0.01 |
| 7.50 | 0.11 | −0.06 |
| 7.60 | 0.15 | −0.15 |
| 7.70 | 0.07 | −0.26 |
| 7.80 | −0.05 | −0.35 |
| 7.90 | −0.11 | −0.39 |
| 8.00 | −0.10 | −0.38 |

#### Kinetic energies and isotopes

An atom's kinetic energy K is half of its share of every mode's energy, and its mean force constant is its mass times its mean square angular frequency. K exceeds the classical 3kT/2 by an amount that, when hot, goes as the force constant over the mass, so among one element's sites the stiffest draws the heavy isotopes most. Modes too soft to count elsewhere are given their classical energy here. For a nominal isotope one unit heavier than the element's mean mass m, whether or not it has one, ln β = (K/kT − 3/2)/(m + 1), to first order in the mass. For the first site below at 300 K that is (40.938/25.852 − 1.5)/(35.45 + 1) = 2.29×10⁻³. Between two phases at equilibrium the difference of their 1000 ln β is the vibrational part of the fractionation, per thousand. In the heaviest elements the nucleus's size matters more.

| Element | Atoms | Nearest neighbour (Å) | K at 20 K (meV) | K at 300 K | K at 600 K | Force constant (N/m) | 1000 ln β at 300 K | At 600 K |
| --- | --- | --- | --- | --- | --- | --- | --- | --- |
| Cl | 1 | 2.454 | 13.931 | 40.938 | 78.654 | 62 | 2.29 | 0.58 |
| Cl | 1 | 2.438 | 15.325 | 41.261 | 78.819 | 71 | 2.64 | 0.67 |
| Cl | 1 | 2.430 | 13.500 | 40.861 | 78.616 | 60 | 2.21 | 0.56 |
| Cl | 1 | 2.424 | 12.942 | 40.834 | 78.604 | 59 | 2.18 | 0.56 |
| Cl | 1 | 2.421 | 14.962 | 41.227 | 78.804 | 71 | 2.60 | 0.66 |
| Cl | 1 | 2.337 | 14.992 | 41.644 | 79.031 | 84 | 3.04 | 0.78 |
| Cl | 1 | 2.389 | 15.251 | 41.420 | 78.906 | 76 | 2.80 | 0.72 |
| Cl | 1 | 2.387 | 14.904 | 41.332 | 78.861 | 74 | 2.71 | 0.69 |
| Cl | 1 | 2.376 | 15.266 | 41.455 | 78.925 | 78 | 2.84 | 0.73 |
| Cl | 1 | 2.417 | 14.277 | 41.074 | 78.726 | 66 | 2.44 | 0.62 |
| Cl | 1 | 2.372 | 14.508 | 41.373 | 78.886 | 75 | 2.75 | 0.71 |
| Cl | 1 | 2.403 | 15.345 | 41.463 | 78.928 | 78 | 2.85 | 0.73 |
| Cl | 1 | 2.344 | 15.039 | 41.611 | 79.013 | 83 | 3.01 | 0.77 |
| Cl | 1 | 2.392 | 13.611 | 40.984 | 78.681 | 64 | 2.34 | 0.60 |
| Cl | 1 | 2.462 | 13.583 | 40.819 | 78.592 | 59 | 2.17 | 0.55 |
| Cl | 1 | 2.415 | 13.812 | 41.024 | 78.701 | 65 | 2.38 | 0.61 |
| Cl | 1 | 2.407 | 13.360 | 40.936 | 78.657 | 62 | 2.29 | 0.58 |
| Cl | 1 | 2.408 | 15.490 | 41.361 | 78.873 | 75 | 2.74 | 0.70 |
| Cl | 1 | 2.351 | 14.901 | 41.470 | 78.937 | 78 | 2.86 | 0.73 |
| Cl | 1 | 2.379 | 14.587 | 41.340 | 78.867 | 74 | 2.72 | 0.70 |
| Cl | 1 | 2.480 | 15.039 | 41.070 | 78.719 | 66 | 2.43 | 0.62 |
| Cl | 1 | 2.369 | 14.521 | 41.346 | 78.871 | 75 | 2.73 | 0.70 |
| Cl | 1 | 2.586 | 14.407 | 40.856 | 78.608 | 59 | 2.20 | 0.56 |
| Cl | 1 | 2.578 | 12.796 | 40.490 | 78.422 | 49 | 1.82 | 0.46 |
| Cl | 1 | 2.574 | 12.586 | 40.382 | 78.367 | 46 | 1.70 | 0.43 |
| Cl | 1 | 2.378 | 13.737 | 41.215 | 78.805 | 71 | 2.59 | 0.66 |
| Cl | 1 | 2.403 | 14.977 | 41.346 | 78.868 | 74 | 2.73 | 0.70 |
| K | 1 | 3.092 | 10.258 | 39.798 | 78.069 | 32 | 0.98 | 0.25 |
| K | 1 | 3.207 | 7.354 | 39.288 | 77.812 | 16 | 0.49 | 0.12 |
| Ag | 1 | 2.651 | 5.756 | 39.133 | 77.735 | 31 | 0.13 | 0.03 |
| Ag | 1 | 2.605 | 6.046 | 39.200 | 77.768 | 36 | 0.15 | 0.04 |
| Sn | 1 | 2.430 | 11.856 | 40.577 | 78.472 | 174 | 0.58 | 0.15 |
| Sn | 1 | 2.337 | 13.044 | 41.051 | 78.721 | 221 | 0.73 | 0.19 |
| Sn | 1 | 2.351 | 13.777 | 41.243 | 78.819 | 240 | 0.80 | 0.20 |
| Sn | 1 | 2.372 | 13.056 | 40.970 | 78.676 | 212 | 0.71 | 0.18 |
| Sn | 1 | 2.392 | 12.198 | 40.685 | 78.528 | 184 | 0.62 | 0.16 |
| Sn | 1 | 2.408 | 12.442 | 40.787 | 78.581 | 194 | 0.65 | 0.17 |
| Sn | 1 | 2.369 | 12.642 | 40.878 | 78.629 | 204 | 0.68 | 0.17 |
| Sn | 1 | 2.574 | 9.126 | 39.800 | 78.073 | 98 | 0.33 | 0.08 |
| Sn | 1 | 2.344 | 13.605 | 41.218 | 78.807 | 237 | 0.79 | 0.20 |
| Au | 1 | 2.596 | 7.799 | 39.450 | 77.894 | 106 | 0.13 | 0.03 |
| Au | 1 | 2.567 | 8.968 | 39.710 | 78.026 | 147 | 0.18 | 0.05 |
| Au | 1 | 2.535 | 7.434 | 39.474 | 77.907 | 110 | 0.14 | 0.03 |
| Tl | 1 | 3.105 | 4.038 | 38.910 | 77.622 | 21 | 0.02 | 0.01 |
| Tl | 1 | 3.174 | 4.381 | 38.935 | 77.635 | 26 | 0.03 | 0.01 |

### Limits

As a test, six supercells were drawn from the harmonic phonons' own distribution of displacements, with zero-point motion. This is the rms force that the harmonic constants miss in them, as a share of the whole, at the first of 100, 300 and 600 K where it passes 40%. The test's supercell is smaller than the phonons', and has harmonic constants of its own. A large share need not shift an element's mean frequency much.

| T (K) | All atoms of ordering F1-1 | Cl | K | Ag | Sn | Au | Tl |
| --- | --- | --- | --- | --- | --- | --- | --- |
| 300 | 41% | 45% | 62% | 69% | 33% | 33% | 52% |

| T (K) | All atoms of ordering F1-6 | Cl | K | Ag | Sn | Au | Tl |
| --- | --- | --- | --- | --- | --- | --- | --- |
| 300 | 43% | 47% | 61% | 60% | 37% | 33% | 52% |

The motion is harmonic, so the peaks are symmetric. These values have no error bar of their own. For these phonons DFT's structure of ordering F1-6 was relaxed afresh in the learned potential, which changed it by 1.0% in volume and up to 0.32 Å in an atom's place. The phonons are those of the result, which can differ from the search's structure too. In ordering F1-1 41% of the rms force at 300 K isn't harmonic, so its values at that temperature and above are rough. In ordering F1-6 43% of the rms force at 300 K isn't harmonic, so its values at that temperature and above are rough. No separate long-range electric term is added to the phonons, so the splitting of longitudinal from transverse optical modes is missing at Γ and rough near it. A shell ends at the widest gap in its distances that begins within 1.35 times the shortest. For loose contacts a small change of structure can move that end far, so their counts and means can't be compared between polymorphs. The Au–Cl contacts stop at 3.621 Å, and the next is at 3.917 Å.

## Optical properties of K2Tl2Ag2Sn9Au3Cl27 in polymorph F1

Values are weighted means over 2 orderings of this polymorph, ordering F1-1 (P1) (82%) and ordering F1-6 (P1) (16%), which together stand for 98% of its weight at 300 K. Each one's share includes the orderings that it stands for, which have no DFT of their own.

### Ordering F1-1 (P1)

#### Set-up

The cell has 45 atoms, and these vectors in Å, which fix the axes x, y and z and all fractional coordinates: a₁ = (10.2400, 0.0475, 0.0751); a₂ = (1.6508, 10.4518, -0.0640); a₃ = (0.2828, 3.9614, 12.1652). The ground state is that of r²SCAN+rVV10 in VASP, at 600 eV on a 2×2×2 mesh, with 458 valence electrons.

```
       N       E                     dE             d eps       ncg     rms          rms(c)
DAV:   1    -0.732180590529E+03   -0.73218E+03   -0.96116E+00  7776   0.217E+01    0.728E+00
DAV:   2    -0.732222703243E+03   -0.42113E-01   -0.11590E+00  8704   0.101E+01    0.465E+00
DAV:   3    -0.732244075917E+03   -0.21373E-01   -0.31607E-01  7752   0.540E+00    0.119E+00
DAV:   4    -0.732256518916E+03   -0.12443E-01   -0.17425E-01  8528   0.298E+00    0.652E-01
DAV:   5    -0.732254556804E+03    0.19621E-02   -0.18197E-02  8424   0.130E+00    0.409E-01
DAV:   6    -0.732253602982E+03    0.95382E-03   -0.84210E-03  8704   0.719E-01    0.149E-01
DAV:   7    -0.732253819969E+03   -0.21699E-03   -0.44834E-03  8600   0.476E-01    0.830E-02
DAV:   8    -0.732253753532E+03    0.66437E-04   -0.58616E-04  6752   0.210E-01    0.573E-02
DAV:   9    -0.732253749223E+03    0.43087E-05   -0.24306E-04  4848   0.218E-01    0.264E-02
DAV:  10    -0.732253688541E+03    0.60682E-04   -0.16127E-04  5080   0.670E-02    0.234E-02
DAV:  11    -0.732253671215E+03    0.17326E-04   -0.30308E-05  3720   0.837E-02    0.123E-02
DAV:  12    -0.732253676295E+03   -0.50805E-05   -0.12676E-05  3280   0.545E-02
   1 F= -.73225368E+03 E0= -.73225368E+03  d E =-.154008E-55
```

Its density was then held while many empty bands were found on other meshes. ε₂ is the sum of the squared dipoles of all the vertical transitions at each energy, integrated by tetrahedra, and ε₁ follows from it by the Kramers–Kronig relation. This treats electrons and holes as independent, so it has no excitons, no local fields and no transitions that need a phonon. These are the optical run's main settings.

```
ENCUT = 600
NBANDS = 588
ISMEAR = -5
SIGMA = 0.03
METAGGA = R2SCAN
LUSE_VDW = True
BPARAM = 11.95
CPARAM = 0.0093
ICHARG = 11
LOPTICS = True
OMEGAMAX = 120
NEDOS = 12001
CSHIFT = 1e-06
```

#### Convergence

On the 2×2×2 mesh VASP's real part begins with the static tensor:

```
  frequency dependent      REAL DIELECTRIC FUNCTION (independent particle, no local field effects) density-density
     E(ev)        X           Y           Z          XY          YZ          ZX
    0.000000    4.639470    4.620421    4.320762    0.029940   -0.111731    0.103652
```

On the 2×3×2 mesh VASP's real part begins with the static tensor:

```
  frequency dependent      REAL DIELECTRIC FUNCTION (independent particle, no local field effects) density-density
     E(ev)        X           Y           Z          XY          YZ          ZX
    0.000000    4.645362    4.626705    4.330846    0.029234   -0.110927    0.105727
```

| Mesh | Distinct points | Bands | Complete to (eV) | Least direct gap (eV) | ε₁(0) along x | Along y | Along z | Mean |
| --- | --- | --- | --- | --- | --- | --- | --- | --- |
| 2×2×2 | 8 | 592 | 23.77 | 2.195 | 4.639 | 4.620 | 4.321 | 4.527 |
| 2×3×2 | 8 | 592 | 23.76 | 2.195 | 4.645 | 4.627 | 4.331 | 4.534 |

A run is complete up to its top band's lowest level, measured from the valence top. VASP rounds the number of bands up to suit its processors, so two meshes can have unlike numbers. The finer mesh is the one used from here on. As a check, the static limit was also summed directly from the dipoles at the mesh's points, as ε = 1 + (8π e²/V) Σ w r²/ΔE, where r² is the squared dipole as a mean over x, y and z, with e² = 14.400 eV Å, V = 1303.91 Å³ and w each point's weight with its spins. That gives 4.525, against 4.534 from VASP. Up to 21 eV, where both runs are complete, this sum is 4.447 on the coarser mesh and 4.444 on the finer. The table shows how this sum and the oscillator strengths build up with the transitions' energy.

| Up to (eV) | ε₁(0) so far | Electrons' worth of strength |
| --- | --- | --- |
| 3 | 1.363 | 2.53 |
| 4 | 1.859 | 8.38 |
| 5 | 2.214 | 15.20 |
| 6 | 2.599 | 26.20 |
| 7 | 2.974 | 41.27 |
| 8 | 3.273 | 57.05 |
| 9 | 3.481 | 71.19 |
| 10 | 3.665 | 86.89 |
| 12 | 3.972 | 121.89 |
| 14 | 4.185 | 155.50 |
| 16 | 4.309 | 181.67 |
| 18 | 4.379 | 200.58 |
| 20 | 4.425 | 216.06 |
| 22 | 4.461 | 231.21 |
| 24 | 4.483 | 242.20 |
| 26 | 4.497 | 250.48 |
| 28 | 4.506 | 256.17 |
| 30 | 4.509 | 258.68 |
| all | 4.525 | 282.04 |

A complete set of bands would give about the cell's 458 electrons, so 176 are missing, all in transitions above 23.76 eV. One electron's strength at the energy ΔE adds (4π e² ħ²/mV)/ΔE² = 1.06 eV²/ΔE² to the static permittivity. So the permittivity here is too low, by at most 176 × 1.06/23.76² = 0.33, and by less as far as those transitions lie higher.

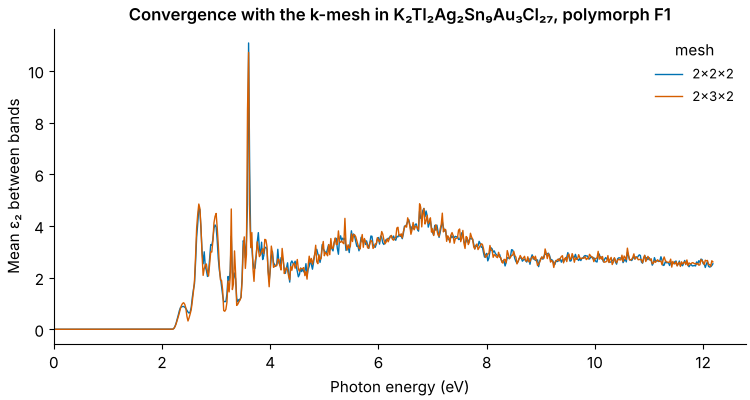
Ordering F1-1 (P1). The mean ε₂ of transitions between bands on each k-mesh, as calculated, with no shift and no further smoothing.

#### The gap

The band edges were sought on the finer mesh and in a further run at the held density, at Γ and at the band edges' own points. These are VASP's levels in eV round the gap, where the edges and the least direct gap lie.

```
 k-point     1 :       0.0000    0.0000    0.5000
  band No.  band energies     occupation
    228       0.8920      2.00000
    229       1.2308      2.00000
    230       3.4255      0.00000
    231       3.6310      0.00000
```

So r²SCAN+rVV10 has the valence top at (0, 0, 0.5) and the conduction bottom at (0, 0, 0.5), and its gap is 3.4255 − 1.2308 = 2.195 eV. The least direct gap is 2.195 eV, at (0, 0, 0.5).

A semilocal functional tends to make gaps too narrow, so the levels were calculated again in the hybrid HSE06. A gap needs fewer k-points than a spectrum does. It was run at 500 eV on a 2×2×1 mesh, with the band edges' own points added at no weight where the mesh lacks them. r²SCAN was run first with the same settings and no rVV10, to give the starting orbitals and a gap to compare with.

```
 k-point     5 :       0.0000    0.0000    0.5000
  band No.  band energies     occupation
    228       0.9041      2.00000
    229       1.2407      2.00000
    230       3.4490      0.00000
    231       3.6528      0.00000
```

Its gap is 3.4490 − 1.2407 = 2.208 eV, and its least direct gap among these few points 2.208 eV. The hybrid then took these settings and cycles.

```
ENCUT = 500
NBANDS = 256
GGA = PE
LHFCALC = True
HFSCREEN = 0.20787
PRECFOCK = Fast
```

```
       N       E                     dE             d eps       ncg     rms          rms(c)
DAV:   1    -0.169716563387E+03   -0.16972E+03   -0.94698E+00  4224   0.156E+01    0.821E+00
DAV:   2    -0.169913797404E+03   -0.19723E+00   -0.15502E+00  5104   0.713E+00    0.593E+00
DAV:   3    -0.169932848740E+03   -0.19051E-01   -0.11395E-01  4480   0.230E+00    0.467E+00
DAV:   4    -0.169937739829E+03   -0.48911E-02   -0.24743E-02  3968   0.112E+00    0.346E+00
DAV:   5    -0.169940317976E+03   -0.25781E-02   -0.59398E-03  2416   0.694E-01    0.259E+00
DAV:   6    -0.169941738303E+03   -0.14203E-02   -0.24653E-03  1760   0.550E-01    0.194E+00
DAV:   7    -0.169942621100E+03   -0.88280E-03   -0.22152E-03  1856   0.559E-01    0.146E+00
DAV:   8    -0.169943258503E+03   -0.63740E-03   -0.23580E-03  1856   0.522E-01    0.111E+00
DAV:   9    -0.169943703993E+03   -0.44549E-03   -0.16471E-03  1760   0.555E-01
   1 F= -.16994370E+03 E0= -.16994370E+03  d E =-.285934E-31
```

These are its levels at every point that was run.

```
 k-point     1 :       0.0000    0.0000    0.0000
  band No.  band energies     occupation
    228       0.5560      2.00000
    229       0.7976      2.00000
    230       3.7183      0.00000
    231       3.9843      0.00000
 k-point     2 :       0.5000    0.0000    0.0000
  band No.  band energies     occupation
    228       0.5215      2.00000
    229       0.8211      2.00000
    230       3.7291      0.00000
    231       4.1149      0.00000
 k-point     3 :       0.0000    0.5000    0.0000
  band No.  band energies     occupation
    228       0.6028      2.00000
    229       0.6966      2.00000
    230       3.7751      0.00000
    231       4.0251      0.00000
 k-point     4 :       0.5000    0.5000    0.0000
  band No.  band energies     occupation
    228       0.4953      2.00000
    229       0.6735      2.00000
    230       3.7911      0.00000
    231       4.1303      0.00000
 k-point     5 :       0.0000    0.0000    0.5000
  band No.  band energies     occupation
    228       0.5651      2.00000
    229       0.9277      2.00000
    230       3.6895      0.00000
    231       3.9089      0.00000
```

The valence top lies at (0, 0, 0.5) and the conduction bottom at (0, 0, 0.5), so the gap is 3.6895 − 0.9277 = 2.762 eV. Among these points the least direct gap is 2.762 eV, at (0, 0, 0.5). At the same settings the hybrid thus changes the gap by +0.554 eV. Those settings, with no rVV10, a lower cutoff and fewer points, take the gap from r²SCAN+rVV10's 2.195 to 2.208 eV, which no error bar here covers. Against the gap of the spectrum's own bands, HSE06's lies 2.7618 − 2.1947 = 0.5671 eV higher. Moving all their empty levels up by that puts their least direct gap at 2.195 + 0.567 = 2.76 eV.

For an error bar both were run again on a 1×1×1 mesh. First r²SCAN, then HSE06:

```
 k-point     2 :       0.0000    0.0000    0.5000
  band No.  band energies     occupation
    228       0.9072      2.00000
    229       1.2465      2.00000
    230       3.4560      0.00000
    231       3.6546      0.00000
```

```
 k-point     2 :       0.0000    0.0000    0.5000
  band No.  band energies     occupation
    228       0.5561      2.00000
    229       0.9228      1.99999
    230       3.7085      0.00000
    231       3.9186      0.00000
```

Here the gaps are 3.4560 − 1.2465 = 2.210 eV and 3.7085 − 0.9228 = 2.786 eV, so the hybrid's change is +0.576 eV. HSE06's gaps on the two meshes differ by |2.7618 − 2.7857| = 0.0239 eV.

Heavy atoms' orbitals make up part of the band edges, so r²SCAN was also run with spinors and spin–orbit coupling, self-consistently on a 1×2×1 mesh with the band edges' own points added. These are the edges without the coupling, and then with it, where each level holds one electron.

```
 k-point     3 :       0.0000    0.0000    0.5000
  band No.  band energies     occupation
    228       0.9063      2.00000
    229       1.2406      2.00000
    230       3.4542      0.00000
    231       3.6526      0.00000
```

```
 k-point     3 :       0.0000    0.0000    0.5000
  band No.  band energies     occupation
    455       0.9142      1.00000
    456       0.9142      1.00000
    457       1.2580      1.00000
    458       1.2580      1.00000
    459       3.4499      0.00000
    460       3.4499      0.00000
    461       3.6479      0.00000
    462       3.6479      0.00000
```

The gap goes from 3.4542 − 1.2406 = 2.214 eV to 3.4499 − 1.2580 = 2.192 eV, a change of -0.022 eV. Added to HSE06's gap, that gives 2.74 eV. The spectrum below leaves the coupling out.

#### Which transitions are allowed

A transition's oscillator strength along an axis is f = ΔE |r|² / (ħ²/2m), with r the dipole between its two states, read from VASP's file WAVEDER. It is added up over degenerate levels, for one spin. ħ²/2m is 3.810 eV Å². Here and below, physical constants are CODATA's. V1 is the highest filled band and C1 the lowest empty one. Here a transition counts as allowed if f reaches 0.05 along some axis, as forbidden if it stays under 0.001, and as weak in between. These are the lowest at the points of the further run, among those from at most the 11 highest filled bands to at most the 7 lowest empty ones, with r²SCAN+rVV10's own energies.

At (0, 0, 0.5):

| ΔE (eV) | From | To | r² along x, y, z (Å²) | f along x | f along y | f along z | Kind |
| --- | --- | --- | --- | --- | --- | --- | --- |
| 2.195 | V1 (Cl p 33%, Au d 22%, Sn s 17% and Sn p 13%) | C1 (Sn s 32%, Cl p 27% and Au s 14%) | 0.1500, 0.1991, 0.2091 | 0.0864 | 0.1147 | 0.1204 | allowed |
| 2.400 | V1 (Cl p 33%, Au d 22%, Sn s 17% and Sn p 13%) | C2 (Sn s 34%, Cl p 26% and Au s 17%) | 0.0723, 0.3444, 1.0093 | 0.0455 | 0.2170 | 0.6359 | allowed |
| 2.534 | V2 (Cl p 47%, Sn s 20%, Sn p 12% and Au d 10%) | C1 (Sn s 32%, Cl p 27% and Au s 14%) | 0.0038, 0.0059, 0.0024 | 0.0026 | 0.0039 | 0.0016 | weak |
| 2.603 | V3 (Cl p 41%, Sn s 20%, Sn p 13% and Au d 11%) | C1 (Sn s 32%, Cl p 27% and Au s 14%) | 0.0308, 0.1080, 0.0070 | 0.0211 | 0.0738 | 0.0048 | allowed |
| 2.683 | V4 (Cl p 34%, Au d 17%, Sn s 14%, Ag d 13% and Sn p 12%) | C1 (Sn s 32%, Cl p 27% and Au s 14%) | 1.1978, 0.3021, 0.1747 | 0.8436 | 0.2127 | 0.1231 | allowed |
| 2.710 | V5 (Cl p 37%, Sn s 17%, Au d 14%, Sn p 12% and Ag d 11%) | C1 (Sn s 32%, Cl p 27% and Au s 14%) | 0.2261, 0.1469, 0.0788 | 0.1608 | 0.1045 | 0.0561 | allowed |
| 2.739 | V2 (Cl p 47%, Sn s 20%, Sn p 12% and Au d 10%) | C2 (Sn s 34%, Cl p 26% and Au s 17%) | 0.5178, 0.1966, 0.0001 | 0.3722 | 0.1413 | 0.0001 | allowed |
| 2.808 | V3 (Cl p 41%, Sn s 20%, Sn p 13% and Au d 11%) | C2 (Sn s 34%, Cl p 26% and Au s 17%) | 0.6057, 0.0698, 0.0565 | 0.4465 | 0.0515 | 0.0417 | allowed |
| 2.821 | V6 (Ag d 60% and Cl p 32%) | C1 (Sn s 32%, Cl p 27% and Au s 14%) | 0.0082, 0.1032, 0.0315 | 0.0061 | 0.0764 | 0.0234 | allowed |
| 2.889 | V4 (Cl p 34%, Au d 17%, Sn s 14%, Ag d 13% and Sn p 12%) | C2 (Sn s 34%, Cl p 26% and Au s 17%) | 0.0272, 0.0343, 0.0026 | 0.0206 | 0.0260 | 0.0020 | weak |
| 2.890 | V1 (Cl p 33%, Au d 22%, Sn s 17% and Sn p 13%) | C3 (Sn s 29%, Cl p 25%, Au s 17% and Au d 11%) | 0.0226, 0.5328, 0.3483 | 0.0171 | 0.4042 | 0.2642 | allowed |
| 2.916 | V5 (Cl p 37%, Sn s 17%, Au d 14%, Sn p 12% and Ag d 11%) | C2 (Sn s 34%, Cl p 26% and Au s 17%) | 0.0129, 0.7064, 0.4071 | 0.0099 | 0.5406 | 0.3116 | allowed |

At Γ:

| ΔE (eV) | From | To | r² along x, y, z (Å²) | f along x | f along y | f along z | Kind |
| --- | --- | --- | --- | --- | --- | --- | --- |
| 2.338 | V1 (Cl p 33%, Au d 20%, Sn s 17% and Sn p 12%) | C1 (Sn s 33%, Cl p 27% and Au s 14%) | 0.1959, 0.0943, 0.0022 | 0.1202 | 0.0579 | 0.0014 | allowed |
| 2.564 | V2 (Cl p 47%, Sn s 20% and Sn p 12%) | C1 (Sn s 33%, Cl p 27% and Au s 14%) | 0.0080, 0.0088, 0.0096 | 0.0054 | 0.0059 | 0.0064 | weak |
| 2.583 | V1 (Cl p 33%, Au d 20%, Sn s 17% and Sn p 12%) | C2 (Sn s 35%, Cl p 28% and Au s 17%) | 0.0951, 0.5223, 0.4474 | 0.0645 | 0.3541 | 0.3034 | allowed |
| 2.627 | V3 (Cl p 39%, Sn s 21%, Sn p 14% and Au d 14%) | C1 (Sn s 33%, Cl p 27% and Au s 14%) | 0.3374, 0.2274, 0.0277 | 0.2327 | 0.1568 | 0.0191 | allowed |
| 2.661 | V4 (Cl p 35%, Au d 15%, Ag d 14%, Sn s 14% and Sn p 12%) | C1 (Sn s 33%, Cl p 27% and Au s 14%) | 0.6229, 0.2093, 0.0745 | 0.4350 | 0.1461 | 0.0520 | allowed |
| 2.801 | V5 (Cl p 37%, Sn s 17%, Au d 17% and Sn p 12%) | C1 (Sn s 33%, Cl p 27% and Au s 14%) | 0.4482, 0.1304, 0.0341 | 0.3296 | 0.0959 | 0.0251 | allowed |
| 2.809 | V2 (Cl p 47%, Sn s 20% and Sn p 12%) | C2 (Sn s 35%, Cl p 28% and Au s 17%) | 0.5509, 0.1399, 0.0208 | 0.4061 | 0.1032 | 0.0154 | allowed |
| 2.866 | V6 (Ag d 61% and Cl p 31%) | C1 (Sn s 33%, Cl p 27% and Au s 14%) | 0.0071, 0.0234, 0.0063 | 0.0053 | 0.0176 | 0.0048 | weak |
| 2.872 | V3 (Cl p 39%, Sn s 21%, Sn p 14% and Au d 14%) | C2 (Sn s 35%, Cl p 28% and Au s 17%) | 0.4724, 0.0172, 0.0145 | 0.3562 | 0.0130 | 0.0109 | allowed |
| 2.906 | V4 (Cl p 35%, Au d 15%, Ag d 14%, Sn s 14% and Sn p 12%) | C2 (Sn s 35%, Cl p 28% and Au s 17%) | 0.0719, 0.1904, 0.0144 | 0.0549 | 0.1452 | 0.0109 | allowed |
| 2.938 | V7 (Cl p 39%, Sn p 15%, Au d 13%, Sn s 12% and Au p 11%) | C1 (Sn s 33%, Cl p 27% and Au s 14%) | 0.0016, 0.1509, 0.0640 | 0.0013 | 0.1164 | 0.0494 | allowed |
| 2.990 | V1 (Cl p 33%, Au d 20%, Sn s 17% and Sn p 12%) | C3 (Sn s 29%, Cl p 26% and Au s 16%) | 0.0004, 0.4434, 0.0480 | 0.0003 | 0.3479 | 0.0377 | allowed |

The lowest transition, at (0, 0, 0.5), goes from Cl p 33%, Au d 22%, Sn s 17% and Sn p 13% to Sn s 32%, Cl p 27% and Au s 14%. It is allowed, with f = 0.120 along z.

#### The spectrum

These are rows of VASP's imaginary part, every 0.1 eV and then every 0.5, on the 2×3×2 mesh, from just under the gap, before any shift.

```
  frequency dependent IMAGINARY DIELECTRIC FUNCTION (independent particle, no local field effects) density-density
     E(ev)      X         Y         Z        XY        YZ        ZX
    1.900000    0.000000    0.000000    0.000000    0.000000    0.000000    0.000000
    2.000000    0.000000    0.000000    0.000000    0.000000    0.000000    0.000000
    2.100000    0.000000    0.000000    0.000000    0.000000    0.000000    0.000000
    2.200000    0.001504    0.001230    0.001234   -0.001069    0.000744   -0.001079
    2.300000    0.562797    0.442954    0.441530   -0.387449    0.249603   -0.384852
    2.400000    1.502040    0.450986    1.133371   -0.519860    0.235869   -0.985011
    2.500000    0.131611    0.353566    0.842412    0.182498    0.527464    0.289320
    2.600000    1.003755    1.610262    2.891112    0.909908    1.445289    1.134767
    2.700000    7.326073    2.729479    3.847736    3.007803    1.594318    3.425260
    2.800000    4.459626    2.216785    0.556975    1.368095   -0.517344   -0.209309
    2.900000    4.387743    3.488144    1.265117    0.337844   -1.319835   -0.517973
    3.000000    1.765385    9.034782    2.682322   -0.467234   -4.325095    0.052979
    3.100000    1.274424    3.120506    1.332398    1.565348   -1.814527   -0.913824
    3.200000    0.850978    1.208538    0.677347   -0.013685   -0.630735   -0.016154
    3.300000    0.675546    1.842851    0.809050   -0.081905   -0.657734    0.350190
    3.400000    1.328322    0.982223    0.584453   -0.082405   -0.138838    0.491686
    3.500000    4.687441    3.397559    1.389609    0.011664   -0.933089    1.304226
    3.600000   17.078363   11.777567    5.589616   -9.804134   -3.235300    5.959350
    3.700000    2.287213    1.654502    1.491493   -0.330983   -0.098126    0.806233
    3.800000    3.190374    2.433084    2.689006   -0.411507   -0.799063    0.820901
    3.900000    4.620569    2.975339    2.855812   -0.366208   -0.473712   -0.026489
    4.000000    2.650841    1.855934    2.827425   -0.372409   -0.078716   -0.684523
    4.100000    4.036512    1.605940    1.818823   -0.303350   -0.333236   -0.002150
    4.200000    2.255081    2.358598    2.056966    0.349474   -0.034133   -0.113090
    4.300000    2.977801    2.425492    1.749277   -0.633218   -0.152082    0.063282
    4.400000    2.196038    2.542733    1.965403   -0.257195   -0.245989   -0.360451
    4.500000    2.275933    3.064817    2.946637    0.397536   -0.276750   -0.646421
    4.600000    2.404983    2.295171    2.302118    0.163026   -0.005197   -0.108637
    4.700000    2.267000    2.720878    2.812161   -0.075443    0.321528   -0.359372
    4.800000    2.483230    2.735492    2.919641    0.098635    0.360189   -0.450516
    4.900000    2.471104    3.414224    2.764666    0.388090    0.570326    0.198245
    5.000000    2.688019    2.797392    2.836773    0.684367    0.578498   -0.457800
    5.100000    2.964204    2.920296    2.709816    0.434060    0.334504   -0.282267
    5.200000    3.229393    3.249280    3.829348    0.424053    0.621624   -0.273790
    5.300000    3.590301    3.336446    3.298864    0.767205    0.346893   -0.374209
    5.400000    2.744777    3.627906    3.386724    0.364480    0.551140    0.204315
    5.500000    3.109844    3.669758    4.523485    0.005119    1.014190   -0.156841
    5.600000    3.356375    3.403464    3.553523   -0.206657    0.126650   -0.230868
    5.700000    3.007099    3.765118    4.524813    0.073359   -0.027582    0.274587
    5.800000    2.864551    3.189262    3.344868   -0.222439    0.460047    0.078915
    5.900000    3.028516    3.197876    3.045171   -0.271241    0.445026    0.076673
    6.000000    3.546866    3.506357    3.279352   -0.114726    0.261973    0.025830
    6.100000    3.444392    3.302615    3.700584    0.022452    0.359611   -0.226125
    6.200000    3.659457    3.428605    3.589816    0.197336    0.130921    0.117190
    6.300000    3.713632    3.527873    3.429603    0.753194    0.030086   -0.294557
    6.400000    3.900243    2.946557    4.087933    0.176112    0.029362   -0.054161
    6.500000    4.596770    3.804830    3.961390    0.201610    0.007104    0.112165
    6.600000    3.362734    3.722639    3.847535    0.382357    0.306560    0.101782
    6.700000    4.123236    3.653173    4.060208    0.444478   -0.003523   -0.251515
    6.800000    3.785462    3.610133    4.051668    0.381179   -0.257905   -0.226912
    6.900000    4.660070    4.520505    4.581309    0.626297   -0.341922   -0.319593
    7.000000    4.443315    3.470429    3.871465    0.372271   -0.220416   -0.176335
    7.100000    3.883441    3.895180    3.205627    0.027895    0.013708    0.101048
    7.200000    4.062085    3.698055    2.992276    0.384069    0.371434    0.011983
    7.300000    3.243144    3.820795    3.518731    0.064091   -0.009626    0.073666
    7.400000    3.210236    2.974757    3.226683   -0.142828    0.159366    0.139496
    7.500000    3.972090    3.810500    4.345268   -0.348276    0.231752   -0.149745
    7.600000    2.949238    3.204798    3.439621   -0.083314    0.376612   -0.140829
    7.700000    3.859462    3.656325    3.957223   -0.064899    0.014597    0.061045
    7.800000    3.299019    3.270134    3.449302   -0.099524    0.180297   -0.177528
    7.900000    3.364843    3.094651    3.450144   -0.345107    0.082274   -0.154826
    8.000000    2.630888    2.975867    2.682512    0.014190    0.013886   -0.066287
    8.100000    2.899403    3.530355    2.920910    0.012901    0.039368   -0.063368
    8.200000    2.737059    2.898194    2.633730    0.016904    0.218882   -0.057011
    8.300000    2.463497    2.544642    2.753466   -0.008111    0.350011   -0.075455
    8.400000    2.966796    2.842815    2.778095    0.142788    0.009907   -0.104738
    8.500000    3.288885    2.949315    3.158830   -0.029900    0.311112   -0.141116
    8.600000    2.589880    2.617448    2.809093   -0.021700    0.210346   -0.224214
    8.700000    2.764758    2.647514    3.079778    0.207081    0.287811   -0.274604
    8.800000    2.704826    2.549397    2.626492    0.217972    0.242160   -0.104460
    8.900000    2.853823    2.901102    2.911395    0.213878    0.141968    0.008348
    9.000000    2.593319    2.724884    2.806271    0.005218   -0.103015   -0.125657
    9.100000    2.957532    2.778895    3.329605   -0.148771   -0.003621   -0.217157
    9.200000    2.753317    2.613307    2.742462    0.097318   -0.030385   -0.010695
    9.300000    2.531105    2.508244    2.992659   -0.192042   -0.011979    0.038899
    9.400000    3.048103    2.605642    3.202912   -0.130526    0.142781   -0.101816
    9.500000    2.774321    2.835427    2.987345   -0.246240    0.217027   -0.019939
    9.600000    2.560388    2.977403    2.866168   -0.165990   -0.034749    0.140284
    9.700000    2.805162    3.051986    2.935360   -0.065411    0.043027   -0.143731
    9.800000    2.715014    2.571761    2.942355   -0.094346   -0.138502    0.021217
    9.900000    2.808280    3.083779    3.138758   -0.090513   -0.246496   -0.164045
   10.000000    2.567826    2.798960    2.800898    0.004351   -0.021863   -0.100162
   10.100000    3.013147    2.680857    2.995375   -0.046664   -0.148199   -0.268478
   10.200000    2.570747    2.538181    2.701562   -0.273168   -0.184241    0.028856
   10.300000    2.800564    2.771594    2.921074   -0.146727   -0.171522    0.068989
   10.400000    2.462285    2.591277    2.405100   -0.172395   -0.005382   -0.072717
   10.500000    3.121770    2.892881    2.845656    0.020533    0.047664    0.071949
   10.600000    3.111299    3.364500    3.266824   -0.203273    0.211048   -0.025745
   10.700000    2.502655    2.675606    2.849632   -0.118089    0.046451    0.070417
   10.800000    2.765547    2.782161    2.637736   -0.007988    0.094696   -0.090679
   10.900000    2.749833    2.897774    2.772947    0.078044    0.063768   -0.044347
   11.000000    2.538520    2.645393    2.835655   -0.036584   -0.057738    0.049867
   11.100000    2.591623    2.910981    2.483448    0.158791   -0.101793   -0.024695
   11.200000    2.537818    2.905561    2.644059    0.030876   -0.105356   -0.015244
   11.300000    2.686432    2.622282    2.732023   -0.000774   -0.019598    0.003644
   11.400000    2.942539    2.842716    2.922697   -0.011773    0.034206   -0.026710
   11.500000    2.634502    2.777533    2.786745    0.069706    0.008953    0.032561
   11.600000    2.706653    2.617815    2.534919   -0.011323    0.045004    0.054861
   11.700000    2.613934    2.726746    2.923856   -0.036283    0.012795    0.161596
   11.800000    2.249719    2.478942    2.732866    0.026052    0.061932   -0.054025
   11.900000    2.678007    2.479267    2.797465    0.022192    0.026388    0.052797
   12.000000    2.650213    2.480200    2.524682   -0.108640    0.086515   -0.015989
   12.100000    2.327290    2.596161    2.506122    0.035025   -0.128485    0.006936
   12.500000    2.359726    2.705675    2.523586   -0.037966   -0.000752   -0.041976
   13.000000    2.184615    2.126760    2.094016    0.049488   -0.045574   -0.012240
   13.500000    2.015160    2.007594    1.879196   -0.066101   -0.020605   -0.080167
   14.000000    1.652040    1.824355    1.711841    0.002521   -0.033190    0.004832
   14.500000    1.497922    1.483782    1.492734    0.047698   -0.033499   -0.011689
   15.000000    1.536453    1.397202    1.388864    0.067814   -0.072087    0.040008
   15.500000    1.410290    1.384660    1.264033    0.004030    0.004270    0.038103
   16.000000    1.052686    1.103794    1.029776   -0.036750   -0.069230   -0.011136
   16.500000    0.974410    1.078757    0.996552   -0.007183    0.013815   -0.051763
   17.000000    0.937756    0.935400    0.915765   -0.017921   -0.007089    0.035698
   17.500000    0.846111    0.838001    0.929338   -0.042615    0.015370    0.008180
   18.000000    0.802275    0.769626    0.767230   -0.010033   -0.005320   -0.019245
   18.500000    0.740995    0.748892    0.682856    0.005775   -0.001457   -0.014258
   19.000000    0.649939    0.650033    0.654212   -0.016415   -0.016061    0.012410
   19.500000    0.696052    0.694346    0.653941   -0.021988   -0.006435    0.031353
   20.000000    0.596279    0.614959    0.579014   -0.003561   -0.015307    0.021176
   20.500000    0.692409    0.699637    0.685746    0.002403   -0.039023    0.006526
   21.000000    0.568881    0.576020    0.609915    0.049049   -0.005704    0.062562
   21.500000    0.507715    0.548538    0.516531    0.034294   -0.000384   -0.023993
   22.000000    0.548203    0.452554    0.555120   -0.009183   -0.002898    0.023706
   22.500000    0.487827    0.460993    0.449401   -0.064803   -0.030748    0.020592
   23.000000    0.407307    0.370257    0.401341   -0.028114    0.011999   -0.012858
   23.500000    0.339231    0.331020    0.345039   -0.011518    0.019717    0.011003
```

Every transition under 30 eV was moved up by the 0.567 eV that brings the gap to HSE06's, with its dipole kept, and ε₁ was found again. That takes the mean static permittivity from 4.53 to 4.22, with principal values from 3.99 to 4.34.

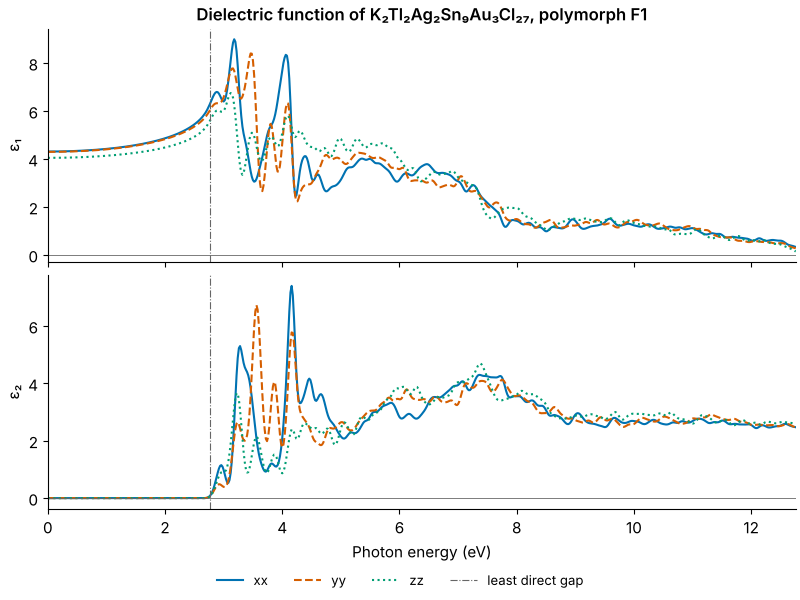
Ordering F1-1 (P1). The real (top) and imaginary (bottom) diagonal parts of the dielectric tensor from independent transitions in r²SCAN+rVV10, moved up by 0.57 eV to HSE06's gap, smoothed by 0.05 eV.

The table gives the tensor that results, in the axes above, each value as a mean over 0.02 eV. The complex index is n + ik = √ε, the absorption coefficient is α = 4πk/λ, and the reflectance face on is |(√ε − 1)/(√ε + 1)|². In the table n, k and α are those of the mean of the tensor's diagonal, and R is the mean over its three principal polarisations.

| Energy (eV) | ε₁ xx | ε₁ yy | ε₁ zz | ε₁ xy | ε₁ xz | ε₁ yz | ε₂ xx | ε₂ yy | ε₂ zz | ε₂ xy | ε₂ xz | ε₂ yz | n | k | α (1/µm) | R (%) |
| --- | --- | --- | --- | --- | --- | --- | --- | --- | --- | --- | --- | --- | --- | --- | --- | --- |
| 0.0 | 4.31 | 4.30 | 4.05 | 0.02 | 0.09 | -0.09 | 0.00 | 0.00 | 0.00 | 0.00 | 0.00 | 0.00 | 2.054 | 0.000 | 0.00 | 11.9 |
| 0.5 | 4.34 | 4.32 | 4.07 | 0.02 | 0.09 | -0.09 | 0.00 | 0.00 | 0.00 | 0.00 | 0.00 | 0.00 | 2.059 | 0.000 | 0.00 | 12.0 |
| 1.0 | 4.42 | 4.40 | 4.13 | 0.03 | 0.10 | -0.10 | 0.00 | 0.00 | 0.00 | 0.00 | 0.00 | 0.00 | 2.078 | 0.000 | 0.00 | 12.3 |
| 1.5 | 4.58 | 4.56 | 4.26 | 0.03 | 0.11 | -0.11 | 0.00 | 0.00 | 0.00 | 0.00 | 0.00 | 0.00 | 2.113 | 0.000 | 0.00 | 12.8 |
| 1.8 | 4.73 | 4.70 | 4.37 | 0.04 | 0.12 | -0.12 | 0.00 | 0.00 | 0.00 | 0.00 | 0.00 | 0.00 | 2.145 | 0.000 | 0.00 | 13.2 |
| 1.9 | 4.79 | 4.76 | 4.42 | 0.04 | 0.13 | -0.12 | 0.00 | 0.00 | 0.00 | 0.00 | 0.00 | 0.00 | 2.158 | 0.000 | 0.00 | 13.4 |
| 2.0 | 4.86 | 4.82 | 4.48 | 0.04 | 0.13 | -0.13 | 0.00 | 0.00 | 0.00 | 0.00 | 0.00 | 0.00 | 2.173 | 0.000 | 0.00 | 13.7 |
| 2.1 | 4.94 | 4.90 | 4.54 | 0.05 | 0.14 | -0.13 | 0.00 | 0.00 | 0.00 | 0.00 | 0.00 | 0.00 | 2.190 | 0.000 | 0.00 | 13.9 |
| 2.2 | 5.04 | 4.99 | 4.61 | 0.05 | 0.15 | -0.13 | 0.00 | 0.00 | 0.00 | 0.00 | 0.00 | 0.00 | 2.209 | 0.000 | 0.00 | 14.2 |
| 2.3 | 5.15 | 5.09 | 4.70 | 0.06 | 0.15 | -0.14 | 0.00 | 0.00 | 0.00 | 0.00 | 0.00 | 0.00 | 2.231 | 0.000 | 0.00 | 14.5 |
| 2.4 | 5.28 | 5.21 | 4.80 | 0.06 | 0.16 | -0.14 | 0.00 | 0.00 | 0.00 | 0.00 | 0.00 | 0.00 | 2.257 | 0.000 | 0.00 | 14.9 |
| 2.5 | 5.44 | 5.35 | 4.92 | 0.07 | 0.17 | -0.14 | 0.00 | 0.00 | 0.00 | 0.00 | 0.00 | 0.00 | 2.288 | 0.000 | 0.00 | 15.3 |
| 2.6 | 5.64 | 5.52 | 5.08 | 0.07 | 0.18 | -0.13 | 0.00 | 0.00 | 0.00 | 0.00 | 0.00 | 0.00 | 2.327 | 0.000 | 0.00 | 15.9 |
| 2.7 | 5.94 | 5.76 | 5.31 | 0.07 | 0.16 | -0.10 | 0.00 | 0.00 | 0.00 | 0.00 | 0.00 | 0.00 | 2.381 | 0.000 | 0.00 | 16.7 |
| 2.8 | 6.51 | 6.20 | 5.76 | -0.05 | 0.03 | 0.02 | 0.09 | 0.07 | 0.07 | -0.06 | -0.06 | 0.04 | 2.481 | 0.015 | 0.44 | 18.1 |
| 2.9 | 6.99 | 6.33 | 6.14 | 0.19 | 0.11 | -0.08 | 0.93 | 0.61 | 0.67 | -0.55 | -0.58 | 0.30 | 2.551 | 0.145 | 4.26 | 19.4 |
| 3.0 | 6.00 | 6.43 | 5.70 | 1.01 | 1.44 | -0.08 | 1.35 | 0.33 | 0.95 | -0.36 | -0.72 | 0.21 | 2.465 | 0.178 | 5.41 | 18.4 |
| 3.1 | 7.57 | 7.57 | 6.87 | 1.29 | 1.54 | 0.09 | 0.23 | 0.57 | 1.31 | 0.30 | 0.46 | 0.81 | 2.712 | 0.129 | 4.06 | 21.1 |
| 3.2 | 10.26 | 8.00 | 6.40 | 1.73 | 1.70 | -0.72 | 3.50 | 3.00 | 4.09 | 2.39 | 1.98 | 1.72 | 2.929 | 0.603 | 19.56 | 25.4 |
| 3.3 | 4.14 | 6.02 | 2.65 | -1.66 | -2.08 | -2.83 | 5.19 | 1.91 | 2.67 | 1.52 | 2.34 | 0.52 | 2.195 | 0.741 | 24.80 | 24.3 |
| 3.4 | 4.27 | 7.11 | 4.32 | -1.80 | -0.98 | -2.28 | 4.82 | 1.73 | 0.45 | 0.17 | -0.23 | -0.28 | 2.341 | 0.498 | 17.15 | 18.0 |
| 3.5 | 2.67 | 9.58 | 5.47 | -1.04 | -0.11 | -3.18 | 3.15 | 4.90 | 1.76 | -0.22 | -0.38 | -2.25 | 2.516 | 0.649 | 23.04 | 19.7 |
| 3.6 | 3.44 | 2.08 | 3.75 | 0.15 | -0.28 | 0.65 | 1.37 | 6.97 | 2.16 | -0.15 | -0.10 | -3.50 | 1.970 | 0.888 | 32.41 | 19.4 |
| 3.7 | 4.21 | 2.69 | 3.94 | -1.66 | 0.88 | 1.09 | 0.74 | 1.60 | 0.69 | 0.77 | -0.39 | -0.86 | 1.920 | 0.263 | 9.87 | 14.7 |
| 3.8 | 5.12 | 6.50 | 5.13 | -1.32 | 0.89 | -0.51 | 1.65 | 2.12 | 1.02 | -0.96 | 0.31 | -0.98 | 2.387 | 0.334 | 12.87 | 17.2 |
| 3.9 | 6.05 | 4.06 | 4.70 | -0.51 | 0.45 | 0.73 | 0.92 | 4.87 | 1.93 | -0.37 | 0.34 | -2.48 | 2.291 | 0.562 | 22.23 | 20.2 |
| 4.0 | 7.73 | 4.69 | 5.06 | -0.56 | 0.79 | 0.73 | 1.77 | 0.97 | 0.56 | 0.27 | 0.57 | -0.05 | 2.424 | 0.227 | 9.21 | 17.2 |
| 4.1 | 7.93 | 6.27 | 5.85 | -2.65 | 0.91 | 0.18 | 3.92 | 2.83 | 1.61 | 0.81 | 1.11 | -0.48 | 2.639 | 0.528 | 21.96 | 22.2 |
| 4.2 | -0.75 | 1.47 | 4.30 | 4.31 | -1.98 | 2.34 | 4.63 | 4.42 | 1.87 | -1.91 | 1.72 | -0.57 | 1.685 | 1.080 | 45.98 | 30.1 |
| 4.3 | 4.06 | 3.17 | 5.71 | 0.33 | -1.01 | 0.23 | 3.19 | 2.93 | 2.14 | -0.78 | 1.01 | -0.38 | 2.171 | 0.634 | 27.62 | 18.3 |
| 4.4 | 4.47 | 3.01 | 4.60 | 0.53 | -2.10 | 0.91 | 3.48 | 2.77 | 2.65 | -1.03 | 0.48 | -0.98 | 2.125 | 0.698 | 31.11 | 19.4 |
| 4.5 | 2.50 | 2.53 | 4.26 | 0.57 | -1.26 | 1.02 | 4.96 | 2.40 | 2.51 | -0.72 | -0.08 | -0.26 | 1.951 | 0.843 | 38.43 | 18.5 |
| 4.6 | 3.72 | 3.30 | 3.99 | 0.52 | -0.51 | 0.68 | 3.80 | 2.38 | 2.97 | -0.46 | -0.69 | 0.28 | 2.054 | 0.743 | 34.65 | 16.8 |
| 4.7 | 2.70 | 4.21 | 4.72 | 0.75 | -0.75 | 0.69 | 3.74 | 1.74 | 2.41 | -0.23 | -0.73 | -0.30 | 2.069 | 0.635 | 30.25 | 16.7 |
| 4.8 | 2.65 | 3.78 | 4.04 | -0.14 | -0.24 | 0.62 | 2.90 | 2.74 | 2.95 | 0.25 | -0.15 | 0.46 | 2.001 | 0.716 | 34.85 | 16.0 |
| 4.9 | 2.55 | 4.00 | 4.40 | 0.79 | -0.65 | 0.40 | 2.59 | 2.31 | 1.51 | -0.32 | -0.07 | -0.30 | 1.985 | 0.538 | 26.74 | 14.8 |
| 5.0 | 2.97 | 3.93 | 5.06 | 0.97 | -0.43 | 0.64 | 2.18 | 2.71 | 2.71 | 0.09 | -0.42 | -0.26 | 2.087 | 0.607 | 30.78 | 15.9 |
| 5.1 | 3.68 | 3.59 | 4.22 | 0.40 | 0.03 | 0.76 | 1.93 | 2.21 | 2.68 | 0.10 | -0.63 | -0.24 | 2.036 | 0.558 | 28.85 | 14.7 |
| 5.2 | 3.53 | 4.03 | 4.33 | 0.18 | -0.15 | 0.94 | 2.26 | 2.29 | 2.01 | 0.12 | 0.06 | 0.01 | 2.060 | 0.530 | 27.96 | 14.7 |
| 5.3 | 3.86 | 4.28 | 4.83 | 0.43 | -0.40 | 0.85 | 2.39 | 2.75 | 2.88 | -0.04 | -0.01 | -0.01 | 2.169 | 0.616 | 33.10 | 16.8 |
| 5.4 | 4.02 | 4.23 | 4.37 | 0.60 | 0.10 | 0.94 | 3.21 | 2.95 | 3.20 | 0.09 | -0.09 | 0.72 | 2.173 | 0.718 | 39.28 | 17.7 |
| 5.5 | 4.38 | 4.01 | 4.71 | 0.66 | -0.29 | 0.66 | 2.74 | 2.89 | 2.56 | 0.39 | -0.02 | 0.57 | 2.181 | 0.626 | 34.89 | 16.8 |
| 5.6 | 3.71 | 4.06 | 4.51 | 0.31 | 0.01 | 0.25 | 2.93 | 2.95 | 2.93 | 0.46 | -0.40 | 0.70 | 2.136 | 0.687 | 39.01 | 17.1 |
| 5.7 | 3.63 | 3.92 | 4.63 | 0.10 | 0.05 | 0.41 | 3.29 | 3.54 | 2.99 | 1.01 | 0.01 | 0.43 | 2.153 | 0.759 | 43.87 | 18.1 |
| 5.8 | 3.51 | 4.19 | 4.40 | 0.01 | 0.08 | 0.25 | 3.07 | 3.54 | 3.24 | 0.50 | -0.03 | 0.58 | 2.148 | 0.764 | 44.91 | 18.1 |
| 5.9 | 3.01 | 3.72 | 4.51 | -0.33 | 0.40 | 0.10 | 3.24 | 3.01 | 3.87 | 0.45 | 0.14 | 0.35 | 2.097 | 0.805 | 48.12 | 18.2 |
| 6.0 | 3.10 | 3.30 | 4.16 | -0.35 | -0.24 | 0.10 | 2.56 | 3.43 | 3.59 | 0.12 | 0.03 | 0.50 | 2.034 | 0.786 | 47.78 | 17.1 |
| 6.1 | 3.43 | 3.85 | 3.48 | -0.25 | -0.06 | -0.29 | 2.77 | 4.15 | 3.79 | 0.16 | -0.41 | 0.39 | 2.080 | 0.859 | 53.10 | 18.6 |
| 6.2 | 3.10 | 3.13 | 3.50 | 0.04 | 0.26 | 0.02 | 2.91 | 3.30 | 3.35 | -0.16 | -0.22 | 0.32 | 1.973 | 0.807 | 50.73 | 16.9 |
| 6.3 | 3.53 | 3.13 | 3.30 | -0.18 | -0.05 | 0.18 | 2.63 | 3.31 | 4.23 | 0.08 | 0.20 | 0.17 | 2.008 | 0.844 | 53.91 | 17.8 |
| 6.4 | 3.74 | 3.29 | 3.23 | 0.03 | -0.08 | 0.01 | 3.03 | 3.43 | 3.30 | -0.22 | -0.05 | 0.32 | 2.017 | 0.807 | 52.36 | 17.3 |
| 6.5 | 3.88 | 2.98 | 3.41 | 0.21 | -0.24 | -0.16 | 3.43 | 3.20 | 3.16 | -0.16 | 0.22 | 0.49 | 2.019 | 0.808 | 53.23 | 17.4 |
| 6.6 | 3.50 | 3.16 | 3.66 | 0.22 | -0.25 | 0.12 | 3.51 | 3.66 | 3.23 | -0.09 | -0.09 | 0.42 | 2.040 | 0.849 | 56.78 | 18.1 |
| 6.7 | 3.49 | 2.87 | 3.26 | 0.46 | 0.13 | -0.47 | 3.42 | 3.31 | 3.31 | 0.10 | 0.14 | 0.12 | 1.980 | 0.845 | 57.37 | 17.6 |
| 6.8 | 3.40 | 2.86 | 3.33 | 0.52 | -0.46 | -0.26 | 3.75 | 3.36 | 3.73 | 0.35 | -0.18 | 0.09 | 2.003 | 0.903 | 62.21 | 18.5 |
| 6.9 | 3.45 | 2.92 | 3.72 | -0.02 | 0.11 | -0.17 | 4.01 | 3.62 | 3.74 | 0.59 | -0.17 | 0.13 | 2.053 | 0.922 | 64.51 | 19.3 |
| 7.0 | 3.07 | 3.22 | 3.16 | 0.01 | 0.01 | -0.23 | 3.83 | 2.86 | 4.09 | 0.08 | -0.17 | 0.09 | 1.991 | 0.903 | 64.05 | 18.4 |
| 7.1 | 2.64 | 3.32 | 3.22 | 0.19 | -0.13 | -0.08 | 4.39 | 4.12 | 4.04 | 0.20 | 0.29 | -0.16 | 2.030 | 1.031 | 74.17 | 20.8 |
| 7.2 | 2.94 | 2.59 | 3.06 | 0.09 | -0.43 | -0.23 | 3.68 | 4.04 | 4.36 | 0.28 | 0.04 | 0.29 | 1.975 | 1.020 | 74.41 | 20.2 |
| 7.3 | 3.02 | 2.91 | 3.19 | 0.34 | -0.39 | -0.58 | 3.89 | 3.62 | 4.12 | 0.44 | -0.26 | -0.14 | 1.996 | 0.971 | 71.88 | 19.5 |
| 7.4 | 2.37 | 2.35 | 2.17 | -0.03 | 0.10 | -0.09 | 4.37 | 4.30 | 5.12 | 0.75 | -0.53 | -0.71 | 1.927 | 1.192 | 89.39 | 22.6 |
| 7.5 | 2.18 | 1.95 | 1.77 | -0.29 | 0.01 | 0.13 | 4.26 | 4.09 | 4.08 | 0.61 | -0.42 | -0.11 | 1.810 | 1.144 | 86.99 | 21.3 |
| 7.6 | 2.09 | 2.40 | 1.51 | -0.28 | 0.42 | 0.32 | 4.17 | 3.56 | 3.62 | 0.40 | 0.03 | -0.26 | 1.772 | 1.067 | 82.21 | 19.9 |
| 7.7 | 2.03 | 2.37 | 1.87 | -0.45 | -0.09 | 0.28 | 4.04 | 3.86 | 3.43 | -0.01 | 0.09 | 0.02 | 1.790 | 1.055 | 82.33 | 19.7 |
| 7.8 | 0.94 | 1.45 | 1.90 | -0.63 | 0.04 | 0.04 | 3.80 | 4.06 | 3.73 | -0.03 | 0.02 | -0.08 | 1.666 | 1.160 | 91.68 | 21.6 |
| 7.9 | 1.67 | 1.52 | 2.08 | -0.45 | -0.16 | 0.24 | 3.33 | 3.70 | 3.61 | 0.02 | -0.08 | 0.17 | 1.690 | 1.049 | 84.02 | 19.1 |
| 8.0 | 1.44 | 1.64 | 2.01 | -0.39 | -0.17 | 0.10 | 3.38 | 3.66 | 3.51 | 0.08 | -0.08 | 0.27 | 1.673 | 1.051 | 85.21 | 19.0 |
| 8.1 | 1.19 | 1.50 | 1.75 | -0.12 | -0.15 | 0.15 | 3.43 | 3.37 | 3.65 | -0.23 | -0.19 | 0.10 | 1.622 | 1.074 | 88.16 | 19.2 |
| 8.2 | 1.35 | 1.33 | 1.55 | -0.18 | 0.06 | -0.18 | 3.60 | 3.34 | 3.74 | -0.15 | -0.27 | 0.18 | 1.619 | 1.100 | 91.41 | 19.8 |
| 8.3 | 0.95 | 1.01 | 1.32 | -0.22 | -0.14 | 0.13 | 3.55 | 3.22 | 3.77 | -0.30 | -0.11 | 0.03 | 1.545 | 1.137 | 95.69 | 20.6 |
| 8.4 | 1.18 | 1.20 | 1.21 | -0.25 | -0.02 | -0.05 | 3.21 | 2.82 | 3.45 | -0.30 | -0.23 | 0.09 | 1.512 | 1.045 | 88.96 | 18.3 |
| 8.5 | 0.75 | 1.25 | 0.97 | 0.01 | 0.09 | -0.07 | 3.16 | 3.03 | 3.37 | -0.21 | -0.08 | -0.04 | 1.472 | 1.083 | 93.30 | 19.2 |
| 8.6 | 1.39 | 1.54 | 1.25 | 0.03 | -0.10 | 0.16 | 2.88 | 3.08 | 2.80 | -0.26 | -0.22 | 0.15 | 1.522 | 0.959 | 83.60 | 16.4 |
| 8.7 | 1.24 | 1.01 | 1.27 | 0.08 | 0.04 | 0.11 | 2.83 | 3.00 | 2.72 | -0.09 | -0.02 | 0.10 | 1.459 | 0.977 | 86.14 | 16.7 |
| 8.8 | 1.04 | 1.18 | 1.30 | 0.08 | 0.04 | 0.08 | 2.67 | 2.89 | 3.01 | 0.00 | -0.03 | 0.31 | 1.459 | 0.979 | 87.27 | 16.7 |
| 8.9 | 1.30 | 1.31 | 1.58 | 0.07 | 0.12 | -0.13 | 2.51 | 2.74 | 2.85 | -0.04 | 0.05 | 0.22 | 1.488 | 0.907 | 81.82 | 15.1 |
| 9.0 | 1.44 | 1.15 | 1.57 | -0.14 | -0.09 | -0.01 | 2.92 | 2.55 | 2.82 | -0.04 | -0.08 | 0.18 | 1.497 | 0.924 | 84.28 | 15.6 |
| 9.1 | 0.99 | 1.10 | 1.34 | -0.01 | -0.10 | -0.09 | 2.90 | 2.73 | 2.82 | 0.10 | -0.07 | -0.02 | 1.445 | 0.973 | 89.77 | 16.6 |
| 9.2 | 1.06 | 1.44 | 1.46 | 0.04 | -0.05 | 0.03 | 2.62 | 2.82 | 2.96 | 0.03 | -0.12 | 0.17 | 1.486 | 0.943 | 87.93 | 15.9 |
| 9.3 | 1.21 | 1.35 | 1.43 | -0.11 | 0.17 | -0.09 | 2.54 | 2.50 | 2.88 | 0.14 | -0.22 | 0.27 | 1.464 | 0.902 | 85.03 | 15.0 |
| 9.4 | 1.19 | 1.59 | 1.48 | -0.14 | 0.14 | -0.03 | 2.44 | 2.88 | 2.98 | 0.02 | -0.12 | 0.49 | 1.505 | 0.919 | 87.55 | 15.4 |
| 9.5 | 1.18 | 1.15 | 1.38 | -0.29 | 0.01 | -0.36 | 2.34 | 2.67 | 2.59 | 0.15 | 0.05 | 0.09 | 1.424 | 0.890 | 85.69 | 14.9 |
| 9.6 | 1.54 | 1.34 | 1.50 | -0.27 | 0.07 | -0.03 | 2.70 | 2.79 | 2.81 | 0.07 | -0.25 | 0.10 | 1.514 | 0.914 | 88.89 | 15.4 |
| 9.7 | 1.28 | 1.16 | 1.27 | -0.10 | 0.23 | -0.15 | 2.81 | 2.71 | 3.05 | -0.15 | -0.13 | 0.12 | 1.475 | 0.969 | 95.27 | 16.6 |
| 9.8 | 1.21 | 1.18 | 1.30 | -0.28 | 0.11 | -0.18 | 2.51 | 2.38 | 2.52 | -0.14 | -0.02 | 0.08 | 1.412 | 0.875 | 86.90 | 14.4 |
| 9.9 | 1.33 | 1.44 | 1.37 | -0.08 | 0.09 | -0.13 | 2.59 | 2.63 | 2.79 | -0.15 | 0.03 | 0.03 | 1.480 | 0.902 | 90.49 | 15.0 |
| 10.0 | 1.17 | 1.53 | 1.33 | -0.07 | 0.10 | -0.02 | 2.60 | 2.50 | 2.92 | -0.15 | 0.08 | 0.10 | 1.472 | 0.907 | 91.96 | 15.1 |
| 10.1 | 1.04 | 1.36 | 1.29 | 0.01 | 0.03 | -0.27 | 2.70 | 2.73 | 2.89 | -0.25 | 0.04 | 0.22 | 1.460 | 0.949 | 97.19 | 16.0 |
| 10.2 | 1.27 | 1.19 | 1.29 | 0.02 | -0.14 | -0.24 | 2.57 | 2.70 | 2.85 | -0.07 | 0.01 | -0.02 | 1.454 | 0.930 | 96.14 | 15.6 |
| 10.3 | 1.26 | 1.13 | 1.13 | -0.03 | 0.10 | -0.30 | 2.72 | 2.66 | 2.85 | 0.00 | -0.17 | -0.19 | 1.441 | 0.952 | 99.35 | 16.1 |
| 10.4 | 1.04 | 1.28 | 1.17 | 0.03 | 0.02 | -0.06 | 2.68 | 2.68 | 2.86 | -0.03 | -0.08 | 0.05 | 1.438 | 0.951 | 100.29 | 16.0 |
| 10.5 | 1.11 | 1.22 | 0.92 | -0.11 | 0.10 | -0.04 | 2.60 | 2.90 | 2.92 | -0.06 | 0.08 | -0.27 | 1.430 | 0.981 | 104.38 | 16.7 |
| 10.6 | 1.19 | 1.06 | 1.34 | -0.10 | 0.02 | -0.06 | 2.52 | 2.87 | 2.88 | -0.22 | 0.12 | 0.02 | 1.450 | 0.951 | 102.22 | 16.0 |
| 10.7 | 0.99 | 1.07 | 0.84 | -0.14 | 0.16 | -0.21 | 2.70 | 2.84 | 2.80 | -0.23 | -0.20 | -0.22 | 1.398 | 0.994 | 107.79 | 17.1 |
| 10.8 | 1.22 | 1.10 | 0.90 | 0.07 | 0.13 | -0.05 | 2.83 | 2.66 | 2.83 | -0.12 | 0.00 | -0.10 | 1.422 | 0.975 | 106.69 | 16.6 |
| 10.9 | 1.12 | 1.16 | 0.94 | 0.09 | 0.03 | 0.11 | 2.50 | 2.53 | 2.66 | -0.09 | -0.03 | -0.08 | 1.388 | 0.924 | 102.04 | 15.4 |
| 11.0 | 1.17 | 1.16 | 0.96 | 0.13 | 0.11 | -0.08 | 2.68 | 2.89 | 2.54 | -0.14 | 0.01 | 0.02 | 1.416 | 0.954 | 106.32 | 16.1 |
| 11.1 | 0.95 | 1.11 | 1.16 | 0.06 | 0.09 | -0.12 | 2.73 | 2.68 | 2.86 | -0.02 | 0.12 | -0.22 | 1.420 | 0.971 | 109.24 | 16.5 |
| 11.2 | 0.82 | 0.82 | 0.68 | 0.10 | 0.09 | -0.05 | 2.64 | 2.75 | 2.87 | -0.15 | 0.15 | -0.20 | 1.348 | 1.020 | 115.84 | 17.7 |
| 11.3 | 0.90 | 0.93 | 0.63 | 0.17 | -0.03 | 0.07 | 2.42 | 3.12 | 2.83 | -0.04 | 0.00 | -0.10 | 1.365 | 1.021 | 116.92 | 17.7 |
| 11.4 | 0.75 | 0.87 | 0.77 | 0.09 | 0.06 | 0.06 | 2.70 | 2.85 | 2.55 | 0.01 | 0.07 | 0.11 | 1.344 | 1.004 | 115.98 | 17.3 |
| 11.5 | 0.83 | 0.69 | 0.71 | 0.08 | 0.09 | 0.00 | 2.81 | 2.64 | 2.67 | 0.14 | 0.02 | 0.03 | 1.332 | 1.016 | 118.46 | 17.7 |
| 11.6 | 0.70 | 0.67 | 0.57 | -0.04 | -0.05 | 0.01 | 2.58 | 2.78 | 2.77 | 0.10 | 0.05 | -0.02 | 1.309 | 1.034 | 121.52 | 18.2 |
| 11.7 | 0.81 | 0.71 | 0.74 | -0.07 | 0.02 | 0.06 | 2.62 | 2.82 | 2.46 | 0.10 | 0.05 | 0.00 | 1.320 | 0.996 | 118.16 | 17.2 |
| 11.8 | 0.68 | 0.56 | 0.85 | -0.09 | 0.04 | 0.04 | 2.51 | 2.58 | 2.54 | 0.05 | 0.05 | -0.01 | 1.292 | 0.985 | 117.85 | 17.0 |
| 11.9 | 0.66 | 0.58 | 0.56 | -0.09 | 0.13 | 0.16 | 2.52 | 2.64 | 2.64 | -0.06 | -0.01 | 0.06 | 1.278 | 1.018 | 122.77 | 18.0 |
| 12.0 | 0.57 | 0.56 | 0.69 | 0.01 | 0.12 | -0.02 | 2.68 | 2.50 | 2.46 | 0.03 | 0.11 | 0.03 | 1.270 | 1.003 | 121.98 | 17.5 |
| 12.1 | 0.72 | 0.59 | 0.55 | -0.08 | -0.03 | -0.01 | 2.29 | 2.58 | 2.66 | 0.00 | 0.06 | -0.09 | 1.265 | 0.992 | 121.62 | 17.2 |
| 12.2 | 0.60 | 0.52 | 0.72 | -0.08 | 0.04 | -0.05 | 2.60 | 2.52 | 2.56 | -0.05 | 0.05 | 0.00 | 1.273 | 1.005 | 124.31 | 17.6 |
| 12.3 | 0.65 | 0.53 | 0.45 | -0.08 | 0.00 | 0.03 | 2.40 | 2.52 | 2.68 | -0.04 | 0.18 | 0.05 | 1.252 | 1.011 | 126.08 | 17.8 |
| 12.4 | 0.67 | 0.43 | 0.40 | -0.08 | -0.07 | -0.05 | 2.55 | 2.52 | 2.57 | -0.08 | -0.05 | 0.00 | 1.245 | 1.023 | 128.53 | 18.2 |
| 12.5 | 0.63 | 0.54 | 0.52 | -0.05 | -0.11 | 0.04 | 2.38 | 2.50 | 2.58 | -0.05 | -0.11 | -0.01 | 1.248 | 0.997 | 126.28 | 17.5 |
| 12.6 | 0.41 | 0.57 | 0.41 | 0.04 | -0.06 | -0.13 | 2.60 | 2.62 | 2.61 | -0.02 | 0.02 | -0.02 | 1.248 | 1.046 | 133.60 | 18.9 |
| 12.7 | 0.42 | 0.36 | 0.29 | -0.06 | -0.01 | 0.02 | 2.46 | 2.39 | 2.53 | -0.02 | -0.05 | 0.05 | 1.192 | 1.032 | 132.84 | 18.8 |
| 13.0 | 0.39 | 0.15 | 0.06 | -0.05 | 0.06 | -0.03 | 2.51 | 2.64 | 2.25 | 0.00 | -0.08 | -0.03 | 1.157 | 1.067 | 140.56 | 20.1 |
| 13.5 | 0.19 | 0.09 | 0.00 | 0.05 | 0.09 | -0.11 | 2.22 | 2.12 | 2.18 | -0.03 | 0.07 | -0.01 | 1.065 | 1.020 | 139.52 | 19.8 |
| 14.0 | -0.02 | -0.04 | -0.13 | 0.04 | 0.00 | -0.01 | 2.13 | 1.91 | 2.12 | -0.03 | 0.00 | 0.02 | 0.998 | 1.030 | 146.09 | 21.0 |
| 14.5 | -0.12 | -0.08 | -0.16 | 0.08 | 0.08 | 0.03 | 1.80 | 1.69 | 1.62 | 0.01 | 0.01 | -0.04 | 0.892 | 0.956 | 140.57 | 20.7 |
| 15.0 | -0.16 | -0.07 | -0.13 | 0.08 | -0.09 | -0.02 | 1.64 | 1.60 | 1.71 | 0.02 | 0.02 | -0.03 | 0.877 | 0.942 | 143.20 | 20.5 |
| 15.5 | -0.09 | -0.09 | -0.15 | 0.04 | 0.01 | -0.03 | 1.51 | 1.38 | 1.51 | -0.01 | 0.00 | -0.05 | 0.825 | 0.889 | 139.64 | 19.9 |
| 16.0 | -0.10 | -0.06 | -0.11 | 0.00 | 0.01 | -0.07 | 1.42 | 1.38 | 1.37 | 0.02 | 0.01 | 0.01 | 0.807 | 0.861 | 139.68 | 19.5 |
| 16.5 | -0.30 | -0.31 | -0.20 | -0.02 | -0.02 | 0.02 | 1.24 | 1.20 | 1.24 | 0.04 | 0.02 | 0.02 | 0.702 | 0.875 | 146.26 | 23.3 |
| 17.0 | -0.16 | -0.11 | -0.13 | 0.02 | -0.10 | 0.05 | 1.03 | 1.00 | 0.99 | 0.02 | 0.03 | -0.02 | 0.665 | 0.758 | 130.65 | 20.5 |
| 17.5 | 0.05 | 0.00 | -0.03 | -0.02 | 0.03 | 0.04 | 0.92 | 0.90 | 0.96 | -0.01 | -0.02 | -0.01 | 0.683 | 0.678 | 120.17 | 17.0 |
| 18.0 | 0.04 | 0.02 | 0.02 | -0.03 | 0.00 | 0.01 | 0.86 | 0.86 | 0.91 | -0.03 | 0.02 | -0.01 | 0.673 | 0.653 | 119.13 | 16.6 |
| 18.5 | 0.09 | 0.09 | 0.05 | -0.02 | 0.01 | 0.01 | 0.79 | 0.75 | 0.83 | 0.00 | 0.02 | 0.01 | 0.660 | 0.599 | 112.29 | 15.2 |
| 19.0 | 0.08 | 0.10 | 0.06 | -0.01 | -0.01 | 0.01 | 0.71 | 0.72 | 0.70 | 0.01 | -0.01 | -0.01 | 0.630 | 0.563 | 108.45 | 15.3 |
| 19.5 | 0.15 | 0.15 | 0.15 | 0.02 | 0.02 | -0.02 | 0.64 | 0.69 | 0.69 | -0.02 | 0.00 | -0.02 | 0.648 | 0.520 | 102.72 | 13.2 |
| 20.0 | 0.17 | 0.24 | 0.22 | -0.01 | 0.03 | 0.03 | 0.65 | 0.63 | 0.62 | 0.00 | 0.01 | -0.01 | 0.662 | 0.478 | 96.81 | 11.5 |
| 20.5 | 0.21 | 0.23 | 0.24 | -0.01 | 0.02 | 0.00 | 0.61 | 0.57 | 0.67 | -0.01 | -0.02 | -0.01 | 0.667 | 0.464 | 96.49 | 10.9 |
| 21.0 | 0.23 | 0.29 | 0.26 | -0.01 | -0.01 | 0.03 | 0.68 | 0.62 | 0.56 | -0.03 | 0.02 | -0.04 | 0.681 | 0.454 | 96.53 | 10.1 |
| 21.5 | 0.26 | 0.27 | 0.25 | 0.03 | -0.03 | -0.02 | 0.57 | 0.60 | 0.63 | 0.05 | 0.00 | 0.03 | 0.676 | 0.443 | 96.44 | 10.1 |
| 22.0 | 0.29 | 0.28 | 0.23 | 0.02 | 0.00 | 0.01 | 0.56 | 0.58 | 0.62 | 0.02 | -0.02 | -0.01 | 0.673 | 0.436 | 97.14 | 9.9 |
| 22.5 | 0.22 | 0.14 | 0.16 | -0.03 | 0.02 | -0.01 | 0.59 | 0.50 | 0.55 | -0.03 | 0.04 | -0.02 | 0.612 | 0.447 | 101.94 | 12.7 |
| 23.0 | 0.22 | 0.19 | 0.18 | 0.01 | 0.00 | 0.02 | 0.44 | 0.47 | 0.43 | -0.03 | 0.02 | -0.01 | 0.586 | 0.381 | 88.92 | 11.9 |
| 23.5 | 0.23 | 0.23 | 0.24 | 0.00 | -0.03 | 0.02 | 0.45 | 0.44 | 0.37 | -0.01 | -0.01 | 0.03 | 0.599 | 0.352 | 83.92 | 10.7 |
| 24.0 | 0.24 | 0.25 | 0.29 | 0.01 | 0.01 | 0.00 | 0.34 | 0.34 | 0.36 | 0.00 | -0.02 | 0.00 | 0.589 | 0.295 | 71.81 | 9.8 |

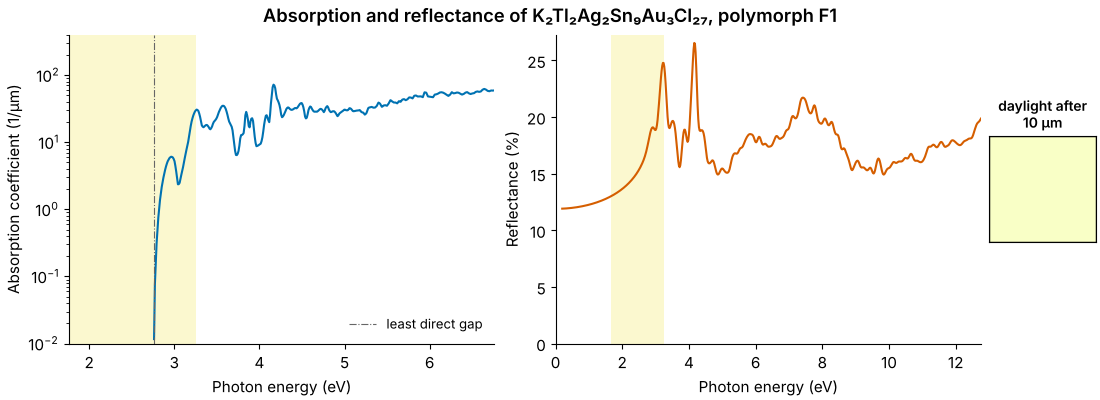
Ordering F1-1 (P1). The absorption coefficient of the mean permittivity (left), and the reflectance face on as a mean over polarisations, smoothed by 0.05 eV (middle), moved up by 0.57 eV to HSE06's gap. Yellow marks the visible range. The square is the colour of daylight after 10 µm of the crystal, with no loss to reflection.

Daylight that has passed 10 µm of the crystal has the CIELAB coordinates L* 100, a* -14, b* 29, which is yellow-green. With no shift it has L* 73, a* 56, b* 125, which is orange. Daylight and the eye are the CIE's standards, D65 and the observer of 1931.

These are the most prominent peaks of the mean ε₂ between bands below 13 eV, after smoothing by 0.1 eV. The shares are those of the transitions within 0.25 eV of each, by the shells on which they start and end.

| Energy (eV) | ε₂ | Largest shares |
| --- | --- | --- |
| 3.52 | 3.05 | Cl p → Sn s 12% and Cl p → Cl p 10% |
| 4.18 | 3.90 | Cl p → Sn p 10% and Cl p → Cl p 9% |
| 7.38 | 4.23 | Cl p → Sn p 23% and Cl p → Cl p 10% |

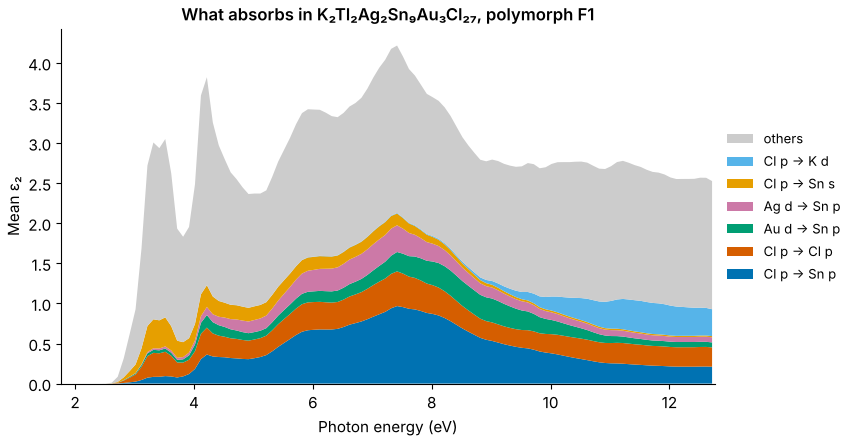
Ordering F1-1 (P1). The mean ε₂, moved up by 0.57 eV to HSE06's gap, smoothed by 0.1 eV and split by the shells on which its transitions start and end. The shares are those at the coarser mesh's points, by the states' weights in the atoms' spheres.

#### Energy loss and films

A fast electron loses energy in proportion to −Im(1/ε), which peaks at a plasmon, where ε₁ passes through zero. A peak at which ε₁ stays far from zero comes from transitions between bands, and the main plasmon can lie above the range shown. Local fields, which are left out, move such peaks, and transitions above 30 eV count here only by their static part. The curve is highest near the end of its range, and isn't reliable there, since local fields can damp such a rise strongly and the calculated bands are running out.

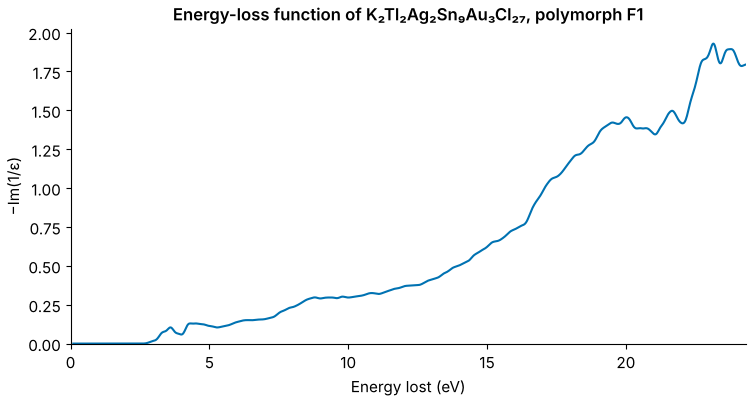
Ordering F1-1 (P1). The loss function of the mean permittivity, as fast electrons would see it at small angles, moved up by 0.57 eV to HSE06's gap, smoothed by 0.1 eV.

A free-standing film of thickness d passes the share |(1 − r²) e^(iδ) / (1 − r² e^(2iδ))|² of the light, with r = (√ε − 1)/(√ε + 1) and δ = 2π √ε d/λ. The table gives it in %, for the mean permittivity.

| Wavelength (nm) | 50 nm | 200 nm | 1000 nm |
| --- | --- | --- | --- |
| 193 | 5.1 | 0.0 | 0.0 |
| 248 | 17.7 | 0.2 | 0.0 |
| 355 | 22.1 | 0.8 | 0.0 |
| 405 | 46.2 | 32.1 | 5.7 |
| 486 | 53.4 | 92.1 | 53.3 |
| 589 | 61.1 | 57.1 | 58.0 |
| 656 | 65.4 | 66.6 | 59.6 |
| 1064 | 82.2 | 79.8 | 96.5 |
| 1550 | 90.6 | 61.7 | 68.2 |
| 2500 | 96.1 | 68.6 | 66.9 |

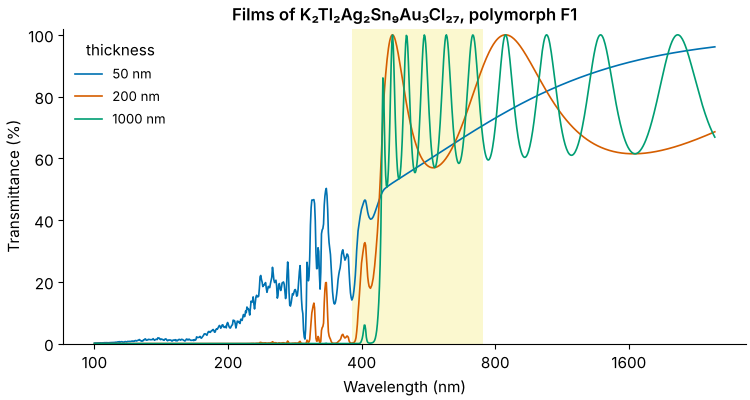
Ordering F1-1 (P1). The transmittance of free-standing films of fine grains, with their interference fringes, moved up by 0.57 eV to HSE06's gap. Yellow marks the visible range.

#### Refractive index

Under the gap the principal indices are the roots of the tensor's eigenvalues, and the birefringence is the greatest less the least. The lattice's part, which lowers the index in the infrared, is left out.

| Wavelength (nm) | Least | Middle | Greatest | Mean | Birefringence |
| --- | --- | --- | --- | --- | --- |
| 486 | 2.214 | 2.338 | 2.365 | 2.306 | 0.151 |
| 589 | 2.111 | 2.224 | 2.234 | 2.190 | 0.123 |
| 656 | 2.083 | 2.189 | 2.196 | 2.156 | 0.113 |
| 1064 | 2.026 | 2.116 | 2.120 | 2.087 | 0.094 |
| 1550 | 2.010 | 2.096 | 2.099 | 2.068 | 0.089 |
| 2500 | 2.002 | 2.086 | 2.089 | 2.059 | 0.087 |
| 5000 | 1.999 | 2.081 | 2.084 | 2.055 | 0.085 |

The Abbe number is (n₅₈₉ − 1)/(n₄₈₆ − n₆₅₆) = 1.1898/0.15005 = 8. Infrared phonons and excitons, which are missing, would both lower it.

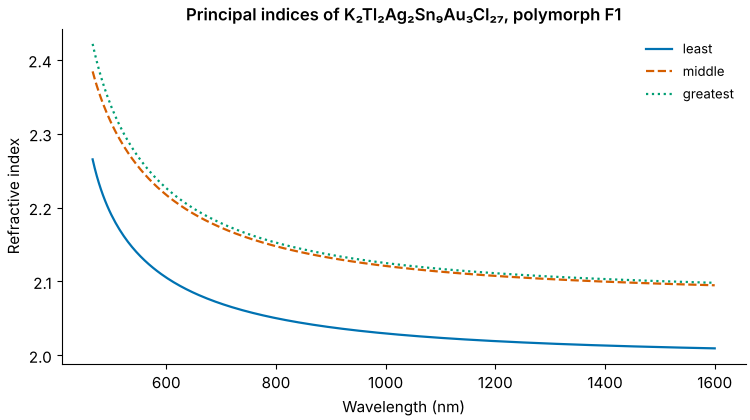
Ordering F1-1 (P1). The three principal refractive indices where the crystal doesn't absorb by direct transitions, moved up by 0.57 eV to HSE06's gap. The lattice's part is left out.

Up to 2.07 eV the mean permittivity fits Sellmeier's form n² = 2.7314 + 1.4860 λ²/(λ² − 0.09725), with λ in µm, and misses by 3.8e-04 as a root mean square. From it come the group index, n − λ dn/dλ, and the dispersion of the group velocity, λ³/(2πc²) d²n/dλ². The lattice's part, which turns the dispersion negative in the infrared, is left out.

| Wavelength (nm) | Index | Group index | Dispersion (fs²/mm) |
| --- | --- | --- | --- |
| 656 | 2.157 | 2.417 | 1222 |
| 1064 | 2.087 | 2.161 | 461 |
| 1550 | 2.069 | 2.100 | 273 |
| 2500 | 2.059 | 2.071 | 157 |

#### Excitons

The band structure's run gave the edges' curvatures along x, y and z, as inverse masses in units of the free electron's: 0.063, 0.850, 1.018 for holes and 0.441, 0.367, 0.231 for electrons. Their means are 0.644 and 0.346, so the reduced mass is μ = 1/(0.644 + 0.346) = 1.010. With the electronic permittivity ε = 4.22, the hydrogen model binds an exciton by 13.606 eV × μ/ε² = 773 meV, at a radius of 0.529 Å × ε/μ = 2.2 Å. That radius is under 8 Å, the least at which the model is trusted here, so the number only says that the exciton is tightly bound.

#### As a solar absorber

A film of thickness d with a mirror behind it absorbs the share 1 − exp(−2αd) of each energy in the standard spectrum AM1.5G (ASTM G173, 1000 W/m²), which gives its short-circuit current J. Its dark current is taken as the emission of a perfect absorber with its gap of 2.7618 eV, without spin–orbit coupling, at 300 K: J₀ = 2πq (kT)³ (x² + 2x + 2) exp(−x)/(h³c²) = 1.28e-40 mA/cm², with q the electron's charge and x the gap over kT. So a weak edge lowers the current, and isn't allowed to raise the open-circuit voltage, V = kT ln(J/J₀ + 1)/q. The efficiency is the greatest power on the diode's curve, J × V × the fill factor, over the sunlight's. All the sunlight above the gap would give 3.4 mA/cm² and 7.7%, which is Shockley and Queisser's limit. Defects, reflection and transport are left out.

| Thickness (nm) | J (mA/cm²) | Share of the light above the gap (%) | V (V) | Fill factor | Efficiency (%) |
| --- | --- | --- | --- | --- | --- |
| 50 | 1.58 | 46 | 2.387 | 0.941 | 3.5 |
| 100 | 2.10 | 62 | 2.394 | 0.941 | 4.7 |
| 200 | 2.57 | 75 | 2.399 | 0.941 | 5.8 |
| 500 | 2.98 | 87 | 2.403 | 0.941 | 6.7 |
| 1000 | 3.13 | 92 | 2.404 | 0.941 | 7.1 |
| 2000 | 3.23 | 95 | 2.405 | 0.941 | 7.3 |
| 5000 | 3.32 | 97 | 2.406 | 0.941 | 7.5 |

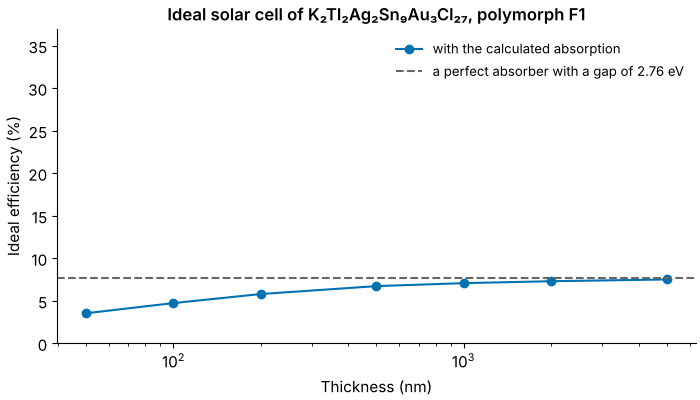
Ordering F1-1 (P1). An ideal solar cell's efficiency against the film's thickness, with two passes of the light and a perfect absorber's dark current.

#### Error bars

Each value was found again from the coarser mesh's spectrum, and with the gap raised by its own error bar. Its error bar is the root of the sum of the two changes' squares. That covers the sampling of the Brillouin zone alone, and not along a₁ and a₃, where both meshes have the same count. The last column has each value with r²SCAN+rVV10's own gap, and so shows how much it hangs on the functional. Neither covers excitons, local fields or the lattice's motion.

|  | Finer mesh | Coarser mesh | Gap raised by its error bar | ± | With no shift |
| --- | --- | --- | --- | --- | --- |
| Mean electronic permittivity after the shift | 4.217 | 4.210 | 4.205 | 0.014 | 4.534 |
| Least principal permittivity | 3.990 | 3.982 | 3.980 | 0.013 | 4.263 |
| Greatest principal permittivity | 4.337 | 4.329 | 4.324 | 0.015 | 4.679 |
| Mean index at 589 nm | 2.1898 | 2.1884 | 2.1841 | 0.0058 | – |
| Birefringence at 589 nm without local fields | 0.1230 | 0.1240 | 0.1217 | 0.0017 | – |
| Abbe number | 7.9 | 7.9 | 8.2 | 0.3 | – |
| Energy at which absorption first reaches 1 per µm (eV) | 2.821 | 2.817 | 2.844 | 0.024 | 2.262 |
| Absorption 0.5 eV above the least direct gap (1/µm) | 30.68 | 29.66 | 30.65 | 1.01 | 25.29 |
| Absorption 1 eV above the least direct gap (1/µm) | 8.23 | 10.75 | 8.63 | 2.55 | 6.68 |
| Ideal solar efficiency of a 500 nm film (%) | 6.73 | 6.82 | 6.42 | 0.33 | 16.65 |
| Ideal solar efficiency of a 2 µm film (%) | 7.31 | 7.34 | 6.95 | 0.36 | 17.85 |
| Solar limit of a perfect absorber with the same gap (%) | 7.73 | 7.73 | 7.35 | 0.39 | 18.69 |
| Reflectance at 589 nm (%) | 13.91 | 13.89 | 13.83 | 0.09 | 16.87 |

The error bar of HSE06's gaps is the 0.0239 eV between its two meshes, and covers the mesh alone.

### Ordering F1-6 (P1)

#### Set-up

The cell has 45 atoms, and these vectors in Å, which fix the axes x, y and z and all fractional coordinates: a₁ = (10.1885, 0.0765, 0.1043); a₂ = (1.6130, 10.4037, -0.0833); a₃ = (0.4073, 3.9582, 12.1636). The ground state is that of r²SCAN+rVV10 in VASP, at 600 eV on a 2×2×2 mesh, with 458 valence electrons.

```
       N       E                     dE             d eps       ncg     rms          rms(c)
DAV:   1    -0.732156047718E+03   -0.73216E+03   -0.11412E+01  7448   0.182E+01    0.609E+00
DAV:   2    -0.732190341147E+03   -0.34293E-01   -0.10911E+00  8704   0.939E+00    0.411E+00
DAV:   3    -0.732201989902E+03   -0.11649E-01   -0.27765E-01  8384   0.357E+00    0.976E-01
DAV:   4    -0.732207689215E+03   -0.56993E-02   -0.78106E-02  8704   0.198E+00    0.496E-01
DAV:   5    -0.732207599952E+03    0.89263E-04   -0.16298E-02  8560   0.101E+00    0.331E-01
DAV:   6    -0.732207164093E+03    0.43586E-03   -0.30829E-03  8648   0.490E-01    0.196E-01
DAV:   7    -0.732206396860E+03    0.76723E-03   -0.16198E-03  8336   0.300E-01    0.631E-02
DAV:   8    -0.732206322641E+03    0.74219E-04   -0.39130E-04  7520   0.205E-01    0.330E-02
DAV:   9    -0.732206330447E+03   -0.78057E-05   -0.11745E-04  5464   0.840E-02
   1 F= -.73220633E+03 E0= -.73220633E+03  d E =-.242631E-16
```

Its density was then held while many empty bands were found on other meshes. ε₂ is the sum of the squared dipoles of all the vertical transitions at each energy, integrated by tetrahedra, and ε₁ follows from it by the Kramers–Kronig relation. This treats electrons and holes as independent, so it has no excitons, no local fields and no transitions that need a phonon. These are the optical run's main settings.

```
ENCUT = 600
NBANDS = 585
ISMEAR = -5
SIGMA = 0.03
METAGGA = R2SCAN
LUSE_VDW = True
BPARAM = 11.95
CPARAM = 0.0093
ICHARG = 11
LOPTICS = True
OMEGAMAX = 120
NEDOS = 12001
CSHIFT = 1e-06
```

#### Convergence

On the 2×2×2 mesh VASP's real part begins with the static tensor:

```
  frequency dependent      REAL DIELECTRIC FUNCTION (independent particle, no local field effects) density-density
     E(ev)        X           Y           Z          XY          YZ          ZX
    0.000000    4.658276    4.671715    4.418300    0.023229   -0.104716    0.132974
```

On the 3×3×2 mesh VASP's real part begins with the static tensor:

```
  frequency dependent      REAL DIELECTRIC FUNCTION (independent particle, no local field effects) density-density
     E(ev)        X           Y           Z          XY          YZ          ZX
    0.000000    4.664496    4.680523    4.426390    0.020616   -0.104610    0.134098
```

| Mesh | Distinct points | Bands | Complete to (eV) | Least direct gap (eV) | ε₁(0) along x | Along y | Along z | Mean |
| --- | --- | --- | --- | --- | --- | --- | --- | --- |
| 2×2×2 | 8 | 592 | 23.91 | 2.136 | 4.658 | 4.672 | 4.418 | 4.583 |
| 3×3×2 | 10 | 592 | 23.83 | 2.136 | 4.665 | 4.681 | 4.426 | 4.590 |

A run is complete up to its top band's lowest level, measured from the valence top. VASP rounds the number of bands up to suit its processors, so two meshes can have unlike numbers. The finer mesh is the one used from here on. As a check, the static limit was also summed directly from the dipoles at the mesh's points, as ε = 1 + (8π e²/V) Σ w r²/ΔE, where r² is the squared dipole as a mean over x, y and z, with e² = 14.400 eV Å, V = 1291.40 Å³ and w each point's weight with its spins. That gives 4.579, against 4.590 from VASP. Up to 21 eV, where both runs are complete, this sum is 4.502 on the coarser mesh and 4.496 on the finer. The table shows how this sum and the oscillator strengths build up with the transitions' energy.

| Up to (eV) | ε₁(0) so far | Electrons' worth of strength |
| --- | --- | --- |
| 3 | 1.409 | 2.79 |
| 4 | 1.872 | 8.25 |
| 5 | 2.247 | 15.35 |
| 6 | 2.624 | 26.00 |
| 7 | 3.015 | 41.51 |
| 8 | 3.316 | 57.26 |
| 9 | 3.530 | 71.69 |
| 10 | 3.710 | 86.89 |
| 12 | 4.022 | 122.15 |
| 14 | 4.237 | 155.74 |
| 16 | 4.361 | 181.78 |
| 18 | 4.432 | 200.67 |
| 20 | 4.478 | 216.26 |
| 22 | 4.513 | 230.94 |
| 24 | 4.536 | 242.12 |
| 26 | 4.551 | 250.59 |
| 28 | 4.559 | 256.41 |
| 30 | 4.563 | 258.90 |
| all | 4.579 | 282.48 |

A complete set of bands would give about the cell's 458 electrons, so 176 are missing, all in transitions above 23.83 eV. One electron's strength at the energy ΔE adds (4π e² ħ²/mV)/ΔE² = 1.07 eV²/ΔE² to the static permittivity. So the permittivity here is too low, by at most 176 × 1.07/23.83² = 0.33, and by less as far as those transitions lie higher.

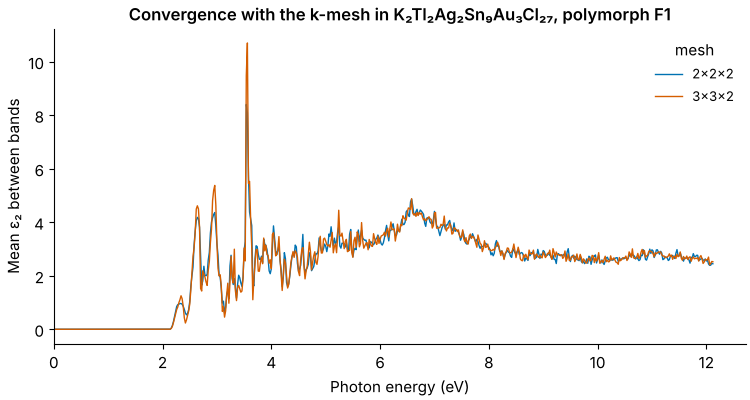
Ordering F1-6 (P1). The mean ε₂ of transitions between bands on each k-mesh, as calculated, with no shift and no further smoothing.

#### The gap

The band edges were sought on the finer mesh and in a further run at the held density, at Γ and at the band edges' own points. These are VASP's levels in eV round the gap, where the edges and the least direct gap lie.

```
 k-point     1 :       0.0000    0.0000    0.5000
  band No.  band energies     occupation
    228       0.9670      2.00000
    229       1.3207      2.00000
    230       3.4567      0.00000
    231       3.6583      0.00000
```

So r²SCAN+rVV10 has the valence top at (0, 0, 0.5) and the conduction bottom at (0, 0, 0.5), and its gap is 3.4567 − 1.3207 = 2.136 eV. The least direct gap is 2.136 eV, at (0, 0, 0.5).

A semilocal functional tends to make gaps too narrow, so the levels were calculated again in the hybrid HSE06. A gap needs fewer k-points than a spectrum does. It was run at 500 eV on a 2×2×1 mesh, with the band edges' own points added at no weight where the mesh lacks them. r²SCAN was run first with the same settings and no rVV10, to give the starting orbitals and a gap to compare with.

```
 k-point     5 :       0.0000    0.0000    0.5000
  band No.  band energies     occupation
    228       0.9786      2.00000
    229       1.3304      2.00000
    230       3.4802      0.00000
    231       3.6803      0.00000
```

Its gap is 3.4802 − 1.3304 = 2.150 eV, and its least direct gap among these few points 2.150 eV. The hybrid then took these settings and cycles.

```
ENCUT = 500
NBANDS = 256
GGA = PE
LHFCALC = True
HFSCREEN = 0.20787
PRECFOCK = Fast
```

```
       N       E                     dE             d eps       ncg     rms          rms(c)
DAV:   1    -0.169547186224E+03   -0.16955E+03   -0.94354E+00  4224   0.156E+01    0.752E+00
DAV:   2    -0.169748863205E+03   -0.20168E+00   -0.15972E+00  5104   0.724E+00    0.605E+00
DAV:   3    -0.169768651502E+03   -0.19788E-01   -0.11398E-01  4480   0.229E+00    0.475E+00
DAV:   4    -0.169773665333E+03   -0.50138E-02   -0.23954E-02  3936   0.113E+00    0.354E+00
DAV:   5    -0.169776280676E+03   -0.26153E-02   -0.58508E-03  2480   0.693E-01    0.265E+00
DAV:   6    -0.169777766031E+03   -0.14854E-02   -0.28158E-03  1888   0.565E-01    0.199E+00
DAV:   7    -0.169778680754E+03   -0.91472E-03   -0.22725E-03  1888   0.539E-01    0.150E+00
DAV:   8    -0.169779317542E+03   -0.63679E-03   -0.20891E-03  1824   0.508E-01    0.114E+00
DAV:   9    -0.169779758849E+03   -0.44131E-03   -0.15856E-03  1760   0.524E-01
   1 F= -.16977976E+03 E0= -.16977976E+03  d E =-.116379E-21
```

These are its levels at every point that was run.

```
 k-point     1 :       0.0000    0.0000    0.0000
  band No.  band energies     occupation
    228       0.6292      2.00000
    229       0.9090      2.00000
    230       3.7487      0.00000
    231       4.0161      0.00000
 k-point     2 :       0.5000    0.0000    0.0000
  band No.  band energies     occupation
    228       0.6419      2.00000
    229       0.9302      2.00000
    230       3.7687      0.00000
    231       4.1357      0.00000
 k-point     3 :       0.0000    0.5000    0.0000
  band No.  band energies     occupation
    228       0.6265      2.00000
    229       0.8038      2.00000
    230       3.7995      0.00000
    231       4.0697      0.00000
 k-point     4 :       0.5000    0.5000    0.0000
  band No.  band energies     occupation
    228       0.6067      2.00000
    229       0.7595      2.00000
    230       3.8193      0.00000
    231       4.1598      0.00000
 k-point     5 :       0.0000    0.0000    0.5000
  band No.  band energies     occupation
    228       0.6316      2.00000
    229       1.0179      2.00000
    230       3.7150      0.00000
    231       3.9344      0.00000
```

The valence top lies at (0, 0, 0.5) and the conduction bottom at (0, 0, 0.5), so the gap is 3.7150 − 1.0179 = 2.697 eV. Among these points the least direct gap is 2.697 eV, at (0, 0, 0.5). At the same settings the hybrid thus changes the gap by +0.547 eV. Those settings, with no rVV10, a lower cutoff and fewer points, take the gap from r²SCAN+rVV10's 2.136 to 2.150 eV, which no error bar here covers. Against the gap of the spectrum's own bands, HSE06's lies 2.6971 − 2.1360 = 0.5611 eV higher. Moving all their empty levels up by that puts their least direct gap at 2.136 + 0.561 = 2.70 eV.

For an error bar both were run again on a 1×1×1 mesh. First r²SCAN, then HSE06:

```
 k-point     2 :       0.0000    0.0000    0.5000
  band No.  band energies     occupation
    228       0.9848      2.00000
    229       1.3363      1.99812
    230       3.4849      0.00000
    231       3.6837      0.00000
```

```
 k-point     2 :       0.0000    0.0000    0.5000
  band No.  band energies     occupation
    228       0.6276      2.00000
    229       1.0105      1.99844
    230       3.7311      0.00000
    231       3.9439      0.00000
```

Here the gaps are 3.4849 − 1.3363 = 2.149 eV and 3.7311 − 1.0105 = 2.721 eV, so the hybrid's change is +0.572 eV. HSE06's gaps on the two meshes differ by |2.6971 − 2.7206| = 0.0235 eV.

Heavy atoms' orbitals make up part of the band edges, so r²SCAN was also run with spinors and spin–orbit coupling, self-consistently on a 1×2×1 mesh with the band edges' own points added. These are the edges without the coupling, and then with it, where each level holds one electron.

```
 k-point     3 :       0.0000    0.0000    0.5000
  band No.  band energies     occupation
    228       0.9823      2.00000
    229       1.3307      2.00000
    230       3.4832      0.00000
    231       3.6815      0.00000
```

```
 k-point     3 :       0.0000    0.0000    0.5000
  band No.  band energies     occupation
    455       0.9856      1.00000
    456       0.9856      1.00000
    457       1.3489      1.00000
    458       1.3489      1.00000
    459       3.4809      0.00000
    460       3.4809      0.00000
    461       3.6757      0.00000
    462       3.6757      0.00000
```

The gap goes from 3.4832 − 1.3307 = 2.152 eV to 3.4809 − 1.3489 = 2.132 eV, a change of -0.020 eV. Added to HSE06's gap, that gives 2.68 eV. The spectrum below leaves the coupling out.

#### Which transitions are allowed

A transition's oscillator strength along an axis is f = ΔE |r|² / (ħ²/2m), with r the dipole between its two states, read from VASP's file WAVEDER. It is added up over degenerate levels, for one spin. ħ²/2m is 3.810 eV Å². Here and below, physical constants are CODATA's. V1 is the highest filled band and C1 the lowest empty one. Here a transition counts as allowed if f reaches 0.05 along some axis, as forbidden if it stays under 0.001, and as weak in between. These are the lowest at the points of the further run, among those from at most the 11 highest filled bands to at most the 7 lowest empty ones, with r²SCAN+rVV10's own energies.

At (0, 0, 0.5):

| ΔE (eV) | From | To | r² along x, y, z (Å²) | f along x | f along y | f along z | Kind |
| --- | --- | --- | --- | --- | --- | --- | --- |
| 2.136 | V1 (Cl p 33%, Au d 23%, Sn s 17% and Sn p 13%) | C1 (Sn s 31%, Cl p 26% and Au s 14%) | 0.1719, 0.2160, 0.2930 | 0.0964 | 0.1211 | 0.1643 | allowed |
| 2.338 | V1 (Cl p 33%, Au d 23%, Sn s 17% and Sn p 13%) | C2 (Sn s 34%, Cl p 26% and Au s 17%) | 0.1474, 0.2145, 0.9365 | 0.0904 | 0.1316 | 0.5746 | allowed |
| 2.490 | V2 (Cl p 51%, Sn s 22% and Sn p 12%) | C1 (Sn s 31%, Cl p 26% and Au s 14%) | 0.0236, 0.0020, 0.0105 | 0.0154 | 0.0013 | 0.0068 | weak |
| 2.550 | V3 (Cl p 37%, Sn s 18%, Au d 16% and Sn p 13%) | C1 (Sn s 31%, Cl p 26% and Au s 14%) | 0.0763, 0.2496, 0.0006 | 0.0511 | 0.1671 | 0.0004 | allowed |
| 2.617 | V4 (Cl p 34%, Au d 16%, Ag d 15%, Sn s 14% and Sn p 11%) | C1 (Sn s 31%, Cl p 26% and Au s 14%) | 1.1182, 0.4133, 0.1365 | 0.7681 | 0.2839 | 0.0937 | allowed |
| 2.649 | V5 (Cl p 39%, Sn s 19%, Au d 14% and Sn p 13%) | C1 (Sn s 31%, Cl p 26% and Au s 14%) | 0.1570, 0.0116, 0.0521 | 0.1091 | 0.0081 | 0.0362 | allowed |
| 2.691 | V2 (Cl p 51%, Sn s 22% and Sn p 12%) | C2 (Sn s 34%, Cl p 26% and Au s 17%) | 0.3530, 0.1910, 0.0013 | 0.2494 | 0.1349 | 0.0009 | allowed |
| 2.752 | V3 (Cl p 37%, Sn s 18%, Au d 16% and Sn p 13%) | C2 (Sn s 34%, Cl p 26% and Au s 17%) | 0.7977, 0.0941, 0.2149 | 0.5761 | 0.0680 | 0.1552 | allowed |
| 2.819 | V4 (Cl p 34%, Au d 16%, Ag d 15%, Sn s 14% and Sn p 11%) | C2 (Sn s 34%, Cl p 26% and Au s 17%) | 0.0215, 0.0750, 0.0245 | 0.0159 | 0.0555 | 0.0181 | allowed |
| 2.835 | V1 (Cl p 33%, Au d 23%, Sn s 17% and Sn p 13%) | C3 (Sn s 29%, Cl p 25%, Au s 16% and Au d 10%) | 0.0459, 0.7543, 0.2520 | 0.0342 | 0.5613 | 0.1875 | allowed |
| 2.851 | V5 (Cl p 39%, Sn s 19%, Au d 14% and Sn p 13%) | C2 (Sn s 34%, Cl p 26% and Au s 17%) | 0.0174, 0.8535, 0.5758 | 0.0130 | 0.6386 | 0.4308 | allowed |
| 2.867 | V6 (Ag d 53% and Cl p 34%) | C1 (Sn s 31%, Cl p 26% and Au s 14%) | 0.0099, 0.0048, 0.0038 | 0.0075 | 0.0036 | 0.0029 | weak |

At Γ:

| ΔE (eV) | From | To | r² along x, y, z (Å²) | f along x | f along y | f along z | Kind |
| --- | --- | --- | --- | --- | --- | --- | --- |
| 2.264 | V1 (Cl p 34%, Au d 21%, Sn s 17% and Sn p 12%) | C1 (Sn s 32%, Cl p 27% and Au s 14%) | 0.3259, 0.0468, 0.0000 | 0.1936 | 0.0278 | 0.0000 | allowed |
| 2.510 | V1 (Cl p 34%, Au d 21%, Sn s 17% and Sn p 12%) | C2 (Sn s 34%, Cl p 27% and Au s 17%) | 0.1550, 0.6249, 0.3143 | 0.1021 | 0.4117 | 0.2071 | allowed |
| 2.515 | V2 (Cl p 51%, Sn s 23% and Sn p 11%) | C1 (Sn s 32%, Cl p 27% and Au s 14%) | 0.0308, 0.0565, 0.0386 | 0.0203 | 0.0373 | 0.0255 | weak |
| 2.590 | V3 (Cl p 38%, Sn s 18%, Au d 15% and Sn p 14%) | C1 (Sn s 32%, Cl p 27% and Au s 14%) | 0.0551, 0.1010, 0.0487 | 0.0375 | 0.0687 | 0.0331 | allowed |
| 2.593 | V4 (Cl p 34%, Au d 16%, Sn s 14%, Ag d 13% and Sn p 12%) | C1 (Sn s 32%, Cl p 27% and Au s 14%) | 0.7449, 0.3912, 0.0384 | 0.5070 | 0.2662 | 0.0261 | allowed |
| 2.743 | V5 (Cl p 37%, Au d 18%, Sn s 17% and Sn p 13%) | C1 (Sn s 32%, Cl p 27% and Au s 14%) | 0.3986, 0.1461, 0.0201 | 0.2869 | 0.1052 | 0.0145 | allowed |
| 2.762 | V2 (Cl p 51%, Sn s 23% and Sn p 11%) | C2 (Sn s 34%, Cl p 27% and Au s 17%) | 0.2043, 0.0686, 0.0274 | 0.1481 | 0.0497 | 0.0199 | allowed |
| 2.837 | V3 (Cl p 38%, Sn s 18%, Au d 15% and Sn p 14%) | C2 (Sn s 34%, Cl p 27% and Au s 17%) | 0.8325, 0.0596, 0.0285 | 0.6199 | 0.0443 | 0.0213 | allowed |
| 2.840 | V4 (Cl p 34%, Au d 16%, Sn s 14%, Ag d 13% and Sn p 12%) | C2 (Sn s 34%, Cl p 27% and Au s 17%) | 0.0111, 0.2144, 0.0023 | 0.0083 | 0.1598 | 0.0017 | allowed |
| 2.877 | V6 (Cl p 39%, Sn s 12%, Sn p 12%, Ag d 11% and Au d 11%) | C1 (Sn s 32%, Cl p 27% and Au s 14%) | 0.0001, 0.0591, 0.0413 | 0.0001 | 0.0446 | 0.0312 | weak |
| 2.913 | V7 (Ag d 55% and Cl p 33%) | C1 (Sn s 32%, Cl p 27% and Au s 14%) | 0.0086, 0.0727, 0.0633 | 0.0066 | 0.0556 | 0.0484 | allowed |
| 2.946 | V1 (Cl p 34%, Au d 21%, Sn s 17% and Sn p 12%) | C3 (Sn s 29%, Cl p 26% and Au s 16%) | 0.0025, 0.5325, 0.0930 | 0.0019 | 0.4118 | 0.0720 | allowed |

The lowest transition, at (0, 0, 0.5), goes from Cl p 33%, Au d 23%, Sn s 17% and Sn p 13% to Sn s 31%, Cl p 26% and Au s 14%. It is allowed, with f = 0.164 along z.

#### The spectrum

These are rows of VASP's imaginary part, every 0.1 eV and then every 0.5, on the 3×3×2 mesh, from just under the gap, before any shift.

```
  frequency dependent IMAGINARY DIELECTRIC FUNCTION (independent particle, no local field effects) density-density
     E(ev)      X         Y         Z        XY        YZ        ZX
    1.900000    0.000000    0.000000    0.000000    0.000000    0.000000    0.000000
    2.000000    0.000000    0.000000    0.000000    0.000000    0.000000    0.000000
    2.100000    0.000000    0.000000    0.000000    0.000000    0.000000    0.000000
    2.200000    0.381147    0.165613    0.200538   -0.185961    0.131653   -0.213216
    2.300000    1.888154    0.385353    0.714172   -0.536336    0.245772   -0.864597
    2.400000    0.759463    0.131521    0.393539   -0.012317    0.138015   -0.178777
    2.500000    0.439132    0.731215    1.548715    0.514387    0.902997    0.724213
    2.600000    3.562892    3.211658    3.574393    2.952244    1.623025    2.065950
    2.700000    1.461413    0.731949    1.246817    0.531064    0.251467    0.846583
    2.800000    3.022871    2.080064    0.422928    0.370212   -0.289474   -0.244356
    2.900000    2.461286    6.080013    2.259759   -1.062751   -2.800851   -0.360019
    3.000000    1.627077    5.807629    2.478969   -0.681106   -3.213923   -0.026078
    3.100000    0.269736    0.637908    0.256272    0.226468   -0.316667   -0.116093
    3.200000    1.919871    1.963600    1.542835   -0.874528   -1.035379    0.302504
    3.300000    1.238456    2.727383    1.503504   -0.436825   -1.470846    0.606444
    3.400000    2.310105    1.277678    1.353769    0.096889    0.010882    1.176335
    3.500000    3.403795    3.431822    2.627821   -0.204255   -0.716750    2.395116
    3.600000    8.562125    5.726597    4.007146   -2.842790   -0.788551    3.690097
    3.700000    2.162109    3.091281    1.949453   -0.582749   -0.201647    0.941374
    3.800000    2.946173    2.476836    1.921747    0.019218   -0.761925    0.095021
    3.900000    5.018559    2.523463    2.418455   -0.727394   -0.350899   -0.281022
    4.000000    2.737768    1.122518    2.315690   -0.157171    0.111407   -0.814599
    4.100000    4.771027    1.496577    2.144428   -0.296470   -0.394198   -0.085474
    4.200000    1.204575    1.488862    1.255844    0.063439   -0.423147    0.098501
    4.300000    1.220303    1.502589    1.696103    0.166420    0.165142    0.032936
    4.400000    2.681361    3.180817    3.295468   -0.815247   -0.584062    0.170255
    4.500000    2.271173    2.148114    1.971085   -0.313836    0.459450   -0.358884
    4.600000    2.690734    2.258992    2.156472    0.090990   -0.056479   -0.794420
    4.700000    3.452090    3.382035    2.837314   -0.085208    0.346811   -0.381080
    4.800000    2.735096    3.293853    2.939256    0.224019    0.309253   -0.305320
    4.900000    3.667544    3.595512    3.567861   -0.066145    0.421573   -0.620800
    5.000000    3.394837    3.090285    3.471412    0.235206    0.493801   -0.301818
    5.100000    3.002474    3.430927    3.571465    0.394842    1.103636   -0.050036
    5.200000    2.555642    2.819346    3.069338    0.404810    0.595286    0.045189
    5.300000    2.872906    3.853836    4.152348    0.551830    0.591715    0.046746
    5.400000    2.284602    2.740895    2.965782    0.205318   -0.107940   -0.272027
    5.500000    2.340568    2.709347    2.760907    0.269912    0.181175   -0.233587
    5.600000    2.789619    3.749743    3.999781    0.188477    0.239333    0.072735
    5.700000    2.526797    2.818994    3.507297   -0.027885    0.312844   -0.039863
    5.800000    3.070944    3.483920    3.829725    0.035666    0.398500    0.105369
    5.900000    2.897309    3.615059    3.217664   -0.269717    0.329760   -0.191678
    6.000000    2.909240    3.628835    3.623381   -0.005048    0.262115    0.279549
    6.100000    2.800370    3.925793    3.418568    0.251530    0.270902    0.153526
    6.200000    3.774778    4.163445    4.075169   -0.003391    0.238595    0.045847
    6.300000    3.239747    3.652294    3.696575    0.320876    0.307205    0.388103
    6.400000    3.373181    3.535439    4.276527    0.439845    0.256842    0.068806
    6.500000    3.766423    4.515000    4.991754   -0.049366    0.290932   -0.183652
    6.600000    3.688398    4.732927    4.337617    0.116366   -0.134660   -0.046368
    6.700000    3.875634    4.234378    4.439607    0.571504   -0.840722   -0.614287
    6.800000    3.804643    4.440021    4.047961   -0.143016   -0.510909   -0.150536
    6.900000    4.023890    4.220888    4.541468    0.098383    0.012869   -0.146620
    7.000000    5.179549    4.249382    3.479869    0.878824    0.102416   -0.205703
    7.100000    3.862495    3.930582    3.791958    0.047572    0.040392   -0.052634
    7.200000    3.897324    3.857503    3.190964   -0.259666    0.017773   -0.342638
    7.300000    3.654891    4.227442    3.755614    0.033418   -0.015039   -0.247941
    7.400000    3.815676    3.979825    3.410231    0.234678   -0.079400    0.102802
    7.500000    3.293393    3.459299    3.549507   -0.022788    0.151011   -0.293063
    7.600000    3.383657    3.245984    2.970348    0.186213    0.281453   -0.079262
    7.700000    3.730706    3.073222    3.394503   -0.210059    0.306546   -0.169957
    7.800000    3.525249    3.756927    3.358450   -0.146058    0.062595   -0.014127
    7.900000    3.035488    2.771164    3.450610   -0.279060    0.065248   -0.024501
    8.000000    3.010697    2.822227    2.971999   -0.448666    0.183506    0.063464
    8.100000    3.170463    2.674030    2.984354   -0.077693    0.078300    0.150177
    8.200000    3.216032    2.855830    2.966200    0.038666    0.267698   -0.063291
    8.300000    2.818764    2.840093    2.899842    0.016658    0.305388   -0.041480
    8.400000    2.936535    2.855324    3.011873    0.040443    0.174261    0.097783
    8.500000    2.659467    2.529322    2.614936   -0.021569    0.120798   -0.105999
    8.600000    2.626006    2.423023    2.561869    0.079979   -0.038531   -0.240984
    8.700000    2.682450    2.448464    2.965972    0.221216    0.141165   -0.285293
    8.800000    2.805091    2.792186    2.912567    0.136224    0.027168   -0.024072
    8.900000    2.559789    2.837032    2.704888    0.290387   -0.012047   -0.197355
    9.000000    2.802916    2.785525    2.857715    0.245258    0.084722   -0.134209
    9.100000    2.591137    2.742648    2.943356    0.114173    0.073864   -0.009719
    9.200000    2.786890    2.596461    3.250540    0.141618    0.077800    0.163189
    9.300000    2.792513    2.757757    2.639151    0.032135    0.026613    0.063119
    9.400000    2.829085    3.065881    3.011079   -0.160440    0.103015   -0.119141
    9.500000    2.468107    2.717275    2.675833   -0.073669   -0.195200   -0.163182
    9.600000    2.539750    2.592278    2.706071   -0.087949    0.058820   -0.049045
    9.700000    2.459659    2.810549    2.862395   -0.068195    0.103406    0.126961
    9.800000    2.463256    2.506992    2.483087   -0.168688    0.013273    0.047845
    9.900000    2.699974    2.664517    2.768545    0.005811   -0.171146   -0.177402
   10.000000    2.471918    2.518605    2.702011   -0.205064   -0.020190    0.103440
   10.100000    2.509462    2.362669    2.594881    0.032301   -0.045455   -0.155374
   10.200000    2.741372    2.588410    2.532985   -0.154985   -0.007978    0.010565
   10.300000    2.859950    2.665897    2.657254   -0.077653   -0.169473    0.002065
   10.400000    2.787918    2.826152    2.638313    0.121460    0.004312    0.018204
   10.500000    2.985830    2.595815    2.631975    0.029581   -0.033170   -0.114651
   10.600000    2.860646    2.974284    2.602222   -0.092935   -0.154665    0.059699
   10.700000    2.933162    2.385774    2.666510    0.071154    0.016285    0.159149
   10.800000    2.937374    2.766778    2.996828   -0.004844    0.079619   -0.109527
   10.900000    2.851666    2.634675    2.841735    0.140439   -0.025022    0.096197
   11.000000    2.957506    3.119680    2.736770    0.121319   -0.009425    0.000636
   11.100000    2.929480    2.803860    2.765940    0.067408    0.106622   -0.008006
   11.200000    2.719016    2.695075    2.845970    0.002909   -0.028000   -0.095553
   11.300000    2.689636    2.640540    2.931557   -0.117000    0.083672   -0.018078
   11.400000    2.768155    2.709762    2.749416   -0.164805    0.021167    0.007274
   11.500000    2.525496    2.718576    2.944182   -0.053600    0.069377    0.023562
   11.600000    2.582051    2.506939    2.676500   -0.156807   -0.018806    0.022120
   11.700000    2.634384    2.689380    2.639288   -0.038957    0.070718   -0.032427
   11.800000    2.687750    2.765455    2.647260   -0.158876   -0.082885   -0.020268
   11.900000    2.821612    2.727018    2.822626   -0.105126    0.043210   -0.069244
   12.000000    2.671914    2.644788    2.440068   -0.036029   -0.013362    0.092748
   12.100000    2.464923    2.727270    2.517459   -0.101877    0.159533    0.038906
   12.500000    2.483759    2.087932    2.346397   -0.054777    0.094362   -0.058529
   13.000000    2.304528    2.112190    2.208312    0.021857    0.027907   -0.010343
   13.500000    2.163019    1.942343    2.079034   -0.030241   -0.011536    0.033506
   14.000000    1.888758    1.775496    1.803730   -0.060374    0.012798   -0.053387
   14.500000    1.582930    1.513839    1.498200    0.074730   -0.050349   -0.051672
   15.000000    1.466162    1.462480    1.575867   -0.007559   -0.044965    0.006083
   15.500000    1.282768    1.454609    1.487430    0.101078   -0.021458   -0.040898
   16.000000    1.148097    1.267151    1.163087    0.021555   -0.049717   -0.067980
   16.500000    1.019186    1.030679    1.024035    0.008402   -0.009668   -0.000832
   17.000000    0.940645    0.941421    0.975874   -0.013150    0.023362    0.002394
   17.500000    0.899538    0.925965    0.869772   -0.000414    0.007417   -0.007261
   18.000000    0.778780    0.765784    0.739439   -0.023838   -0.017512   -0.029528
   18.500000    0.680584    0.720227    0.748403    0.013395    0.012990   -0.007439
   19.000000    0.657248    0.671517    0.680591   -0.010682    0.016225    0.028509
   19.500000    0.636054    0.644420    0.636978    0.004980   -0.021477    0.038102
   20.000000    0.589025    0.601636    0.609130    0.002211   -0.018612    0.013550
   20.500000    0.591428    0.603794    0.599372   -0.024382    0.002647   -0.005276
   21.000000    0.656819    0.612124    0.562997    0.016750   -0.034262   -0.035939
   21.500000    0.542290    0.617841    0.566196   -0.020029   -0.026975    0.018185
   22.000000    0.727665    0.676318    0.670972   -0.039217    0.031912   -0.041384
   22.500000    0.448471    0.501594    0.439249   -0.001772   -0.016720   -0.017077
   23.000000    0.434360    0.415112    0.398896   -0.011967    0.019404   -0.014695
   23.500000    0.366872    0.353464    0.346914   -0.002996    0.000839    0.003850
```

Every transition under 30 eV was moved up by the 0.561 eV that brings the gap to HSE06's, with its dipole kept, and ε₁ was found again. That takes the mean static permittivity from 4.59 to 4.27, with principal values from 4.06 to 4.40.

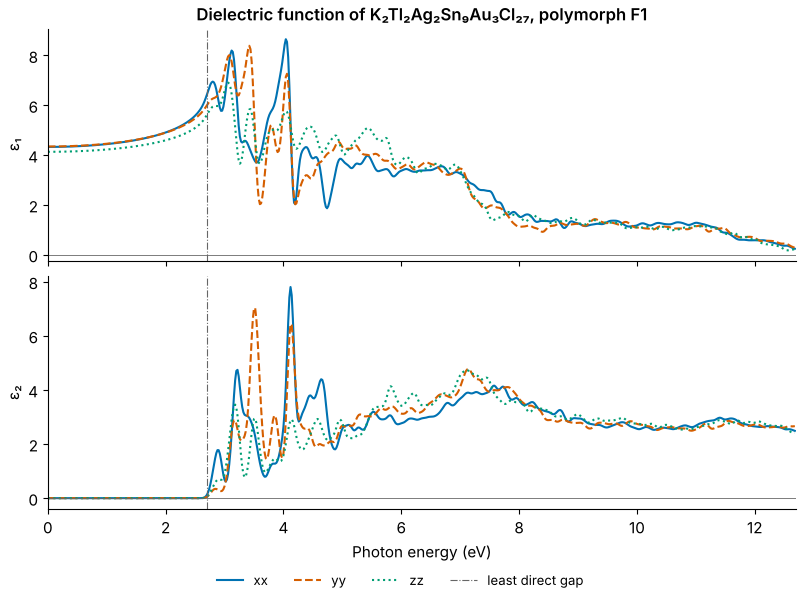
Ordering F1-6 (P1). The real (top) and imaginary (bottom) diagonal parts of the dielectric tensor from independent transitions in r²SCAN+rVV10, moved up by 0.56 eV to HSE06's gap, smoothed by 0.05 eV.

The table gives the tensor that results, in the axes above, each value as a mean over 0.02 eV. The complex index is n + ik = √ε, the absorption coefficient is α = 4πk/λ, and the reflectance face on is |(√ε − 1)/(√ε + 1)|². In the table n, k and α are those of the mean of the tensor's diagonal, and R is the mean over its three principal polarisations.

| Energy (eV) | ε₁ xx | ε₁ yy | ε₁ zz | ε₁ xy | ε₁ xz | ε₁ yz | ε₂ xx | ε₂ yy | ε₂ zz | ε₂ xy | ε₂ xz | ε₂ yz | n | k | α (1/µm) | R (%) |
| --- | --- | --- | --- | --- | --- | --- | --- | --- | --- | --- | --- | --- | --- | --- | --- | --- |
| 0.0 | 4.33 | 4.35 | 4.13 | 0.02 | 0.11 | -0.09 | 0.00 | 0.00 | 0.00 | 0.00 | 0.00 | 0.00 | 2.066 | 0.000 | 0.00 | 12.1 |
| 0.5 | 4.35 | 4.37 | 4.15 | 0.02 | 0.11 | -0.09 | 0.00 | 0.00 | 0.00 | 0.00 | 0.00 | 0.00 | 2.072 | 0.000 | 0.00 | 12.2 |
| 1.0 | 4.44 | 4.46 | 4.22 | 0.02 | 0.12 | -0.09 | 0.00 | 0.00 | 0.00 | 0.00 | 0.00 | 0.00 | 2.091 | 0.000 | 0.00 | 12.5 |
| 1.5 | 4.61 | 4.62 | 4.36 | 0.02 | 0.14 | -0.11 | 0.00 | 0.00 | 0.00 | 0.00 | 0.00 | 0.00 | 2.128 | 0.000 | 0.00 | 13.0 |
| 1.7 | 4.70 | 4.71 | 4.44 | 0.03 | 0.15 | -0.11 | 0.00 | 0.00 | 0.00 | 0.00 | 0.00 | 0.00 | 2.149 | 0.000 | 0.00 | 13.3 |
| 1.8 | 4.76 | 4.77 | 4.48 | 0.03 | 0.15 | -0.11 | 0.00 | 0.00 | 0.00 | 0.00 | 0.00 | 0.00 | 2.161 | 0.000 | 0.00 | 13.5 |
| 1.9 | 4.83 | 4.83 | 4.53 | 0.03 | 0.16 | -0.12 | 0.00 | 0.00 | 0.00 | 0.00 | 0.00 | 0.00 | 2.175 | 0.000 | 0.00 | 13.7 |
| 2.0 | 4.91 | 4.90 | 4.59 | 0.04 | 0.17 | -0.12 | 0.00 | 0.00 | 0.00 | 0.00 | 0.00 | 0.00 | 2.191 | 0.000 | 0.00 | 13.9 |
| 2.1 | 4.99 | 4.98 | 4.66 | 0.04 | 0.17 | -0.13 | 0.00 | 0.00 | 0.00 | 0.00 | 0.00 | 0.00 | 2.209 | 0.000 | 0.00 | 14.2 |
| 2.2 | 5.10 | 5.07 | 4.74 | 0.05 | 0.18 | -0.13 | 0.00 | 0.00 | 0.00 | 0.00 | 0.00 | 0.00 | 2.229 | 0.000 | 0.00 | 14.5 |
| 2.3 | 5.22 | 5.18 | 4.83 | 0.05 | 0.19 | -0.13 | 0.00 | 0.00 | 0.00 | 0.00 | 0.00 | 0.00 | 2.254 | 0.000 | 0.00 | 14.8 |
| 2.4 | 5.37 | 5.31 | 4.94 | 0.06 | 0.20 | -0.13 | 0.00 | 0.00 | 0.00 | 0.00 | 0.00 | 0.00 | 2.282 | 0.000 | 0.00 | 15.2 |
| 2.5 | 5.57 | 5.47 | 5.08 | 0.07 | 0.21 | -0.13 | 0.00 | 0.00 | 0.00 | 0.00 | 0.00 | 0.00 | 2.318 | 0.000 | 0.00 | 15.8 |
| 2.6 | 5.85 | 5.67 | 5.27 | 0.07 | 0.20 | -0.11 | 0.00 | 0.00 | 0.00 | 0.00 | 0.00 | 0.00 | 2.366 | 0.000 | 0.00 | 16.4 |
| 2.7 | 6.36 | 5.98 | 5.59 | 0.02 | 0.12 | -0.04 | 0.00 | 0.00 | 0.00 | 0.00 | 0.00 | 0.00 | 2.445 | 0.001 | 0.02 | 17.6 |
| 2.8 | 7.16 | 6.33 | 6.00 | 0.01 | 0.04 | -0.01 | 0.93 | 0.37 | 0.42 | -0.43 | -0.47 | 0.26 | 2.551 | 0.112 | 3.19 | 19.2 |
| 2.9 | 6.21 | 6.36 | 5.89 | 0.77 | 0.94 | -0.18 | 2.50 | 0.31 | 0.93 | -0.48 | -1.16 | 0.21 | 2.493 | 0.249 | 7.33 | 19.5 |
| 3.0 | 6.13 | 7.30 | 6.70 | 1.21 | 1.71 | 0.18 | 0.16 | 0.25 | 0.62 | 0.18 | 0.28 | 0.36 | 2.591 | 0.066 | 2.01 | 19.2 |
| 3.1 | 8.32 | 8.60 | 7.21 | 1.86 | 1.75 | -0.14 | 1.32 | 2.32 | 2.64 | 1.57 | 1.25 | 1.32 | 2.859 | 0.366 | 11.50 | 23.5 |
| 3.2 | 7.21 | 5.85 | 4.59 | -1.03 | 0.37 | -2.06 | 6.35 | 3.38 | 4.09 | 3.79 | 3.46 | 1.91 | 2.584 | 0.891 | 28.91 | 25.6 |
| 3.3 | 5.04 | 7.39 | 3.86 | -1.55 | -1.62 | -2.43 | 3.18 | 2.76 | 0.49 | 2.06 | -0.13 | -0.59 | 2.373 | 0.452 | 15.11 | 17.9 |
| 3.4 | 4.62 | 8.69 | 6.03 | -2.21 | -0.60 | -3.08 | 3.52 | 2.03 | 0.96 | -1.05 | -0.77 | -0.63 | 2.574 | 0.422 | 14.54 | 19.0 |
| 3.5 | 3.97 | 6.36 | 5.42 | -0.95 | 0.35 | -1.79 | 2.73 | 8.83 | 3.94 | -1.40 | -0.32 | -4.53 | 2.512 | 1.029 | 36.50 | 22.5 |
| 3.6 | 4.08 | 1.70 | 3.60 | 0.52 | -0.01 | 1.30 | 1.10 | 3.41 | 1.52 | 1.00 | -0.70 | -2.04 | 1.850 | 0.544 | 19.84 | 16.0 |
| 3.7 | 4.98 | 3.74 | 4.68 | -0.93 | 0.63 | 0.56 | 0.21 | 0.64 | 0.57 | 0.01 | -0.08 | -0.45 | 2.116 | 0.112 | 4.22 | 12.9 |
| 3.8 | 6.10 | 6.55 | 5.24 | -0.97 | 1.18 | -0.45 | 1.12 | 2.78 | 1.27 | -0.37 | 0.43 | -1.24 | 2.467 | 0.349 | 13.44 | 18.5 |
| 3.9 | 6.64 | 2.33 | 4.38 | -0.42 | 0.96 | 2.20 | 0.70 | 2.69 | 1.19 | -0.16 | 0.36 | -1.35 | 2.139 | 0.356 | 14.09 | 19.1 |
| 4.0 | 7.50 | 5.59 | 5.64 | -1.32 | 1.18 | 0.38 | 2.17 | 0.73 | 1.27 | 0.16 | 1.22 | 0.04 | 2.514 | 0.277 | 11.23 | 18.6 |
| 4.1 | 12.04 | 10.40 | 6.06 | -5.53 | 1.53 | -1.31 | 14.23 | 10.04 | 3.00 | -9.77 | 5.03 | -3.22 | 3.365 | 1.351 | 56.13 | 29.5 |
| 4.2 | 0.46 | 0.23 | 3.65 | 2.12 | -2.68 | 1.16 | 2.80 | 4.00 | 2.60 | 0.68 | 1.73 | 0.27 | 1.565 | 1.002 | 42.64 | 30.0 |
| 4.3 | 4.22 | 2.30 | 4.30 | 1.24 | -1.95 | 0.50 | 4.03 | 3.06 | 1.88 | -0.60 | 1.15 | -0.65 | 2.036 | 0.734 | 31.97 | 19.7 |
| 4.4 | 4.93 | 3.46 | 5.17 | 0.63 | -1.61 | 1.16 | 3.14 | 2.39 | 1.85 | -0.01 | -0.47 | -0.49 | 2.199 | 0.560 | 24.97 | 17.1 |
| 4.5 | 3.55 | 2.66 | 5.20 | 0.69 | -1.36 | 1.04 | 3.16 | 2.31 | 2.83 | -0.59 | -0.71 | -0.35 | 2.063 | 0.670 | 30.57 | 17.2 |
| 4.6 | 3.81 | 3.75 | 4.16 | 0.63 | 0.25 | 0.47 | 4.34 | 2.98 | 3.50 | 0.57 | -0.01 | 0.85 | 2.147 | 0.839 | 39.13 | 18.8 |
| 4.7 | 1.67 | 4.05 | 4.16 | 0.96 | -0.69 | 0.42 | 5.36 | 2.28 | 2.67 | 0.08 | -0.24 | 0.01 | 2.007 | 0.856 | 40.77 | 19.6 |
| 4.8 | 2.78 | 4.40 | 4.78 | 0.48 | -0.39 | 1.06 | 2.37 | 2.60 | 2.79 | 0.90 | -0.15 | -0.18 | 2.090 | 0.619 | 30.12 | 15.8 |
| 4.9 | 3.85 | 4.76 | 5.32 | -0.08 | -0.40 | 0.50 | 1.53 | 1.96 | 2.61 | 0.08 | -0.31 | 0.37 | 2.204 | 0.461 | 22.89 | 15.7 |
| 5.0 | 3.97 | 4.28 | 4.01 | 0.42 | -0.57 | 0.90 | 2.83 | 3.01 | 2.91 | 0.01 | -0.13 | -0.29 | 2.134 | 0.683 | 34.63 | 17.4 |
| 5.1 | 4.07 | 4.74 | 4.63 | 0.73 | -0.60 | 0.45 | 2.83 | 2.80 | 2.08 | 0.36 | -0.31 | 0.11 | 2.195 | 0.585 | 30.22 | 16.7 |
| 5.2 | 3.64 | 4.70 | 4.71 | 0.33 | -0.11 | 0.71 | 1.99 | 2.53 | 1.94 | 0.41 | -0.25 | 0.09 | 2.145 | 0.503 | 26.49 | 15.3 |
| 5.3 | 3.28 | 3.99 | 4.51 | 0.34 | 0.05 | 0.70 | 2.18 | 2.81 | 1.79 | 0.19 | 0.00 | -0.01 | 2.057 | 0.549 | 29.50 | 14.8 |
| 5.4 | 4.01 | 4.13 | 5.07 | -0.06 | -0.53 | 0.79 | 2.21 | 2.74 | 2.34 | -0.28 | -0.37 | 0.46 | 2.172 | 0.559 | 30.62 | 16.1 |
| 5.5 | 3.88 | 4.09 | 5.14 | 0.72 | -0.02 | 0.72 | 2.98 | 2.60 | 2.99 | 0.26 | -0.54 | 0.36 | 2.189 | 0.652 | 36.33 | 17.2 |
| 5.6 | 3.16 | 4.06 | 4.64 | 0.42 | 0.43 | 0.69 | 2.98 | 3.19 | 3.17 | 0.35 | -0.05 | 0.56 | 2.120 | 0.734 | 41.69 | 17.4 |
| 5.7 | 3.26 | 3.51 | 4.29 | 0.23 | 0.21 | 0.05 | 2.82 | 2.91 | 2.97 | 0.36 | 0.16 | 0.59 | 2.046 | 0.708 | 40.92 | 16.3 |
| 5.8 | 3.59 | 3.68 | 4.50 | -0.03 | -0.16 | -0.03 | 3.66 | 3.87 | 5.66 | 1.28 | 0.38 | 1.26 | 2.215 | 0.992 | 58.34 | 21.4 |
| 5.9 | 3.16 | 3.40 | 3.67 | -0.28 | -0.20 | -0.58 | 2.50 | 3.14 | 3.45 | 0.18 | -0.13 | 0.44 | 1.996 | 0.759 | 45.37 | 16.6 |
| 6.0 | 3.43 | 3.83 | 4.14 | -0.01 | -0.02 | 0.25 | 2.88 | 2.90 | 3.08 | 0.24 | -0.24 | 0.31 | 2.075 | 0.711 | 43.26 | 16.7 |
| 6.1 | 3.49 | 3.60 | 3.88 | -0.16 | 0.15 | -0.01 | 3.13 | 3.15 | 4.01 | 0.03 | -0.14 | 0.43 | 2.082 | 0.824 | 50.95 | 18.2 |
| 6.2 | 3.48 | 3.59 | 4.25 | -0.12 | 0.10 | 0.01 | 2.89 | 3.13 | 3.58 | 0.06 | -0.30 | 0.54 | 2.088 | 0.766 | 48.11 | 17.5 |
| 6.3 | 3.54 | 3.74 | 3.06 | 0.00 | 0.01 | -0.07 | 2.97 | 3.15 | 3.49 | -0.07 | -0.19 | 0.16 | 2.019 | 0.793 | 50.67 | 17.2 |
| 6.4 | 3.25 | 3.77 | 3.42 | -0.18 | -0.01 | 0.04 | 2.86 | 3.12 | 3.39 | -0.06 | -0.09 | 0.34 | 2.019 | 0.773 | 50.15 | 16.8 |
| 6.5 | 3.44 | 3.66 | 3.62 | 0.26 | 0.39 | -0.07 | 2.92 | 3.27 | 3.34 | -0.07 | 0.14 | 0.34 | 2.043 | 0.777 | 51.20 | 17.2 |
| 6.6 | 3.48 | 3.59 | 3.68 | 0.08 | -0.03 | -0.20 | 3.12 | 3.67 | 3.73 | 0.08 | 0.42 | 0.31 | 2.073 | 0.846 | 56.59 | 18.4 |
| 6.7 | 3.41 | 3.07 | 3.69 | 0.04 | -0.20 | -0.01 | 3.52 | 3.82 | 3.97 | 0.17 | 0.28 | 0.21 | 2.057 | 0.916 | 62.22 | 19.2 |
| 6.8 | 3.17 | 3.11 | 3.40 | 0.22 | -0.21 | 0.04 | 3.73 | 3.87 | 3.61 | 0.35 | -0.01 | 0.29 | 2.020 | 0.924 | 63.69 | 19.0 |
| 6.9 | 3.27 | 3.10 | 3.55 | 0.02 | -0.27 | -0.16 | 3.30 | 3.76 | 4.02 | 0.27 | 0.29 | 0.41 | 2.032 | 0.908 | 63.50 | 18.9 |
| 7.0 | 3.17 | 3.48 | 3.22 | -0.30 | -0.48 | -0.34 | 3.64 | 4.15 | 4.69 | 0.19 | -0.09 | 0.28 | 2.073 | 1.004 | 71.22 | 20.7 |
| 7.1 | 3.11 | 3.01 | 2.95 | 0.19 | -0.41 | -0.72 | 3.88 | 4.84 | 4.84 | -0.23 | 0.08 | -0.24 | 2.056 | 1.099 | 79.09 | 22.2 |
| 7.2 | 2.97 | 2.18 | 2.45 | -0.06 | -0.23 | -0.29 | 3.71 | 4.55 | 4.70 | 0.32 | -0.38 | -0.09 | 1.941 | 1.113 | 81.25 | 21.6 |
| 7.3 | 2.52 | 2.44 | 2.01 | -0.38 | 0.15 | 0.05 | 4.03 | 4.23 | 4.66 | 0.17 | -0.31 | -0.59 | 1.899 | 1.133 | 83.85 | 21.6 |
| 7.4 | 2.59 | 1.64 | 2.27 | -0.01 | 0.09 | 0.45 | 3.78 | 4.08 | 4.32 | -0.12 | 0.07 | -0.12 | 1.840 | 1.103 | 82.70 | 20.9 |
| 7.5 | 2.30 | 1.90 | 1.42 | -0.01 | -0.08 | 0.19 | 3.81 | 3.84 | 4.67 | -0.04 | -0.01 | -0.10 | 1.787 | 1.149 | 87.37 | 21.4 |
| 7.6 | 1.60 | 1.68 | 1.46 | -0.45 | -0.20 | 0.13 | 3.85 | 3.78 | 3.81 | -0.15 | -0.24 | 0.12 | 1.690 | 1.128 | 86.87 | 20.7 |
| 7.7 | 2.32 | 1.91 | 1.36 | 0.00 | -0.20 | 0.03 | 3.94 | 4.10 | 3.59 | 0.19 | -0.17 | 0.04 | 1.756 | 1.104 | 86.19 | 20.4 |
| 7.8 | 1.53 | 1.75 | 1.85 | -0.09 | 0.08 | 0.26 | 3.67 | 4.14 | 3.54 | -0.27 | 0.03 | -0.04 | 1.711 | 1.105 | 87.36 | 20.2 |
| 7.9 | 2.00 | 1.32 | 1.56 | -0.01 | 0.12 | 0.09 | 3.38 | 3.81 | 3.55 | 0.03 | -0.20 | 0.17 | 1.667 | 1.074 | 85.98 | 19.4 |
| 8.0 | 1.41 | 1.04 | 1.58 | -0.20 | -0.13 | 0.37 | 3.71 | 3.73 | 3.69 | 0.04 | -0.09 | 0.15 | 1.627 | 1.141 | 92.49 | 20.9 |
| 8.1 | 1.65 | 0.91 | 1.06 | -0.19 | 0.10 | 0.04 | 3.38 | 3.42 | 3.37 | -0.04 | -0.20 | 0.42 | 1.551 | 1.093 | 89.75 | 19.5 |
| 8.2 | 1.71 | 1.37 | 1.72 | -0.29 | 0.11 | -0.08 | 3.56 | 3.74 | 3.11 | 0.09 | 0.05 | 0.15 | 1.646 | 1.054 | 87.56 | 18.9 |
| 8.3 | 1.12 | 1.08 | 1.36 | -0.12 | 0.16 | -0.16 | 3.20 | 3.43 | 3.48 | -0.12 | 0.10 | 0.14 | 1.542 | 1.092 | 91.82 | 19.5 |
| 8.4 | 1.33 | 0.68 | 1.35 | -0.19 | 0.01 | 0.04 | 3.25 | 3.07 | 3.34 | -0.01 | -0.03 | 0.16 | 1.505 | 1.069 | 91.05 | 19.0 |
| 8.5 | 1.27 | 1.09 | 1.27 | -0.11 | 0.09 | -0.03 | 3.17 | 2.91 | 3.14 | -0.11 | 0.10 | 0.19 | 1.502 | 1.022 | 88.08 | 17.8 |
| 8.6 | 1.50 | 1.10 | 1.24 | 0.19 | 0.07 | -0.07 | 2.85 | 2.95 | 3.02 | -0.24 | 0.11 | 0.18 | 1.498 | 0.982 | 85.58 | 16.9 |
| 8.7 | 1.37 | 1.46 | 1.37 | 0.17 | -0.26 | 0.02 | 3.38 | 2.82 | 3.12 | -0.05 | 0.03 | 0.17 | 1.551 | 1.002 | 88.31 | 17.4 |
| 8.8 | 1.09 | 1.25 | 1.36 | 0.06 | -0.06 | -0.02 | 2.84 | 2.93 | 2.99 | 0.06 | -0.17 | 0.26 | 1.484 | 0.984 | 87.77 | 16.8 |
| 8.9 | 1.49 | 1.24 | 1.49 | -0.04 | -0.04 | -0.14 | 3.19 | 2.87 | 3.03 | -0.13 | -0.08 | 0.16 | 1.541 | 0.983 | 88.69 | 17.0 |
| 9.0 | 1.49 | 1.34 | 1.39 | 0.01 | -0.26 | -0.09 | 2.89 | 2.75 | 3.28 | -0.14 | 0.08 | 0.22 | 1.533 | 0.971 | 88.57 | 16.7 |
| 9.1 | 1.15 | 1.11 | 1.36 | 0.07 | -0.14 | -0.21 | 3.02 | 2.97 | 3.17 | 0.11 | -0.22 | 0.28 | 1.499 | 1.020 | 94.05 | 17.7 |
| 9.2 | 1.26 | 1.34 | 1.49 | 0.09 | 0.02 | -0.02 | 2.79 | 2.73 | 2.81 | 0.13 | -0.25 | 0.07 | 1.493 | 0.930 | 86.72 | 15.6 |
| 9.3 | 1.30 | 1.56 | 1.48 | 0.08 | 0.20 | -0.11 | 2.78 | 2.99 | 3.05 | 0.08 | -0.20 | 0.18 | 1.537 | 0.957 | 90.19 | 16.4 |
| 9.4 | 1.16 | 1.29 | 1.14 | 0.05 | -0.02 | -0.13 | 2.57 | 2.59 | 2.75 | 0.15 | -0.09 | 0.18 | 1.431 | 0.921 | 87.75 | 15.3 |
| 9.5 | 1.31 | 1.22 | 1.37 | -0.07 | 0.14 | -0.08 | 2.60 | 2.67 | 3.04 | 0.13 | -0.02 | 0.13 | 1.476 | 0.937 | 90.25 | 15.8 |
| 9.6 | 1.31 | 1.26 | 1.28 | -0.14 | 0.07 | -0.16 | 2.56 | 2.77 | 2.73 | 0.05 | -0.08 | -0.05 | 1.459 | 0.920 | 89.55 | 15.4 |
| 9.7 | 1.22 | 0.98 | 1.26 | -0.19 | 0.12 | -0.14 | 2.74 | 2.66 | 2.77 | 0.04 | -0.09 | 0.01 | 1.433 | 0.950 | 93.39 | 16.1 |
| 9.8 | 1.18 | 1.41 | 1.08 | -0.22 | -0.03 | -0.10 | 2.96 | 2.78 | 2.89 | -0.04 | 0.00 | 0.09 | 1.475 | 0.975 | 96.89 | 16.7 |
| 9.9 | 1.12 | 1.12 | 1.06 | -0.19 | -0.14 | -0.16 | 2.55 | 2.94 | 2.86 | -0.03 | 0.04 | 0.23 | 1.431 | 0.973 | 97.68 | 16.6 |
| 10.0 | 1.23 | 1.18 | 1.18 | -0.16 | -0.07 | -0.26 | 2.56 | 2.60 | 2.75 | -0.15 | -0.20 | 0.03 | 1.430 | 0.922 | 93.43 | 15.4 |
| 10.1 | 1.31 | 1.12 | 1.08 | 0.00 | 0.14 | -0.10 | 2.66 | 2.74 | 2.71 | -0.04 | -0.20 | -0.03 | 1.435 | 0.943 | 96.56 | 15.9 |
| 10.2 | 1.11 | 0.99 | 1.09 | -0.09 | 0.13 | -0.10 | 2.60 | 2.63 | 2.63 | 0.01 | -0.13 | 0.02 | 1.394 | 0.939 | 97.03 | 15.7 |
| 10.3 | 1.37 | 0.97 | 1.00 | -0.09 | -0.07 | -0.25 | 2.57 | 2.53 | 2.77 | -0.02 | -0.04 | -0.05 | 1.408 | 0.932 | 97.31 | 15.7 |
| 10.4 | 1.24 | 1.16 | 1.12 | -0.03 | 0.06 | -0.24 | 2.70 | 2.67 | 2.61 | -0.09 | 0.05 | -0.21 | 1.429 | 0.932 | 98.20 | 15.6 |
| 10.5 | 1.24 | 1.03 | 0.99 | -0.06 | 0.21 | -0.04 | 2.40 | 2.50 | 2.62 | -0.02 | 0.04 | -0.08 | 1.382 | 0.906 | 96.42 | 15.0 |
| 10.6 | 1.14 | 1.02 | 0.74 | 0.11 | -0.16 | -0.04 | 2.45 | 2.67 | 2.34 | -0.23 | 0.01 | -0.18 | 1.348 | 0.923 | 99.15 | 15.4 |
| 10.7 | 1.28 | 1.06 | 0.97 | 0.04 | 0.11 | -0.01 | 2.76 | 2.74 | 2.67 | -0.02 | -0.08 | -0.01 | 1.422 | 0.958 | 103.88 | 16.2 |
| 10.8 | 1.29 | 1.01 | 1.19 | 0.01 | 0.04 | -0.11 | 2.84 | 2.70 | 2.66 | -0.05 | 0.15 | -0.01 | 1.438 | 0.950 | 103.97 | 16.0 |
| 10.9 | 1.18 | 0.98 | 1.01 | 0.05 | -0.09 | 0.07 | 2.60 | 2.48 | 2.45 | -0.05 | -0.11 | -0.19 | 1.374 | 0.912 | 100.80 | 15.0 |
| 11.0 | 1.34 | 1.16 | 1.15 | 0.04 | 0.00 | -0.01 | 2.57 | 2.60 | 2.61 | 0.11 | -0.05 | -0.04 | 1.429 | 0.909 | 101.30 | 15.0 |
| 11.1 | 1.21 | 1.12 | 1.13 | -0.08 | 0.06 | -0.11 | 2.58 | 2.57 | 2.59 | -0.07 | -0.14 | -0.07 | 1.410 | 0.915 | 102.92 | 15.1 |
| 11.2 | 1.20 | 0.80 | 1.15 | 0.14 | 0.11 | -0.01 | 2.99 | 2.96 | 3.01 | -0.05 | 0.09 | -0.32 | 1.452 | 1.028 | 116.72 | 17.9 |
| 11.3 | 1.08 | 1.06 | 1.06 | 0.05 | -0.03 | 0.04 | 2.94 | 2.66 | 2.88 | 0.02 | 0.07 | 0.08 | 1.430 | 0.989 | 113.24 | 16.9 |
| 11.4 | 1.10 | 1.01 | 0.77 | 0.16 | 0.03 | 0.00 | 2.99 | 2.54 | 2.95 | 0.03 | 0.11 | -0.07 | 1.404 | 1.006 | 116.28 | 17.3 |
| 11.5 | 0.95 | 1.24 | 0.86 | 0.04 | -0.07 | -0.10 | 2.81 | 2.86 | 3.01 | 0.10 | 0.16 | -0.08 | 1.429 | 1.012 | 117.97 | 17.5 |
| 11.6 | 0.80 | 0.82 | 0.88 | -0.11 | -0.09 | 0.10 | 2.91 | 2.66 | 2.58 | 0.12 | 0.05 | -0.12 | 1.356 | 1.002 | 117.85 | 17.3 |
| 11.7 | 0.60 | 0.72 | 0.87 | -0.09 | -0.07 | 0.07 | 2.85 | 2.82 | 2.98 | -0.02 | -0.10 | -0.05 | 1.361 | 1.059 | 125.63 | 18.8 |
| 11.8 | 0.67 | 0.64 | 0.66 | -0.08 | 0.06 | 0.07 | 2.73 | 2.64 | 2.67 | -0.03 | -0.04 | -0.01 | 1.307 | 1.025 | 122.64 | 18.0 |
| 11.9 | 0.53 | 0.70 | 0.67 | -0.03 | 0.03 | 0.05 | 2.74 | 2.59 | 2.84 | -0.05 | -0.06 | 0.00 | 1.309 | 1.040 | 125.45 | 18.4 |
| 12.0 | 0.60 | 0.68 | 0.69 | 0.03 | 0.06 | 0.06 | 2.60 | 2.68 | 2.68 | -0.06 | -0.03 | 0.18 | 1.302 | 1.018 | 123.86 | 17.8 |
| 12.1 | 0.49 | 0.43 | 0.35 | 0.00 | -0.04 | -0.05 | 2.52 | 2.68 | 2.80 | -0.04 | 0.03 | 0.05 | 1.250 | 1.067 | 130.81 | 19.3 |
| 12.2 | 0.60 | 0.56 | 0.36 | 0.09 | -0.01 | -0.03 | 2.72 | 2.69 | 2.79 | -0.03 | 0.15 | 0.08 | 1.282 | 1.065 | 131.72 | 19.1 |
| 12.3 | 0.55 | 0.59 | 0.46 | -0.08 | 0.01 | -0.10 | 2.61 | 2.55 | 2.77 | 0.07 | -0.16 | -0.04 | 1.271 | 1.040 | 129.60 | 18.5 |
| 12.4 | 0.41 | 0.44 | 0.35 | 0.05 | 0.08 | 0.02 | 2.66 | 2.70 | 2.66 | -0.02 | 0.02 | -0.06 | 1.245 | 1.073 | 134.91 | 19.6 |
| 12.5 | 0.26 | 0.47 | 0.13 | 0.01 | 0.15 | 0.02 | 2.41 | 2.44 | 2.56 | -0.03 | 0.06 | 0.05 | 1.177 | 1.049 | 132.93 | 19.5 |
| 12.6 | 0.31 | 0.25 | 0.10 | -0.04 | -0.08 | -0.01 | 2.65 | 2.84 | 2.59 | -0.03 | 0.05 | -0.03 | 1.209 | 1.113 | 142.18 | 21.0 |
| 13.0 | 0.40 | 0.07 | 0.02 | 0.08 | 0.00 | 0.00 | 2.40 | 2.28 | 2.34 | 0.04 | -0.04 | 0.02 | 1.121 | 1.045 | 137.64 | 19.9 |
| 13.5 | 0.06 | 0.04 | 0.15 | -0.09 | 0.07 | -0.02 | 2.32 | 2.30 | 2.16 | 0.01 | -0.02 | -0.03 | 1.083 | 1.043 | 142.69 | 20.2 |
| 14.0 | -0.01 | 0.02 | -0.14 | -0.02 | -0.06 | 0.03 | 2.33 | 2.13 | 2.10 | 0.06 | 0.05 | -0.05 | 1.034 | 1.056 | 149.85 | 21.3 |
| 14.5 | -0.22 | -0.10 | -0.21 | -0.02 | -0.08 | 0.01 | 1.85 | 1.78 | 1.73 | 0.00 | 0.04 | -0.05 | 0.899 | 0.993 | 145.96 | 21.7 |
| 15.0 | -0.05 | -0.04 | -0.14 | 0.04 | -0.04 | -0.02 | 1.65 | 1.61 | 1.55 | -0.04 | 0.02 | -0.06 | 0.874 | 0.917 | 139.34 | 19.7 |
| 15.5 | -0.13 | -0.06 | -0.05 | 0.00 | 0.02 | 0.01 | 1.48 | 1.42 | 1.41 | 0.02 | 0.04 | -0.04 | 0.823 | 0.872 | 136.97 | 19.4 |
| 16.0 | -0.10 | -0.06 | -0.15 | -0.03 | -0.02 | -0.07 | 1.37 | 1.35 | 1.29 | 0.04 | 0.03 | -0.05 | 0.787 | 0.850 | 137.87 | 19.7 |
| 16.5 | -0.21 | -0.11 | -0.06 | 0.00 | -0.07 | -0.01 | 1.28 | 1.24 | 1.20 | 0.02 | 0.01 | 0.02 | 0.749 | 0.828 | 138.46 | 20.0 |
| 17.0 | -0.11 | -0.10 | -0.10 | -0.02 | 0.01 | -0.01 | 1.01 | 1.03 | 1.03 | 0.00 | 0.04 | -0.03 | 0.680 | 0.753 | 129.81 | 19.8 |
| 17.5 | -0.02 | -0.04 | 0.03 | 0.00 | 0.00 | 0.03 | 0.90 | 0.95 | 0.93 | 0.00 | 0.02 | 0.00 | 0.676 | 0.684 | 121.40 | 17.5 |
| 18.0 | 0.04 | 0.02 | 0.00 | -0.03 | -0.03 | 0.00 | 0.88 | 0.84 | 0.87 | 0.02 | -0.01 | -0.02 | 0.665 | 0.648 | 118.17 | 16.7 |
| 18.5 | 0.08 | 0.06 | 0.05 | -0.02 | 0.01 | 0.00 | 0.79 | 0.83 | 0.83 | 0.00 | -0.02 | -0.01 | 0.663 | 0.616 | 115.43 | 15.7 |
| 19.0 | 0.10 | 0.08 | 0.13 | 0.00 | 0.00 | -0.01 | 0.72 | 0.74 | 0.76 | 0.01 | -0.01 | 0.00 | 0.652 | 0.567 | 109.21 | 14.5 |
| 19.5 | 0.16 | 0.17 | 0.16 | 0.01 | 0.02 | 0.03 | 0.63 | 0.66 | 0.68 | -0.02 | 0.03 | -0.01 | 0.648 | 0.506 | 100.07 | 12.8 |
| 20.0 | 0.18 | 0.20 | 0.23 | 0.01 | 0.04 | 0.00 | 0.70 | 0.71 | 0.68 | -0.05 | 0.05 | 0.00 | 0.680 | 0.511 | 103.51 | 11.8 |
| 20.5 | 0.19 | 0.16 | 0.18 | 0.01 | -0.01 | -0.01 | 0.64 | 0.68 | 0.65 | 0.02 | 0.04 | -0.03 | 0.655 | 0.502 | 104.27 | 12.4 |
| 21.0 | 0.19 | 0.16 | 0.13 | -0.01 | -0.02 | 0.00 | 0.64 | 0.61 | 0.60 | 0.00 | 0.01 | 0.01 | 0.633 | 0.487 | 103.76 | 12.8 |
| 21.5 | 0.26 | 0.29 | 0.25 | 0.03 | -0.06 | -0.02 | 0.62 | 0.62 | 0.53 | 0.01 | -0.03 | -0.02 | 0.676 | 0.437 | 95.13 | 10.0 |
| 22.0 | 0.24 | 0.30 | 0.27 | -0.02 | 0.00 | 0.02 | 0.57 | 0.59 | 0.56 | 0.00 | -0.01 | -0.01 | 0.671 | 0.425 | 94.86 | 9.8 |
| 22.5 | 0.21 | 0.17 | 0.20 | 0.00 | -0.02 | 0.03 | 0.54 | 0.55 | 0.54 | 0.02 | -0.02 | -0.02 | 0.619 | 0.439 | 100.20 | 12.0 |
| 23.0 | 0.18 | 0.16 | 0.17 | -0.02 | 0.02 | 0.02 | 0.49 | 0.51 | 0.51 | -0.04 | -0.03 | -0.01 | 0.591 | 0.426 | 99.38 | 12.9 |
| 23.5 | 0.22 | 0.19 | 0.21 | 0.00 | 0.00 | 0.02 | 0.40 | 0.37 | 0.39 | -0.01 | -0.03 | 0.00 | 0.568 | 0.342 | 81.54 | 11.8 |
| 24.0 | 0.27 | 0.26 | 0.25 | 0.01 | 0.02 | 0.01 | 0.36 | 0.38 | 0.35 | -0.02 | 0.00 | 0.02 | 0.594 | 0.305 | 74.25 | 9.8 |

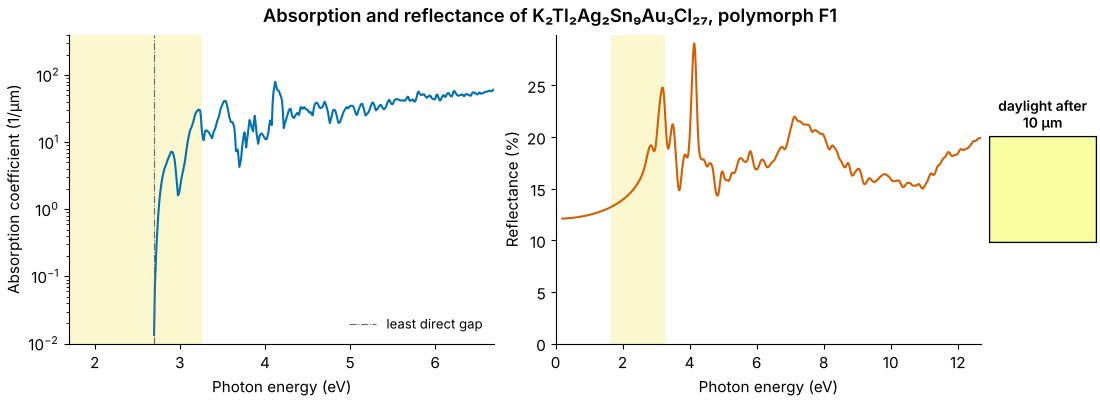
Ordering F1-6 (P1). The absorption coefficient of the mean permittivity (left), and the reflectance face on as a mean over polarisations, smoothed by 0.05 eV (middle), moved up by 0.56 eV to HSE06's gap. Yellow marks the visible range. The square is the colour of daylight after 10 µm of the crystal, with no loss to reflection.

Daylight that has passed 10 µm of the crystal has the CIELAB coordinates L* 100, a* -20, b* 47, which is yellow-green. With no shift it has L* 63, a* 74, b* 108, which is orange. Daylight and the eye are the CIE's standards, D65 and the observer of 1931.

These are the most prominent peaks of the mean ε₂ between bands below 13 eV, after smoothing by 0.1 eV. The shares are those of the transitions within 0.25 eV of each, by the shells on which they start and end.

| Energy (eV) | ε₂ | Largest shares |
| --- | --- | --- |
| 3.48 | 3.18 | Cl p → Sn s 12% and Cl p → Cl p 10% |
| 4.14 | 4.06 | Cl p → Sn p 9% and Cl p → Cl p 9% |
| 7.16 | 4.35 | Cl p → Sn p 22%, Cl p → Cl p 10% and Ag d → Sn p 8% |

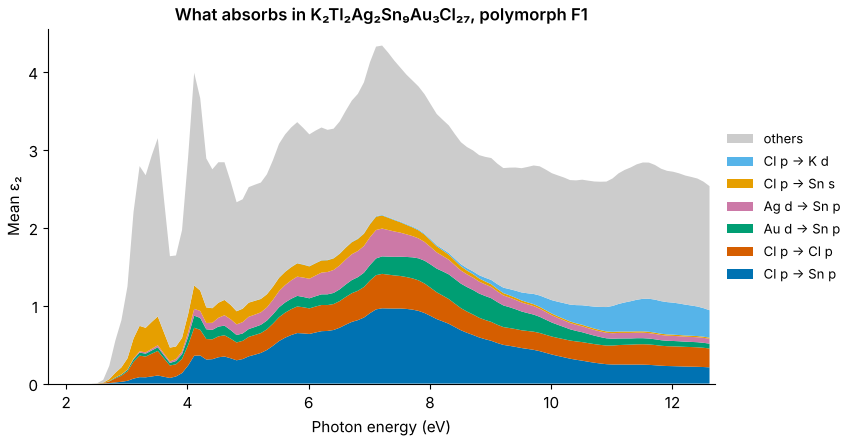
Ordering F1-6 (P1). The mean ε₂, moved up by 0.56 eV to HSE06's gap, smoothed by 0.1 eV and split by the shells on which its transitions start and end. The shares are those at the coarser mesh's points, by the states' weights in the atoms' spheres.

#### Energy loss and films

A fast electron loses energy in proportion to −Im(1/ε), which peaks at a plasmon, where ε₁ passes through zero. A peak at which ε₁ stays far from zero comes from transitions between bands, and the main plasmon can lie above the range shown. Local fields, which are left out, move such peaks, and transitions above 30 eV count here only by their static part. The curve is highest near the end of its range, and isn't reliable there, since local fields can damp such a rise strongly and the calculated bands are running out.

A free-standing film of thickness d passes the share |(1 − r²) e^(iδ) / (1 − r² e^(2iδ))|² of the light, with r = (√ε − 1)/(√ε + 1) and δ = 2π √ε d/λ. The table gives it in %, for the mean permittivity.

| Wavelength (nm) | 50 nm | 200 nm | 1000 nm |
| --- | --- | --- | --- |
| 193 | 6.4 | 0.0 | 0.0 |
| 248 | 14.3 | 0.1 | 0.0 |
| 355 | 11.8 | 0.1 | 0.0 |
| 405 | 41.0 | 20.9 | 0.3 |
| 486 | 52.3 | 95.4 | 56.6 |
| 589 | 60.3 | 56.4 | 56.4 |
| 656 | 64.7 | 65.2 | 61.6 |
| 1064 | 81.8 | 80.1 | 98.4 |
| 1550 | 90.3 | 61.3 | 69.2 |
| 2500 | 96.0 | 68.0 | 67.2 |

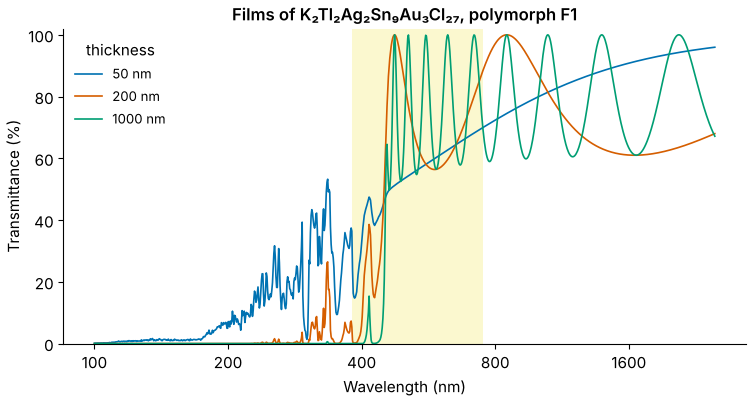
Ordering F1-6 (P1). The transmittance of free-standing films of fine grains, with their interference fringes, moved up by 0.56 eV to HSE06's gap. Yellow marks the visible range.

#### Refractive index

Under the gap the principal indices are the roots of the tensor's eigenvalues, and the birefringence is the greatest less the least. The lattice's part, which lowers the index in the infrared, is left out.

| Wavelength (nm) | Least | Middle | Greatest | Mean | Birefringence |
| --- | --- | --- | --- | --- | --- |
| 486 | 2.250 | 2.366 | 2.403 | 2.340 | 0.153 |
| 589 | 2.133 | 2.241 | 2.253 | 2.209 | 0.120 |
| 656 | 2.103 | 2.203 | 2.213 | 2.173 | 0.110 |
| 1064 | 2.043 | 2.125 | 2.135 | 2.101 | 0.091 |
| 1550 | 2.027 | 2.104 | 2.114 | 2.082 | 0.086 |
| 2500 | 2.019 | 2.093 | 2.103 | 2.072 | 0.084 |
| 5000 | 2.015 | 2.088 | 2.098 | 2.067 | 0.083 |

The Abbe number is (n₅₈₉ − 1)/(n₄₈₆ − n₆₅₆) = 1.2091/0.16673 = 7. Infrared phonons and excitons, which are missing, would both lower it.

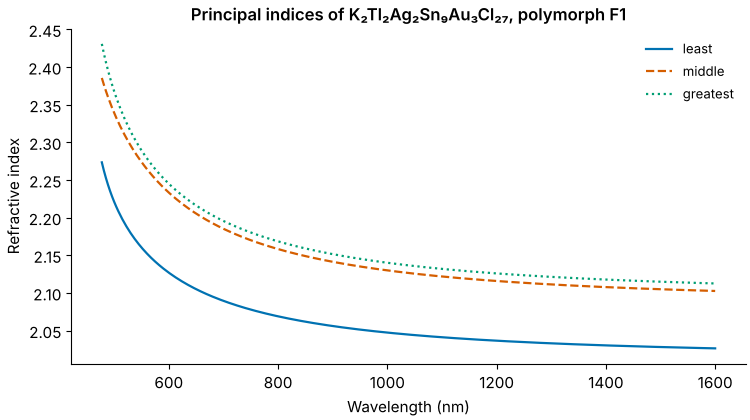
Ordering F1-6 (P1). The three principal refractive indices where the crystal doesn't absorb by direct transitions, moved up by 0.56 eV to HSE06's gap. The lattice's part is left out.

Up to 2.02 eV the mean permittivity fits Sellmeier's form n² = 2.7863 + 1.4827 λ²/(λ² − 0.10116), with λ in µm, and misses by 3.8e-04 as a root mean square. From it come the group index, n − λ dn/dλ, and the dispersion of the group velocity, λ³/(2πc²) d²n/dλ². The lattice's part, which turns the dispersion negative in the infrared, is left out.

| Wavelength (nm) | Index | Group index | Dispersion (fs²/mm) |
| --- | --- | --- | --- |
| 656 | 2.174 | 2.448 | 1306 |
| 1064 | 2.101 | 2.177 | 481 |
| 1550 | 2.082 | 2.115 | 283 |
| 2500 | 2.072 | 2.084 | 162 |

#### Excitons

The band structure's run gave the edges' curvatures along x, y and z, as inverse masses in units of the free electron's: 0.042, 0.903, 0.861 for holes and 0.451, 0.409, 0.262 for electrons. Their means are 0.602 and 0.374, so the reduced mass is μ = 1/(0.602 + 0.374) = 1.025. With the electronic permittivity ε = 4.27, the hydrogen model binds an exciton by 13.606 eV × μ/ε² = 765 meV, at a radius of 0.529 Å × ε/μ = 2.2 Å. That radius is under 8 Å, the least at which the model is trusted here, so the number only says that the exciton is tightly bound.

#### As a solar absorber

A film of thickness d with a mirror behind it absorbs the share 1 − exp(−2αd) of each energy in the standard spectrum AM1.5G (ASTM G173, 1000 W/m²), which gives its short-circuit current J. Its dark current is taken as the emission of a perfect absorber with its gap of 2.6971 eV, without spin–orbit coupling, at 300 K: J₀ = 2πq (kT)³ (x² + 2x + 2) exp(−x)/(h³c²) = 1.49e-39 mA/cm², with q the electron's charge and x the gap over kT. So a weak edge lowers the current, and isn't allowed to raise the open-circuit voltage, V = kT ln(J/J₀ + 1)/q. The efficiency is the greatest power on the diode's curve, J × V × the fill factor, over the sunlight's. All the sunlight above the gap would give 4.0 mA/cm² and 8.9%, which is Shockley and Queisser's limit. Defects, reflection and transport are left out.

| Thickness (nm) | J (mA/cm²) | Share of the light above the gap (%) | V (V) | Fill factor | Efficiency (%) |
| --- | --- | --- | --- | --- | --- |
| 50 | 1.83 | 45 | 2.327 | 0.939 | 4.0 |
| 100 | 2.48 | 61 | 2.335 | 0.940 | 5.4 |
| 200 | 3.04 | 75 | 2.340 | 0.940 | 6.7 |
| 500 | 3.52 | 87 | 2.344 | 0.940 | 7.7 |
| 1000 | 3.70 | 92 | 2.345 | 0.940 | 8.2 |
| 2000 | 3.81 | 95 | 2.346 | 0.940 | 8.4 |
| 5000 | 3.91 | 97 | 2.346 | 0.940 | 8.6 |

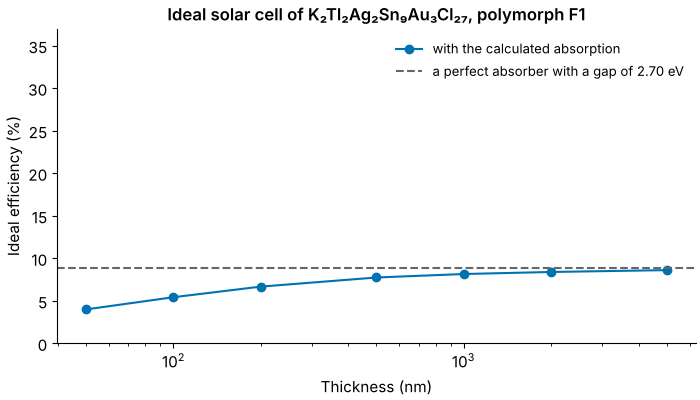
Ordering F1-6 (P1). An ideal solar cell's efficiency against the film's thickness, with two passes of the light and a perfect absorber's dark current.

#### Error bars

Each value was found again from the coarser mesh's spectrum, and with the gap raised by its own error bar. Its error bar is the root of the sum of the two changes' squares. That covers the sampling of the Brillouin zone alone, and not along a₃, where both meshes have the same count. The last column has each value with r²SCAN+rVV10's own gap, and so shows how much it hangs on the functional. Neither covers excitons, local fields or the lattice's motion.

|  | Finer mesh | Coarser mesh | Gap raised by its error bar | ± | With no shift |
| --- | --- | --- | --- | --- | --- |
| Mean electronic permittivity after the shift | 4.269 | 4.262 | 4.257 | 0.014 | 4.590 |
| Least principal permittivity | 4.056 | 4.050 | 4.046 | 0.012 | 4.335 |
| Greatest principal permittivity | 4.395 | 4.386 | 4.382 | 0.016 | 4.742 |
| Mean index at 589 nm | 2.2091 | 2.2078 | 2.2032 | 0.0060 | – |
| Birefringence at 589 nm without local fields | 0.1201 | 0.1205 | 0.1188 | 0.0014 | – |
| Abbe number | 7.3 | 7.2 | 7.5 | 0.3 | – |
| Energy at which absorption first reaches 1 per µm (eV) | 2.751 | 2.747 | 2.774 | 0.023 | 2.197 |
| Absorption 0.5 eV above the least direct gap (1/µm) | 28.48 | 25.89 | 28.69 | 2.59 | 23.30 |
| Absorption 1 eV above the least direct gap (1/µm) | 4.72 | 6.22 | 4.92 | 1.52 | 3.98 |
| Ideal solar efficiency of a 500 nm film (%) | 7.75 | 7.92 | 7.39 | 0.40 | 17.84 |
| Ideal solar efficiency of a 2 µm film (%) | 8.40 | 8.47 | 8.01 | 0.39 | 19.09 |
| Solar limit of a perfect absorber with the same gap (%) | 8.88 | 8.88 | 8.45 | 0.42 | 19.92 |
| Reflectance at 589 nm (%) | 14.19 | 14.17 | 14.11 | 0.09 | 17.53 |

The error bar of HSE06's gaps is the 0.0235 eV between its two meshes, and covers the mesh alone.

### Means over the orderings

The weights are scaled to add to one: 0.836 and 0.164. The spread is the weighted standard deviation, and the error bar is the weighted mean of the orderings' own.

|  | F1-1 (P1) | F1-6 (P1) | Weighted mean | Spread |
| --- | --- | --- | --- | --- |
| Gap in r²SCAN+rVV10 (eV) | 2.19 | 2.14 | 2.19 | 0.02 |
| Least direct gap in r²SCAN+rVV10 (eV) | 2.19 | 2.14 | 2.19 | 0.02 |
| Gap in HSE06 (eV) | 2.76 | 2.70 | 2.75 ± 0.02 | 0.02 |
| Least direct gap after the shift (eV) | 2.76 | 2.70 | 2.75 ± 0.02 | 0.02 |
| Change of the gap by spin–orbit coupling (eV) | -0.02 | -0.02 | -0.02 | 0.00 |
| Gap in HSE06 with r²SCAN's spin–orbit change (eV) | 2.74 | 2.68 | 2.73 ± 0.02 | 0.02 |
| Mean electronic permittivity after the shift | 4.22 | 4.27 | 4.23 ± 0.01 | 0.02 |
| Most that the missing bands could add to it, by the sum rule | 0.33 | 0.33 | 0.33 | 0.00 |
| Least principal permittivity | 3.99 | 4.06 | 4.00 ± 0.01 | 0.02 |
| Greatest principal permittivity | 4.34 | 4.40 | 4.35 ± 0.01 | 0.02 |
| Mean permittivity with no shift | 4.53 | 4.59 | 4.54 | 0.02 |
| Mean index at 589 nm | 2.190 | 2.209 | 2.193 ± 0.006 | 0.007 |
| Birefringence at 589 nm without local fields | 0.123 | 0.120 | 0.123 ± 0.002 | 0.001 |
| Abbe number | 8 | 7 | 8 ± 1 | 0 |
| Energy at which absorption first reaches 1 per µm (eV) | 2.82 | 2.75 | 2.81 ± 0.02 | 0.03 |
| Absorption 0.5 eV above the least direct gap (1/µm) | 30.7 | 28.5 | 30.3 ± 1.3 | 0.8 |
| Absorption 1 eV above the least direct gap (1/µm) | 8.2 | 4.7 | 7.7 ± 2.4 | 1.3 |
| Exciton's radius in the hydrogen model (Å) | 2.2 | 2.2 | 2.2 | 0.0 |
| Ideal solar efficiency of a 500 nm film (%) | 6.7 | 7.7 | 6.9 ± 0.3 | 0.4 |
| Ideal solar efficiency of a 2 µm film (%) | 7.3 | 8.4 | 7.5 ± 0.4 | 0.4 |
| Solar limit of a perfect absorber with the same gap (%) | 7.7 | 8.9 | 7.9 ± 0.4 | 0.4 |
| Reflectance at 589 nm (%) | 13.9 | 14.2 | 14.0 ± 0.1 | 0.1 |

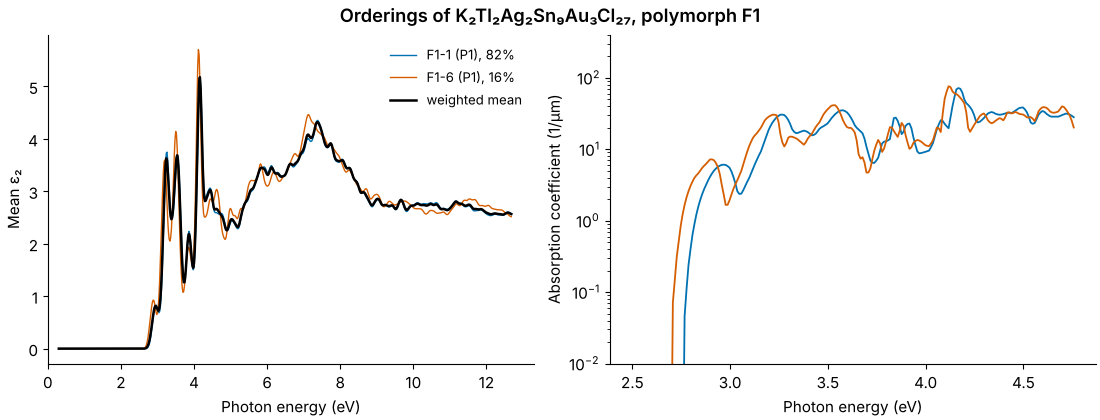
The mean ε₂ of each ordering, with the weight that it stands for at 300 K, and their weighted mean, smoothed by 0.05 eV (left), and each one's absorption near its edge (right). Any shift is each ordering's own.

### Limits

The shift rests on HSE06. Another hybrid can give another gap, which the error bars don't cover.

The exciton's radius is too small for the hydrogen model, so its binding is only a rough size.

Local fields differ between the axes, so they can change the birefringence by far more than its error bar here. A self-consistent response to a field includes them, and this spectrum doesn't.



Further known sources of error: the limited number of empty bands.

## Carrier masses of K2Tl2Ag2Sn9Au3Cl27 (F1)

The bands are VASP's, in r²SCAN, with a Hubbard U where the polymorph has one.

The values are those of one ordering, F1-1, which stands for 82% of the polymorph at 300 K. The other orderings are left out, and so is the scattering by disorder.

### The bands

The cell, in Å, is the one relaxed in r²SCAN+rVV10, with 45 atoms. Tensors below are in its Cartesian frame, directions in square brackets are the nearest short multiples of its vectors, within 8°, and k-points are fractions of its reciprocal vectors.

```
   10.2400     0.0475     0.0751
    1.6508    10.4518    -0.0640
    0.2828     3.9614    12.1652
```

The density was found in r²SCAN without spin–orbit coupling, in VASP, with plane waves to 500 eV on a 3×3×2 mesh. rVV10, which serves the forces, is left out. The last run stopped on the change in energy, with the density's residual still at 0.021.

VASP printed these iterations, with the energy, its change and the residuals:

```
       N       E                     dE             d eps       ncg     rms          rms(c)
DAV:   1    -0.746693877277E+03   -0.74669E+03   -0.84295E+00  9200   0.166E+01    0.426E+00
DAV:   2    -0.746749936073E+03   -0.56059E-01   -0.16068E+00 10616   0.107E+01    0.510E+00
DAV:   3    -0.746763406461E+03   -0.13470E-01   -0.19699E-01 10800   0.292E+00    0.486E+00
DAV:   4    -0.746771548438E+03   -0.81420E-02   -0.55610E-02  8592   0.315E+00    0.309E+00
DAV:   5    -0.746781298081E+03   -0.97496E-02   -0.19176E-01 10304   0.341E+00    0.140E+00
DAV:   6    -0.746775981772E+03    0.53163E-02   -0.79951E-02 10528   0.217E+00    0.118E+00
DAV:   7    -0.746773741747E+03    0.22400E-02   -0.12475E-02  9048   0.944E-01    0.102E+00
DAV:   8    -0.746772957175E+03    0.78457E-03   -0.30005E-03  7880   0.499E-01    0.833E-01
DAV:   9    -0.746768214304E+03    0.47429E-02   -0.86508E-03  7584   0.132E+00    0.307E-01
DAV:  10    -0.746769983289E+03   -0.17690E-02   -0.20177E-02  9120   0.365E-01    0.278E-01
DAV:  11    -0.746769843680E+03    0.13961E-03   -0.13600E-03  6944   0.315E-01    0.248E-01
DAV:  12    -0.746769970640E+03   -0.12696E-03   -0.43912E-04  4896   0.253E-01    0.215E-01
DAV:  13    -0.746769966777E+03    0.38631E-05   -0.84293E-05  3616   0.110E-01
   1 F= -.74676997E+03 E0= -.74676997E+03  d E =-.170866E-39
```

Transport needs the bands' slopes within a few kT of each edge, which a uniform mesh smooths over where a valley is narrow. So the levels were found on a 4×4×4 mesh, and its spacing was then halved, up to three times, wherever a band bends sharply near an edge. That gave 62 distinct k-points, 36 of them on the uniform mesh. 12 valence and 5 conduction bands come within 1.2 eV of the edges, and BoltzTraP2 fitted each by a Fourier series that reaches 90 Å in real space. The density, the levels and the fit took 16418 s on 16 CPUs (AMD EPYC).

These are the levels in eV that VASP returned at those k-points, beginning with the nearest to either edge. V1 is the highest valence level and C1 the lowest conduction level.

| k | V3 | V2 | V1 | C1 | C2 | C3 |
| --- | --- | --- | --- | --- | --- | --- |
| (0, 0, 0.5) | 0.8345 | 0.9060 | 1.2427 | 3.4465 | 3.6547 | 4.1411 |
| (0.125, 0, 0.5) | 0.8301 | 0.8954 | 1.2423 | 3.4553 | 3.6677 | 4.1342 |
| (0.25, 0, 0.5) | 0.8190 | 0.8706 | 1.2413 | 3.4776 | 3.6976 | 4.1164 |
| (0.375, 0, 0.5) | 0.8132 | 0.8462 | 1.2400 | 3.5018 | 3.7246 | 4.0972 |
| (0.5, 0, 0.5) | 0.8145 | 0.8357 | 1.2394 | 3.5125 | 3.7349 | 4.0888 |
| (0, 0, 0.375) | 0.8331 | 0.9054 | 1.2272 | 3.4500 | 3.6641 | 4.1389 |
| (0.125, 0, 0.375) | 0.8390 | 0.8962 | 1.2290 | 3.4532 | 3.6843 | 4.1357 |
| (0, 0.125, 0.5) | 0.8394 | 0.9089 | 1.2246 | 3.4533 | 3.6699 | 4.1484 |
| (0, 0.125, −0.375) | 0.8389 | 0.9083 | 1.2162 | 3.4577 | 3.6711 | 4.1447 |
| (0, 0, 0.25) | 0.8311 | 0.9039 | 1.1880 | 3.4587 | 3.6865 | 4.1331 |
| (0.125, −0.125, 0.375) | 0.8394 | 0.8959 | 1.2197 | 3.4591 | 3.6910 | 4.1399 |
| (0.25, 0, 0.375) | 0.8328 | 0.8753 | 1.2296 | 3.4704 | 3.7200 | 4.1197 |
| (0.375, 0, 0.375) | 0.8201 | 0.8550 | 1.2285 | 3.4926 | 3.7482 | 4.0997 |
| (0.125, −0.125, 0.5) | 0.8324 | 0.8955 | 1.2261 | 3.4608 | 3.6830 | 4.1400 |
| (0.5, 0, 0.375) | 0.8138 | 0.8415 | 1.2265 | 3.5074 | 3.7504 | 4.0896 |
| (0.125, 0, −0.375) | 0.8198 | 0.8936 | 1.2254 | 3.4628 | 3.6703 | 4.1289 |
| (0.125, 0.125, 0.5) | 0.8357 | 0.9016 | 1.2213 | 3.4631 | 3.6829 | 4.1446 |
| (0.375, 0, −0.375) | 0.8078 | 0.8450 | 1.2250 | 3.5047 | 3.7284 | 4.0952 |
| (0.25, −0.125, 0.5) | 0.8178 | 0.8706 | 1.2247 | 3.4828 | 3.7120 | 4.1236 |
| (0.25, 0, −0.375) | 0.8069 | 0.8675 | 1.2246 | 3.4856 | 3.6967 | 4.1114 |
| (0.25, 0, 0.25) | 0.8367 | 0.8800 | 1.1953 | 3.4678 | 3.7527 | 4.1176 |
| (0.375, −0.125, 0.5) | 0.8170 | 0.8464 | 1.2213 | 3.5070 | 3.7388 | 4.1079 |
| (0.25, −0.125, 0.375) | 0.8238 | 0.8735 | 1.2195 | 3.4753 | 3.7253 | 4.1226 |
| (0, 0.25, 0.5) | 0.8537 | 0.9181 | 1.1786 | 3.4710 | 3.7062 | 4.1464 |
| (0.25, 0.125, 0.5) | 0.8284 | 0.8774 | 1.2181 | 3.4849 | 3.7135 | 4.1297 |
| (0.125, 0.125, −0.375) | 0.8256 | 0.8996 | 1.2111 | 3.4711 | 3.6776 | 4.1357 |
| (0.5, 0.125, 0.5) | 0.8200 | 0.8383 | 1.2180 | 3.5176 | 3.7502 | 4.1029 |
| (0, 0, 0) | 0.8370 | 0.9012 | 1.1268 | 3.4717 | 3.7176 | 4.1238 |
| (0.375, 0.125, 0.5) | 0.8216 | 0.8517 | 1.2167 | 3.5077 | 3.7411 | 4.1121 |
| (0.375, −0.125, 0.375) | 0.8122 | 0.8498 | 1.2158 | 3.4978 | 3.7517 | 4.1023 |
| (0.5, 0.125, −0.375) | 0.8105 | 0.8351 | 1.2109 | 3.5131 | 3.7544 | 4.0932 |
| (0.25, 0, 0) | 0.8164 | 0.8758 | 1.1380 | 3.4788 | 3.7734 | 4.1076 |
| (0.375, 0.125, −0.375) | 0.8055 | 0.8442 | 1.2075 | 3.5110 | 3.7348 | 4.1005 |
| (0.25, 0.125, −0.375) | 0.8104 | 0.8723 | 1.2074 | 3.4929 | 3.7043 | 4.1179 |
| (0, 0.25, 0.25) | 0.8699 | 0.9097 | 1.1195 | 3.4833 | 3.7350 | 4.1183 |
| (0.5, 0, 0) | 0.8053 | 0.8723 | 1.1478 | 3.4840 | 3.8427 | 4.0837 |
| (0, 0.25, −0.25) | 0.8470 | 0.9160 | 1.1476 | 3.4842 | 3.7090 | 4.1533 |
| (0.25, −0.25, 0.25) | 0.8289 | 0.8751 | 1.1496 | 3.4874 | 3.7702 | 4.1329 |
| (0.25, 0, −0.25) | 0.8075 | 0.8665 | 1.1881 | 3.4892 | 3.7170 | 4.1083 |
| (0.5, 0, 0.25) | 0.8106 | 0.8551 | 1.1948 | 3.4967 | 3.7876 | 4.0896 |
| (0.25, −0.25, 0) | 0.8367 | 0.8760 | 1.0938 | 3.4953 | 3.7979 | 4.1111 |
| (0, 0.25, 0) | 0.8477 | 0.9108 | 1.0856 | 3.4974 | 3.7368 | 4.1242 |
| (0.25, 0.25, 0.25) | 0.8362 | 0.8880 | 1.1127 | 3.4980 | 3.7982 | 4.1159 |
| (0.25, −0.25, 0.5) | 0.8307 | 0.8797 | 1.1754 | 3.4987 | 3.7474 | 4.1279 |
| (0, 0.5, 0.5) | 0.8761 | 0.9463 | 1.0996 | 3.4989 | 3.7546 | 4.1057 |
| (0.25, 0.25, 0.5) | 0.8385 | 0.8891 | 1.1676 | 3.5016 | 3.7503 | 4.1423 |
| (0.25, −0.25, −0.25) | 0.8571 | 0.8834 | 1.1207 | 3.5069 | 3.7733 | 4.1069 |
| (0, 0.5, 0.25) | 0.8749 | 0.9449 | 1.0589 | 3.5107 | 3.7552 | 4.1332 |
| (0.25, 0.25, 0) | 0.8125 | 0.8701 | 1.0734 | 3.5107 | 3.7855 | 4.1034 |
| (0.5, 0.25, 0) | 0.7931 | 0.8565 | 1.0796 | 3.5110 | 3.8482 | 4.0855 |
| (0.25, 0.25, −0.25) | 0.8110 | 0.8761 | 1.1327 | 3.5135 | 3.7415 | 4.1257 |
| (0.5, 0.25, −0.25) | 0.8045 | 0.8329 | 1.1361 | 3.5192 | 3.7994 | 4.1029 |
| (0.25, 0.5, 0.25) | 0.8480 | 0.8838 | 1.0540 | 3.5193 | 3.8119 | 4.1219 |
| (0, 0.5, 0) | 0.8536 | 0.9413 | 1.0225 | 3.5211 | 3.7579 | 4.1659 |
| (0.5, 0.25, 0.25) | 0.8362 | 0.8681 | 1.1130 | 3.5215 | 3.8383 | 4.1004 |
| (0.5, 0.25, 0.5) | 0.8348 | 0.8496 | 1.1650 | 3.5318 | 3.7863 | 4.1219 |
| (0.25, 0.5, 0) | 0.8450 | 0.8705 | 1.0103 | 3.5258 | 3.8121 | 4.1411 |
| (0.25, 0.5, 0.5) | 0.8533 | 0.9074 | 1.0927 | 3.5262 | 3.7972 | 4.1122 |
| (0.25, 0.5, −0.25) | 0.8515 | 0.9059 | 1.0498 | 3.5339 | 3.7954 | 4.1298 |
| (0.5, 0.5, 0) | 0.8021 | 0.8429 | 1.0016 | 3.5363 | 3.8604 | 4.1133 |
| (0.5, 0.5, 0.25) | 0.8285 | 0.8608 | 1.0467 | 3.5460 | 3.8466 | 4.1130 |
| (0.5, 0.5, 0.5) | 0.8471 | 0.8731 | 1.0862 | 3.5557 | 3.8332 | 4.1147 |

BoltzTraP2 returned 1.2426 eV for the valence band's top and 3.4465 eV for the conduction band's bottom. Their difference is a gap of 2.204 eV, against 2.195 eV in the run that relaxed the cell, which had rVV10 and other settings. A semilocal gap is too narrow, and a hybrid functional widens it by mixing in exact exchange. In separate runs in our DFT code, the dielectric-dependent hybrid of r²SCAN made this state's gap 1.440 eV wider than r²SCAN did, so for transport the two sides were moved that much further apart. That matters only for carriers that heat excites across it, and leaves the masses as they are.

A series can swing between its points, so 32 further k-points beside the edges were calculated and kept out of the fit:

| k | V1 calculated | V1 fitted | C1 calculated | C1 fitted |
| --- | --- | --- | --- | --- |
| (0.018, −0.007, 0.011) | 1.1271 | 1.1272 | 3.4717 | 3.4716 |
| (0.013, 0.039, −0.028) | 1.1272 | 1.1276 | 3.4727 | 3.4726 |
| (−0.048, 0.024, 0.071) | 1.1322 | 1.1326 | 3.4721 | 3.4719 |
| (−0.088, 0.102, −0.057) | 1.1321 | 1.1331 | 3.4736 | 3.4736 |
| (0.018, −0.007, 0.261) | 1.1929 | 1.1929 | 3.4570 | 3.4570 |
| (0.013, 0.039, 0.222) | 1.1731 | 1.1731 | 3.4606 | 3.4609 |
| (−0.048, 0.024, 0.321) | 1.2092 | 1.2091 | 3.4568 | 3.4569 |
| (−0.088, 0.102, 0.193) | 1.1522 | 1.1526 | 3.4731 | 3.4730 |
| (0.018, −0.007, −0.489) | 1.2425 | 1.2425 | 3.4468 | 3.4468 |
| (0.013, 0.039, 0.472) | 1.2394 | 1.2394 | 3.4473 | 3.4473 |
| (−0.048, 0.024, −0.429) | 1.2383 | 1.2383 | 3.4480 | 3.4480 |
| (−0.088, 0.102, 0.443) | 1.2254 | 1.2254 | 3.4567 | 3.4569 |
| (0.018, 0.243, −0.489) | 1.1819 | 1.1820 | 3.4704 | 3.4703 |
| (0.013, 0.289, 0.472) | 1.1586 | 1.1576 | 3.4777 | 3.4779 |
| (−0.048, 0.274, −0.429) | 1.1701 | 1.1694 | 3.4759 | 3.4761 |
| (−0.088, 0.352, 0.443) | 1.1281 | 1.1269 | 3.4926 | 3.4930 |
| (0.268, −0.007, 0.261) | 1.1998 | 1.1998 | 3.4698 | 3.4698 |
| (0.263, 0.039, 0.222) | 1.1797 | 1.1798 | 3.4713 | 3.4715 |
| (0.202, 0.024, 0.321) | 1.2129 | 1.2129 | 3.4626 | 3.4627 |
| (0.162, 0.102, 0.193) | 1.1509 | 1.1515 | 3.4698 | 3.4702 |
| (0.268, −0.007, −0.489) | 1.2409 | 1.2409 | 3.4820 | 3.4820 |
| (0.263, 0.039, 0.472) | 1.2373 | 1.2373 | 3.4794 | 3.4794 |
| (0.202, 0.024, −0.429) | 1.2347 | 1.2347 | 3.4733 | 3.4733 |
| (0.162, 0.102, 0.443) | 1.2221 | 1.2222 | 3.4639 | 3.4640 |
| (−0.482, −0.007, 0.261) | 1.1978 | 1.1978 | 3.4989 | 3.4989 |
| (−0.487, 0.039, 0.222) | 1.1820 | 1.1819 | 3.4957 | 3.4958 |
| (0.452, 0.024, 0.321) | 1.2126 | 1.2126 | 3.4991 | 3.4991 |
| (0.412, 0.102, 0.193) | 1.1575 | 1.1575 | 3.4918 | 3.4922 |
| (−0.482, −0.007, −0.489) | 1.2392 | 1.2392 | 3.5121 | 3.5121 |
| (−0.487, 0.039, 0.472) | 1.2361 | 1.2361 | 3.5127 | 3.5127 |
| (0.452, 0.024, −0.429) | 1.2344 | 1.2344 | 3.5111 | 3.5111 |
| (0.412, 0.102, 0.443) | 1.2195 | 1.2194 | 3.5078 | 3.5078 |

Over all the bands, weighted by how near each level is to its edge, the root mean square miss is 0.3 meV. The series doesn't overshoot the calculated edges.

### Valleys and band edges

A valley is a minimum of a band's distance from the gap. Minima with a barrier of under 15 meV between them count as one valley, which is placed at a point of symmetry if it holds one, and its depth is that of its lowest point. These lie within 0.3 eV of their edge. Copies are those that symmetry makes, less any that are joined in that way, and more copies or bands hold more carriers at the same energy.

| Carriers | k | Depth (eV) | Copies | Bands |
| --- | --- | --- | --- | --- |
| holes | (0, 0, 0.5) | 0.000 | 1 | 1 |
| holes | (0, 0.5, 0.5) | 0.296 | 1 | 1 |
| electrons | (0, 0, 0.5) | 0.000 | 1 | 1 |
| electrons | (0, 0, 0.5) | 0.208 | 1 | 1 |

The highest valence band is 0.24 eV wide among the calculated points, and the lowest conduction band 0.11 eV.

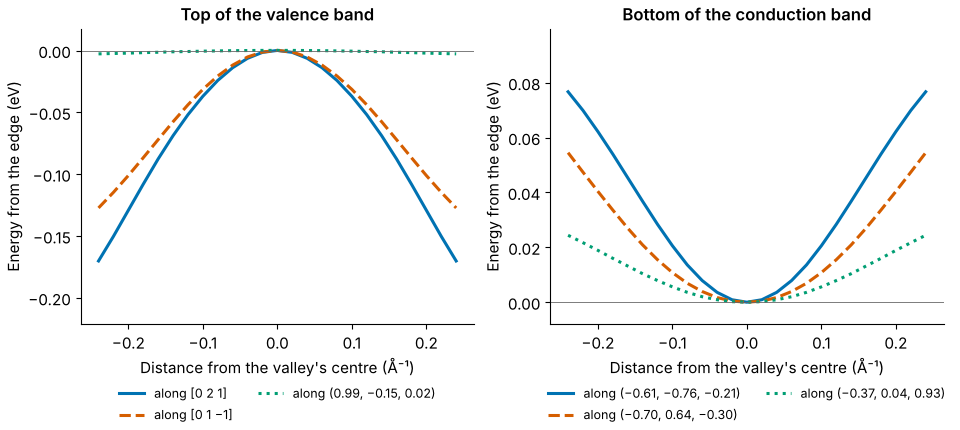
The interpolated bands of K2Tl2Ag2Sn9Au3Cl27 (F1) near each edge, in r²SCAN, along the three principal axes of that side's conductivity. Thick lines are the band at the edge, and thin ones any of the next three that come into view. The two panels have their own scales.

The band at the holes' edge, in eV from that edge, through k = (0, 0, 0.5):

| Distance (Å⁻¹) | Along [0 2 1] | Along [0 1 −1] | Along (0.99, −0.15, 0.02) |
| --- | --- | --- | --- |
| −0.24 | −0.1702 | −0.1273 | −0.0027 |
| −0.22 | −0.1503 | −0.1147 | −0.0024 |
| −0.20 | −0.1292 | −0.1011 | −0.0021 |
| −0.18 | −0.1081 | −0.0867 | −0.0017 |
| −0.16 | −0.0877 | −0.0721 | −0.0014 |
| −0.14 | −0.0689 | −0.0576 | −0.0010 |
| −0.12 | −0.0519 | −0.0439 | −0.0008 |
| −0.10 | −0.0370 | −0.0314 | −0.0005 |
| −0.08 | −0.0242 | −0.0206 | −0.0003 |
| −0.06 | −0.0139 | −0.0118 | −0.0001 |
| −0.04 | −0.0063 | −0.0052 | 0.0000 |
| −0.02 | −0.0015 | −0.0012 | 0.0001 |
| 0.00 | 0.0001 | 0.0001 | 0.0001 |
| 0.02 | −0.0015 | −0.0012 | 0.0001 |
| 0.04 | −0.0063 | −0.0052 | 0.0000 |
| 0.06 | −0.0139 | −0.0118 | −0.0001 |
| 0.08 | −0.0242 | −0.0206 | −0.0003 |
| 0.10 | −0.0370 | −0.0314 | −0.0005 |
| 0.12 | −0.0519 | −0.0439 | −0.0008 |
| 0.14 | −0.0689 | −0.0576 | −0.0010 |
| 0.16 | −0.0877 | −0.0721 | −0.0014 |
| 0.18 | −0.1081 | −0.0867 | −0.0017 |
| 0.20 | −0.1292 | −0.1011 | −0.0021 |
| 0.22 | −0.1503 | −0.1147 | −0.0024 |
| 0.24 | −0.1702 | −0.1273 | −0.0027 |

Its rise is its mean move away from the gap at ±0.04 Å⁻¹, and a parabola has m/mₑ = 3.81 eV Å² × k² over that rise. These masses are the fitted series' at this one point, and the next section's average over all the warm carriers.

| Along | Rise (meV) | Mass (mₑ) |
| --- | --- | --- |
| [0 2 1] | 6.40 | 0.95 |
| [0 1 −1] | 5.30 | 1.2 |
| (0.99, −0.15, 0.02) | 0.10 | flat |

The band at the electrons' edge, in eV from that edge, through k = (0, 0, 0.5):

| Distance (Å⁻¹) | Along (−0.61, −0.76, −0.21) | Along (−0.70, 0.64, −0.30) | Along (−0.37, 0.04, 0.93) |
| --- | --- | --- | --- |
| −0.24 | 0.0767 | 0.0545 | 0.0244 |
| −0.22 | 0.0699 | 0.0474 | 0.0217 |
| −0.20 | 0.0622 | 0.0404 | 0.0189 |
| −0.18 | 0.0540 | 0.0336 | 0.0160 |
| −0.16 | 0.0454 | 0.0270 | 0.0132 |
| −0.14 | 0.0368 | 0.0209 | 0.0104 |
| −0.12 | 0.0284 | 0.0155 | 0.0079 |
| −0.10 | 0.0206 | 0.0108 | 0.0056 |
| −0.08 | 0.0136 | 0.0069 | 0.0036 |
| −0.06 | 0.0079 | 0.0039 | 0.0020 |
| −0.04 | 0.0036 | 0.0017 | 0.0009 |
| −0.02 | 0.0009 | 0.0004 | 0.0002 |
| 0.00 | 0.0000 | 0.0000 | 0.0000 |
| 0.02 | 0.0009 | 0.0004 | 0.0002 |
| 0.04 | 0.0036 | 0.0017 | 0.0009 |
| 0.06 | 0.0079 | 0.0039 | 0.0020 |
| 0.08 | 0.0136 | 0.0069 | 0.0036 |
| 0.10 | 0.0206 | 0.0108 | 0.0056 |
| 0.12 | 0.0284 | 0.0155 | 0.0079 |
| 0.14 | 0.0368 | 0.0209 | 0.0104 |
| 0.16 | 0.0454 | 0.0270 | 0.0132 |
| 0.18 | 0.0540 | 0.0336 | 0.0160 |
| 0.20 | 0.0622 | 0.0404 | 0.0189 |
| 0.22 | 0.0699 | 0.0474 | 0.0217 |
| 0.24 | 0.0767 | 0.0545 | 0.0244 |

Its rises and masses are found in the same way.

| Along | Rise (meV) | Mass (mₑ) |
| --- | --- | --- |
| (−0.61, −0.76, −0.21) | 3.60 | 1.7 |
| (−0.70, 0.64, −0.30) | 1.70 | 3.6 |
| (−0.37, 0.04, 0.93) | 0.90 | 6.8 |

### Effective masses

The mass that counts for conduction averages over every valley and band that the carriers occupy. With one time τ between collisions, σ = ne²τ/m, so the calculated σ/τ and n give the tensor 1/m without any knowledge of τ.

For holes at 300 K, BoltzTraP2 returned these densities and conductivities, with σ/τ in 10¹⁶ S/(m s):

| Fermi level into the band (eV) | Holes per cm³ | xx | xy | xz | yy | yz | zz |
| --- | --- | --- | --- | --- | --- | --- | --- |
| −0.240 | 1.16×10¹⁶ | 0.0008 | 0.0038 | 0.0000 | 0.0249 | 0.0031 | 0.0211 |
| −0.220 | 2.51×10¹⁶ | 0.0017 | 0.0082 | 0.0000 | 0.0539 | 0.0067 | 0.0458 |
| −0.200 | 5.45×10¹⁶ | 0.0037 | 0.0177 | 0.0000 | 0.1169 | 0.0146 | 0.0993 |
| −0.180 | 1.18×10¹⁷ | 0.0080 | 0.0384 | 0.0001 | 0.2533 | 0.0316 | 0.2152 |
| −0.160 | 2.56×10¹⁷ | 0.0174 | 0.0832 | 0.0002 | 0.5488 | 0.0684 | 0.4662 |
| −0.140 | 5.54×10¹⁷ | 0.0376 | 0.1801 | 0.0005 | 1.1881 | 0.1480 | 1.0092 |
| −0.120 | 1.20×10¹⁸ | 0.0812 | 0.3894 | 0.0011 | 2.5689 | 0.3200 | 2.1813 |
| −0.100 | 2.58×10¹⁸ | 0.1751 | 0.8394 | 0.0024 | 5.5378 | 0.6898 | 4.6993 |
| −0.080 | 5.54×10¹⁸ | 0.3749 | 1.7977 | 0.0053 | 11.8638 | 1.4778 | 10.0534 |
| −0.060 | 1.17×10¹⁹ | 0.7923 | 3.7993 | 0.0117 | 25.0880 | 3.1249 | 21.1975 |
| −0.040 | 2.44×10¹⁹ | 1.6306 | 7.8204 | 0.0270 | 51.7033 | 6.4393 | 43.4205 |
| −0.020 | 4.84×10¹⁹ | 3.1993 | 15.3436 | 0.0664 | 101.6630 | 12.6593 | 84.3488 |
| 0.000 | 9.01×10¹⁹ | 5.8253 | 27.9089 | 0.1768 | 185.5480 | 23.1009 | 150.5070 |

Between those rows, the 1.0×10¹⁷ holes per cm³ of a net doping of 10¹⁷ have this σ/τ, in the same unit:

```
    0.0068     0.0325     0.0001
    0.0325     0.2146     0.0267
    0.0001     0.0267     0.1823
```

Dividing by ne²/mₑ = 0.2818, also in that unit, gives 1/m in 1/mₑ:

```
    0.024     0.115     0.000
    0.115     0.762     0.095
    0.000     0.095     0.647
```

Its principal masses are 1.2 along [0 2 1], 1.7 along [0 −1 1] and over 30 along (0.99, −0.15, 0.02). The conductivity mass of grains side by side is their harmonic mean, 2.09 mₑ. The Fermi level lies 0.184 eV from the edge, inside the gap, where one parabolic band of free electrons would hold 2.01×10¹⁶ per cm³. The density-of-states mass is therefore (1.00×10¹⁷/2.01×10¹⁶)^(2/3) = 2.91 mₑ.

With four different tenths of the k-points left out of the fit, though never the two at the edges, the conductivity mass is 2.094, 2.088, 2.092 and 2.087. Its largest change, 0.0069 mₑ, is taken as the error from the sampling.

For electrons at 300 K, BoltzTraP2 returned these densities and conductivities, with σ/τ in 10¹⁶ S/(m s):

| Fermi level into the band (eV) | Electrons per cm³ | xx | xy | xz | yy | yz | zz |
| --- | --- | --- | --- | --- | --- | --- | --- |
| −0.260 | 1.12×10¹⁶ | 0.0041 | 0.0014 | 0.0012 | 0.0050 | 0.0004 | 0.0015 |
| −0.240 | 2.43×10¹⁶ | 0.0089 | 0.0031 | 0.0025 | 0.0109 | 0.0009 | 0.0032 |
| −0.220 | 5.26×10¹⁶ | 0.0193 | 0.0066 | 0.0054 | 0.0237 | 0.0019 | 0.0070 |
| −0.200 | 1.14×10¹⁷ | 0.0418 | 0.0144 | 0.0117 | 0.0513 | 0.0041 | 0.0151 |
| −0.180 | 2.47×10¹⁷ | 0.0905 | 0.0311 | 0.0254 | 0.1112 | 0.0088 | 0.0326 |
| −0.160 | 5.35×10¹⁷ | 0.1961 | 0.0675 | 0.0551 | 0.2408 | 0.0190 | 0.0707 |
| −0.140 | 1.16×10¹⁸ | 0.4244 | 0.1460 | 0.1192 | 0.5214 | 0.0412 | 0.1530 |
| −0.120 | 2.51×10¹⁸ | 0.9172 | 0.3156 | 0.2576 | 1.1271 | 0.0890 | 0.3306 |
| −0.100 | 5.42×10¹⁸ | 1.9753 | 0.6795 | 0.5546 | 2.4291 | 0.1914 | 0.7114 |
| −0.080 | 1.17×10¹⁹ | 4.2225 | 1.4517 | 1.1841 | 5.2005 | 0.4081 | 1.5182 |
| −0.060 | 2.49×10¹⁹ | 8.8866 | 3.0520 | 2.4862 | 10.9804 | 0.8545 | 3.1846 |
| −0.040 | 5.21×10¹⁹ | 18.1245 | 6.2102 | 5.0469 | 22.5410 | 1.7254 | 6.4524 |

Between those rows, the 1.0×10¹⁷ electrons per cm³ of a net doping of 10¹⁷ have this σ/τ, in the same unit:

```
    0.036643     0.012610     0.010298
    0.012610     0.045002     0.003558
    0.010298     0.003558     0.013215
```

Dividing by ne²/mₑ = 0.2818, also in that unit, gives 1/m in 1/mₑ:

```
    0.13004     0.04475     0.03654
    0.04475     0.15970     0.01263
    0.03654     0.01263     0.04689
```

Its principal masses are 5.0 along (0.61, 0.76, 0.21), 9.5 along (0.70, −0.64, 0.30) and over 30 along (−0.37, 0.04, 0.93). The conductivity mass of grains side by side is their harmonic mean, 8.91 mₑ. The Fermi level lies 0.203 eV from the edge, inside the gap, where one parabolic band of free electrons would hold 9.61×10¹⁵ per cm³. The density-of-states mass is therefore (1.00×10¹⁷/9.61×10¹⁵)^(2/3) = 4.77 mₑ.

With four different tenths of the k-points left out of the fit, though never the two at the edges, the conductivity mass is 8.864, 9.015, 8.925 and 9.010. Its largest change, 0.10 mₑ, is taken as the error from the sampling. BoltzTraP2's four fits and sums, for both carriers, took 10 s on 4 CPUs (AMD EPYC).

Hotter carriers reach further from the edge, where a band is no longer a parabola and other valleys begin:

| Carriers | T (K) | Lightest | Middle | Heaviest | Conductivity mass | Density-of-states mass |
| --- | --- | --- | --- | --- | --- | --- |
| holes | 300 | 1.21 | 1.67 | over 30 | 2.09 | 2.91 |
| holes | 600 | 1.69 | 2.70 | over 30 | 3.10 | 2.56 |
| holes | 900 | 2.38 | 4.13 | over 30 | 4.48 | 2.36 |
| electrons | 300 | 5.03 | 9.54 | over 30 | 8.91 | 4.77 |
| electrons | 600 | 9.69 | 17.6 | over 30 | 16.9 | 4.06 |
| electrons | 900 | 14.0 | 24.1 | over 30 | 23.5 | 3.38 |

### The undoped crystal

A band holds carriers as N = 2(m kT/2πħ²)^(3/2) levels at its edge would, with m the density-of-states mass above. Heat then excites nᵢ = √(N_c N_v) exp(−E_g/2kT) of each kind. The gap is 2.204 + 1.440 = 3.644 eV, with the correction from the dielectric-dependent hybrid of r²SCAN, and is kept at its value for atoms at rest. Hybrids differ in how much exact exchange they mix in, and so in the gap. In the calculation of this polymorph's optics, HSE06 widens it by 2.751 − 2.185 = 0.566 eV. That would multiply nᵢ at 300 K by exp((1.440 − 0.566) eV/2kT), which is about 2.2×10⁷, and shows how uncertain nᵢ is.

| T (K) | N_c (per cm³) | N_v (per cm³) | E_g/2kT | nᵢ (per cm³) | Fermi level above the valence top (eV) |
| --- | --- | --- | --- | --- | --- |
| 300 | 2.61×10²⁰ | 1.25×10²⁰ | 70.48 | 4.45×10⁻¹¹ | 1.812 |
| 600 | 5.80×10²⁰ | 2.90×10²⁰ | 35.24 | 2.04×10⁵ | 1.804 |
| 900 | 8.09×10²⁰ | 4.74×10²⁰ | 23.49 | 3.88×10¹⁰ | 1.801 |

### The Hall effect

With one kind of carrier alone, a Hall measurement gives n/r in place of the carriers' density n. With one time between collisions, the factor r is 1 for a single parabolic band, and departs from it where bands are warped or where light and heavy carriers conduct together. The sums were taken on a mesh of 49×49×45. For each carrier, S is the sum of v²(−∂f/∂E) along an axis, in 1/mₑ, and A is that of the slopes times the band's curvature in the plane of two axes, in 1/mₑ². For a field along axis 3, r₃ = A₁₂/(S₁S₂), and likewise for the others. None is given where the carriers would have to move along an axis with a mass over 3, since they would hop. A time that changes with energy would raise r. The fit and these sums took 5 s on 16 CPUs (AMD EPYC).

For holes, axes 1, 2 and 3 lie along [0 2 1], [0 1 −1] and (0.99, −0.15, 0.02).

| T (K) | Per cm³ | S₁ | S₂ | S₃ | A₂₃ | A₁₃ | A₁₂ | r₃ |
| --- | --- | --- | --- | --- | --- | --- | --- | --- |
| 300 | 10¹⁷ | 0.8278 | 0.5986 | 0.006117 | 0.002617 | 7.908×10⁻⁴ | 0.5077 | 1.02 |
| 300 | 10¹⁹ | 0.8236 | 0.5937 | 0.006096 | 0.002547 | 7.722×10⁻⁴ | 0.5010 | 1.02 |
| 300 | 10²⁰ | 0.7833 | 0.5467 | 0.005962 | 0.001934 | 6.550×10⁻⁴ | 0.4379 | 1.02 |
| 600 | 10¹⁷ | 0.5889 | 0.3738 | 0.006028 | 7.217×10⁻⁴ | 2.982×10⁻⁴ | 0.2500 | 1.14 |
| 600 | 10¹⁹ | 0.5854 | 0.3705 | 0.006027 | 6.941×10⁻⁴ | 2.910×10⁻⁴ | 0.2462 | 1.14 |
| 600 | 10²⁰ | 0.5533 | 0.3408 | 0.006023 | 4.573×10⁻⁴ | 2.271×10⁻⁴ | 0.2128 | 1.13 |
| 900 | 10¹⁷ | 0.4152 | 0.2469 | 0.008216 | 1.867×10⁻⁵ | 2.237×10⁻⁴ | 0.1353 | 1.33 |
| 900 | 10¹⁹ | 0.4126 | 0.2449 | 0.008238 | 6.199×10⁻⁶ | 2.213×10⁻⁴ | 0.1334 | 1.33 |
| 900 | 10²⁰ | 0.3892 | 0.2269 | 0.008453 | −1.007×10⁻⁴ | 2.015×10⁻⁴ | 0.1162 | 1.33 |

### Limits

A mass's error bar is its largest change when a tenth of the k-points is left out of the fit. That covers the sampling alone, and not the functional or the model. Along (0.99, −0.15, 0.02) the holes' mass is over 3, so their motion that way would be by hopping, and band transport's values along it aren't to be believed. Spin–orbit coupling is left out of F1-1, though heavy elements make up much of a band edge in the run that relaxed the cell, so that side's mass is uncertain. No Boltzmann mobility is given for holes. It would need the static permittivity and the elastic constants of this cell from DFT. No Boltzmann mobility is given for electrons. The electrons' conductivity mass is over 3 electron masses, so they would go only about an atomic spacing between collisions, and band transport doesn't describe them. Whether the crystal can be doped is a question for its defects.

